# Simulated properties of CsRbTlCoCl6, polymorph F3

The nominal charges in CsRbTlCoCl6 are Cs +1, Rb +1, Tl +1, Co +3 and Cl -1. A structure search gave the polymorphs and their orderings their names. “The learned potential” is the interatomic potential of that search. Our DFT code, like VASP, is a plane-wave DFT code. r²SCAN+EpsX is a hybrid whose share of exact exchange is set by the crystal's calculated ε∞. These logs supplement a report on the compound, whose other calculations supply the inputs that aren't derived here.

F3-1, one ordering of polymorph F3, as partly relaxed in r²SCAN+rVV10 with no U, in fractional coordinates:
P1; a 7.273, b 12.796, c 13.605, α 71.5, β 87.5, γ 89.4
Cs 0.467 0.370 0.413
Cs 0.996 0.282 0.189
Cs 0.987 0.846 0.385
Cs 0.489 0.782 0.117
Rb 0.981 0.093 0.605
Rb 0.542 0.191 0.835
Rb 0.515 0.643 0.642
Rb 0.058 0.754 0.875
Tl 0.598 0.494 0.988
Tl 0.015 0.054 0.968
Tl 0.489 0.074 0.261
Tl 0.029 0.407 0.769
Co 0.016 0.613 0.181
Co 0.495 0.984 0.521
Co 0.530 0.914 0.756
Co 0.926 0.483 0.491
Cl 0.175 0.607 0.321
Cl 0.973 0.343 0.427
Cl 0.258 0.101 0.409
Cl 0.276 0.873 0.647
Cl 0.510 0.103 0.626
Cl 0.136 0.228 0.745
Cl 0.786 0.971 0.832
Cl 0.530 0.728 0.863
Cl 0.323 0.958 0.878
Cl 0.742 0.527 0.192
Cl 0.977 0.796 0.102
Cl 0.201 0.545 0.077
Cl 0.728 0.099 0.395
Cl 0.478 0.870 0.407
Cl 0.719 0.615 0.423
Cl 0.744 0.393 0.644
Cl 0.173 0.517 0.576
Cl 0.737 0.873 0.621
Cl 0.339 0.429 0.845
Cl 0.851 0.300 0.941
Cl 0.887 0.584 0.775
Cl 0.228 0.027 0.167
Cl 0.488 0.281 0.174
Cl 0.735 0.015 0.156
Cs has 9 to 11 Cl at 3.44–4.10 Å; Rb has 7 to 9 Cl at 3.19–3.59 Å; Tl has 6 or 7 Cl at 2.50–3.39 Å; Co has 4 or 6 Cl at 2.24–2.58 Å.
By those neighbours, the Cs polyhedra share corners, edges and faces with one another and form sheets; the Rb polyhedra share corners and edges with one another and form sheets; the Tl polyhedra share corners and edges with one another and form chains; the Co polyhedra share faces with one another and form isolated groups. All the bonds between cations and anions together form a three-dimensional network.

F3-6, an ordering of polymorph F3, as relaxed in r²SCAN+rVV10 with no U, in fractional coordinates:
P1; a 7.269, b 12.781, c 13.627, α 72.0, β 87.6, γ 89.4
Cs 0.464 0.371 0.418
Cs 0.994 0.278 0.194
Cs 0.991 0.844 0.387
Cs 0.485 0.785 0.118
Rb 0.980 0.095 0.603
Rb 0.546 0.192 0.833
Rb 0.062 0.757 0.870
Rb 0.604 0.491 0.991
Tl 0.524 0.646 0.645
Tl 0.014 0.055 0.967
Tl 0.488 0.073 0.262
Tl 0.033 0.409 0.765
Co 0.010 0.614 0.179
Co 0.498 0.981 0.520
Co 0.530 0.915 0.757
Co 0.923 0.483 0.492
Cl 0.175 0.609 0.317
Cl 0.972 0.343 0.427
Cl 0.259 0.098 0.411
Cl 0.274 0.875 0.644
Cl 0.511 0.102 0.626
Cl 0.138 0.228 0.744
Cl 0.791 0.972 0.828
Cl 0.531 0.730 0.856
Cl 0.324 0.961 0.876
Cl 0.734 0.530 0.198
Cl 0.973 0.797 0.098
Cl 0.182 0.543 0.072
Cl 0.732 0.094 0.396
Cl 0.482 0.870 0.402
Cl 0.718 0.616 0.429
Cl 0.745 0.392 0.645
Cl 0.173 0.518 0.573
Cl 0.738 0.871 0.619
Cl 0.347 0.434 0.834
Cl 0.861 0.303 0.940
Cl 0.884 0.585 0.772
Cl 0.224 0.027 0.168
Cl 0.485 0.280 0.182
Cl 0.732 0.020 0.152
Cs has 9 to 11 Cl at 3.43–4.11 Å (uncounted ones from 4.18); Rb has 7 or 8 Cl at 3.09–3.44 Å; Tl has 6 to 9 Cl at 2.50–3.67 Å; Co has 4 or 6 Cl at 2.23–2.62 Å.
By those neighbours, the Cs polyhedra share corners, edges and faces with one another and form sheets; the Rb polyhedra share corners and edges with one another and form sheets; the Tl polyhedra share corners and edges with one another and form sheets; the Co polyhedra share faces with one another and form isolated groups. All the bonds between cations and anions together form a three-dimensional network.

A calculation below may use another cell or other axes, or relax the structure again.

## Magnetism of CsRbTlCoCl6, polymorph F3

These runs look for the magnetic ground state. They fix a Hubbard U, try several fillings of the open shells, and go on to compare spin orders where there are any to compare.

Starting structure, polymorph F3 (state F3-98), as r²SCAN+rVV10 relaxed it
atoms  volume (Å³ an atom)
40     30.368

Our DFT code, linear response in r²SCAN+U, polymorph F3, in a first state, with U in = Co 4.0 eV, cell repeated 1×1×1
Crystal: 40 atoms, lattice volume = 1214.715 Å³
Co (atom 24 and its equivalents): n₀ = 7.2601, χ₀ = -0.0833 eV⁻¹, χ = -0.0618 eV⁻¹, U = 4.184 eV
Co (atom 25 and its equivalents): n₀ = 7.2459, χ₀ = -0.0770 eV⁻¹, χ = -0.0582 eV⁻¹, U = 4.180 eV
Co (atom 26 and its equivalents): n₀ = 7.2404, χ₀ = -0.0755 eV⁻¹, χ = -0.0575 eV⁻¹, U = 4.152 eV
Co (atom 27 and its equivalents): n₀ = 7.2516, χ₀ = -0.0817 eV⁻¹, χ = -0.0610 eV⁻¹, U = 4.162 eV

Our DFT code, linear response in r²SCAN+U, polymorph F3, in the lowest state of the search below, with U in = Co 4.17 eV, cell repeated 1×1×1
Crystal: 40 atoms, lattice volume = 1214.715 Å³
Co (atom 24 and its equivalents): n₀ = 7.2556, χ₀ = -0.0812 eV⁻¹, χ = -0.0607 eV⁻¹, U = 4.175 eV
Co (atom 25 and its equivalents): n₀ = 7.2416, χ₀ = -0.0741 eV⁻¹, χ = -0.0567 eV⁻¹, U = 4.143 eV
Co (atom 26 and its equivalents): n₀ = 7.2350, χ₀ = -0.0741 eV⁻¹, χ = -0.0566 eV⁻¹, U = 4.155 eV
Co (atom 27 and its equivalents): n₀ = 7.2471, χ₀ = -0.0796 eV⁻¹, χ = -0.0598 eV⁻¹, U = 4.155 eV

U by element, polymorph F3. The U used comes from the state before the last search, as the mean over that element's sites, and the last column is how far it moves when recalculated in that search's lowest state
element  U used (eV)  from             change (eV)
Co       4.17         linear response  -0.01

Occupation-matrix control in r²SCAN+U, polymorph F3, Co with 7 electrons: 12 of 12 starts converged (the shell has 10 high-spin fillings), and the lowest 10 are listed
start                            above lowest (eV an ion)  gap (eV)  moments (μB)
↑ z2 xz yz x2-y2 xy, ↓ x2-y2 xy  0.0000                    1.97      Co |m| 2.61 to 2.70
↑ z2 xz yz x2-y2 xy, ↓ yz x2-y2  0.0015                    1.97      Co |m| 2.61 to 2.70
↑ z2 xz yz x2-y2 xy, ↓ z2 xy     0.4673                    1.71      Co |m| 2.64 to 2.73
↑ z2 xz yz x2-y2 xy, ↓ z2 yz     0.4863                    1.60      Co |m| 2.65 to 2.73
↑ z2 xz yz x2-y2 xy, ↓ z2 xz     0.4887                    1.68      Co |m| 2.64 to 2.73
↑ z2 xz yz x2-y2 xy, ↓ xz x2-y2  0.4888                    1.68      Co |m| 2.64 to 2.73
↑ z2 xz yz x2-y2 xy, ↓ xz yz     0.5467                    1.94      Co |m| 2.65 to 2.68
↑ z2 xz yz x2-y2 xy, ↓ xz xy     0.5638                    1.92      Co |m| 2.66 to 2.68
↑ z2 xz yz x2-y2 xy, ↓ yz xy     0.5689                    2.02      Co |m| 2.66 to 2.68
↑ z2 xz yz x2-y2 xy, ↓ z2 x2-y2  0.6720                    1.71      Co |m| 2.61 to 2.79

The routes to the ground state at that U, polymorph F3. Each is named for its start, which the run is free to leave. The fillings tried have the nominal charge's count of electrons, or one within an electron of it. Where none of them beat the state that the search began with, an element's lowest filling is that state's
route                          E (eV)         gap (eV)  moments (μB)
lowest of all                  -128279.59476  1.974     Co +2.61,+2.70,+2.69,+2.62
each element's lowest filling  -128279.59475  1.974     Co +2.61,+2.70,+2.69,+2.62
Our code's search              -128279.58361  1.973     Co +2.61,+2.70,+2.69,-2.62
U-ramping                      not converged            none

Unlike fillings after relaxation of the cell and atoms in r²SCAN+U+D4, polymorph F3. The spin orders are calculated on filling 1
state      atoms  volume (Å³ an atom)  space group  E (eV)         gap (eV)  moments (μB)
filling 1  40     31.478               P1           -128282.34599  2.051     Co +2.64,+2.72,+2.71,+2.65
filling 2  40     31.213               P1           -128278.36766  1.911     Co +0.90,+0.94,+0.95,+0.93

The same in HSE06+D4, polymorph F3
state      E (eV)         gap (eV)  moments (μB)
filling 1  -128058.10111  2.642     Co +2.60,+2.68,+2.68,+2.61
filling 2  -128054.00446  2.507     Co +0.87,+0.90,+0.91,+0.91

The primitive cell to which the supercells and wavevectors below refer, and its spins, polymorph F3
a =   7.2845   0.0022  -0.0038  (Å; length 7.285)
b =  -0.1291  13.0168  -0.0011  (Å; length 13.017)
c =  -0.5121  -4.0893  13.2793  (Å; length 13.904)
element  fractional position   moment (μB)
Co       0.0059 0.3831 0.1710  +2.64
Co       0.5082 0.0190 0.5218  +2.71
Co       0.4728 0.0844 0.7551  +2.71
Co       0.9987 0.4885 0.4456  +2.65

Collinear spin orders in r²SCAN+U, polymorph F3: the lowest 14 of 25, each against parallel spins in its own supercell (rows of the matrix on the primitive cell)
supercell    spins     above parallel (meV a primitive cell)  gap (eV)
100/010/002  uudddduu  -5.410                                 2.07
100/010/001  uudd      -5.370                                 2.07
100/011/002  ududdudu  -5.354                                 2.08
101/011/002  uudddduu  -5.338                                 2.12
101/010/002  uudddduu  -5.303                                 2.13
100/011/002  uudddduu  -5.293                                 2.07
101/010/002  ududdudu  -5.272                                 2.12
100/010/001  udud      -5.253                                 2.06
101/010/002  uuuddddu  -3.232                                 2.12
101/010/002  udddduuu  -3.231                                 2.13
100/010/001  uuud      -3.218                                 2.06
101/011/002  udddduuu  -3.183                                 2.12
100/011/002  uuuddddu  -3.070                                 2.08
100/010/001  uddd      -3.059                                 2.07

The order that is called the lowest from here on, polymorph F3
uudddduu in 100/010/002

Heisenberg fit, E = −Σ J s·s′ over pairs of unit spins within 8.25 Å, polymorph F3: 25 orders, rms energy 3.568 meV, rms miss of an order that is left out 0.016 meV
pair   distance (Å)  pairs a cell  J (meV)  error (meV)
Co–Co  3.12–3.13     1             -1.060   0.003
Co–Co  3.66–3.66     1             -1.510   0.003
Co–Co  6.96–6.97     2             0.006    0.002
Co–Co  7.28–7.28     4             -0.011   0.001
Co–Co  7.41–7.41     1             0.002    0.003
Co–Co  7.50–7.50     1             -0.020   0.003
Co–Co  7.56–7.56     1             -0.032   0.003
Co–Co  7.58–7.58     1             -0.018   0.003
Co–Co  7.62–7.62     1             -0.036   0.003
Co–Co  7.96–7.96     1             -0.027   0.003

Our DFT code, HSE06, polymorph F3, the lowest order, run in supercell 100/010/002
Crystal: 80 atoms, lattice volume = 2518.202 Å³
Magnetization: 0.0000 μB (360.0000 up, 360.0000 down)
Absolute magnetization: 24.1510 μB (∫|ρ↑−ρ↓|, with the PAW one-centre terms)
E sigma→0 (E₀):  -256103.236743 eV

Our DFT code, HSE06, polymorph F3, a rival (uudd in 100/010/001), run in supercell 100/010/002
Crystal: 80 atoms, lattice volume = 2518.202 Å³
Magnetization: 0.0000 μB (360.0000 up, 360.0000 down)
Absolute magnetization: 24.1388 μB (∫|ρ↑−ρ↓|, with the PAW one-centre terms)
E sigma→0 (E₀):  -256103.236655 eV

That rival above the lowest order, polymorph F3. It is the closest among the orders that fit one supercell with the lowest, kept their moments before the hybrid and differ from it in the fitted pairs' alignments. The hybrid's difference is rounded to a hundredth of a meV
functional  meV a primitive cell
r²SCAN+U    0.040
HSE06       0.040

Classical Monte Carlo on the fitted couplings, without anisotropy, polymorph F3. The order parameter m is the root of the spins' share in their strongest wavevector, and the other columns are the largest cell's. χ is from the net moment's mean square with nothing subtracted, so in a cell with a net moment it grows with the cell
T (K)  m, 384 spins  m, 1440 spins  m, 3584 spins  C (k_B a spin)  χ (μB/T a spin)  net moment / saturation  wavevector
0.127  0.818         0.795          0.779          0.97            0.114            0.001                    0 0 0.5
0.168  0.724         0.702          0.678          1.15            0.114            0.002                    0 0 0.5
0.223  0.523         0.515          0.445          1.05            0.11             0.002                    0 0 0.5
0.296  0.278         0.193          0.125          0.67            0.101            0.002                    0.071 0.125 0.5
0.393  0.237         0.139          0.095          0.70            0.099            0.002                    0.071 0.875 0.625
0.521  0.219         0.125          0.086          0.66            0.108            0.003                    0 0 0.375

Peaks in that Monte Carlo, polymorph F3
spins  peak of m's variance (K)  maximum of smoothed C (K)  its height (k_B a spin)
384    0.25                      0.223                      1.37
1440   0.24                      0.168                      1.27
3584   0.25                      0.194                      1.34
peak of m's variance for 8 sets of couplings drawn from the fit's errors, each cooled through half as many temperatures, 384 spins (K): 0.26, 0.26, 0.26, 0.27, 0.22, 0.27, 0.23, 0.23
their standard deviation (K): 0.02
m at the lowest temperature (0.127 K), from the smallest cell to the largest: 0.818, 0.795, 0.779
the largest cell's strongest wavevector at the 10 temperatures below the peak: 0 0 0.5 at 10
its highest m there: 0.779

The lowest order after its own relaxation in r²SCAN+U+D4, polymorph F3. A supercell has its own k-mesh, so this energy doesn't compare with the primitive cell's
state         atoms  volume (Å³ an atom)  space group  E (eV)         gap (eV)  moments (μB)
lowest order  80     31.466               P1           -256564.70382  2.054     Co +2.64,+2.72,-2.71,-2.65,-2.64,-2.72,+2.71,+2.65



Our DFT code, the lowest of the runs with spin–orbit coupling, polymorph F3. Fully relativistic potentials give this energy a zero of its own.
r²SCAN+U gives a shell that isn't half full too little orbital moment, in an f shell by several times, so its orbital and total moments here are unreliable
Magnetization: |M| = 0.0000 μB,  M = (-0.0000, +0.0000, +0.0000) μB
E sigma→0 (E₀):  -256132.241029 eV
--- Hubbard shell moments (per corrected site; Tr N in electrons; μ in μ_B) ---
  shell 0 (Co): Tr N=7.2400  μ_S=(+0.0000, +1.9304, +1.9304)  μ_L=(+0.0017, +0.0701, +0.0678)  μ=(+0.0017, +2.0005, +1.9982)
  shell 1 (Co): Tr N=7.2293  μ_S=(-0.0000, +1.9444, +1.9444)  μ_L=(+0.0002, +0.0651, +0.0707)  μ=(+0.0002, +2.0095, +2.0151)
  shell 2 (Co): Tr N=7.2212  μ_S=(+0.0000, -1.9492, -1.9491)  μ_L=(-0.0009, -0.0713, -0.0712)  μ=(-0.0009, -2.0205, -2.0203)
  shell 3 (Co): Tr N=7.2306  μ_S=(+0.0001, -1.9368, -1.9367)  μ_L=(+0.0056, -0.0714, -0.0639)  μ=(+0.0057, -2.0083, -2.0005)
  shell 4 (Co): Tr N=7.2400  μ_S=(-0.0000, -1.9304, -1.9304)  μ_L=(-0.0017, -0.0701, -0.0678)  μ=(-0.0017, -2.0005, -1.9982)
  (the other shells' lines are left out)

Our DFT code, high-frequency dielectric tensor by linear response in HSE06, polymorph F3, and the hybrid's share of exact exchange
  2.822   -0.015   -0.008
 -0.015    2.784   -0.004
 -0.008   -0.004    2.856
3 / trace = 3 / 8.462 = 0.355
Our DFT code warned that the k-mesh looks too coarse for this response.

On the structure relaxed in r2SCAN+EpsX+D4, polymorph F3 (80 atoms, P1, 31.029 Å³ an atom). The gaps are between the points of a coarse k-mesh, and so are upper limits
method and order                E (eV)         gap (eV)  net moment (μB)  moments (μB)
r2SCAN+EpsX+D4, lowest order    -256517.04746  4.604     0.0              Co +2.68,+2.75,-2.74,-2.68,-2.68,-2.75,+2.74,+2.68
r2SCAN+EpsX+D4, parallel spins  -256517.03665  4.598     24.0             Co +2.68,+2.75,+2.74,+2.68,+2.68,+2.75,+2.74,+2.68
HSE06+D4, lowest order          -256116.26986  2.927     0.0              Co +2.59,+2.67,-2.67,-2.60,-2.59,-2.67,+2.67,+2.60

The lowest order's own cell after that relaxation, and its moments over 0.3 μB, polymorph F3
a =   7.2367   0.0026  -0.0019  (Å; length 7.237)
b =  -0.1276  13.0032  -0.0170  (Å; length 13.004)
c =  -1.1386   4.8007  26.3731  (Å; length 26.831)
element  fractional position   moment (μB)
Co       0.0060 0.2977 0.0860  +2.68
Co       0.5071 0.7580 0.2606  +2.75
Co       0.4713 0.7080 0.3773  -2.74
Co       0.0006 0.2649 0.2238  -2.68
Co       0.0060 0.7977 0.5860  -2.68
Co       0.5071 0.2580 0.7606  -2.75
Co       0.4713 0.2080 0.8773  +2.74
Co       0.0006 0.7649 0.7238  +2.68

### Limits

An order is the lowest only among the collinear ones that were tried, and on the one state of the open shells that they started from. Any temperature is for classical spins with fitted couplings. For an open f shell that isn't half filled, those leave out the shell's large anisotropy, and the temperature is no prediction.

## Charges and bonding of CsRbTlCoCl6 in polymorph F3

Values are weighted means over 2 orderings of this polymorph, ordering F3-1 (P1) (71%) and ordering F3-6 (P1) (27%), which together stand for 98% of its weight at 300 K. Each one's share includes the orderings that it stands for, which have no DFT of their own.

Bader's analysis divides space at the surfaces across which the electron density has no gradient, so that each nucleus has a basin. The basins were found in the density of all electrons, rebuilt from the projector-augmented waves, with the weights of Yu and Trinkle in critic2. The smooth valence density was then added up in them, since a grid can't resolve the cusps at the nuclei.

### Ordering F3-1 (P1)

The cell has 40 atoms, and these vectors in Å, which fix the axes x, y and z and all fractional coordinates: a₁ = (7.2726, 0.0000, 0.0000); a₂ = (0.1416, 12.7957, 0.0000); a₃ = (0.5968, 4.3207, 12.8872). The density is that of r²SCAN+rVV10 in VASP at 600 eV, on a 3×2×2 mesh of k-points, and is tabulated on a grid of 128×216×240 points. A Hubbard U − J of 2.2 eV on the d shell of Co is added, as calculated in VASP for this composition, chosen within the range tried to match HSE06's moment, and the structure is kept as it was relaxed, without a U and with the relaxation's own spins. The spins are parallel, as in the relaxation, which need not be the lowest order.

```
       N       E                     dE             d eps       ncg     rms          rms(c)
DAV:   1     0.690348412906E+04    0.69035E+04   -0.15861E+05  8828   0.205E+03
DAV:   2     0.113788530337E+04   -0.57656E+04   -0.55252E+04  9468   0.739E+02
DAV:   3    -0.283760444262E+03   -0.14216E+04   -0.13256E+04 13940   0.521E+02
DAV:   4    -0.649631272075E+03   -0.36587E+03   -0.34406E+03 14592   0.355E+02
DAV:   5    -0.732880168276E+03   -0.83249E+02   -0.81603E+02 14592   0.168E+02
DAV:   6    -0.753953613640E+03   -0.21073E+02   -0.20768E+02 14592   0.124E+02    0.852E+02
DAV:   7    -0.636151640775E+03    0.11780E+03   -0.12553E+02 13968   0.101E+02    0.362E+02
DAV:   8    -0.629480174195E+03    0.66715E+01   -0.55342E+01 14592   0.841E+01    0.162E+02
DAV:   9    -0.628095437289E+03    0.13847E+01   -0.28636E+01 14432   0.382E+01    0.758E+01
DAV:  10    -0.629381405618E+03   -0.12860E+01   -0.92300E+00 14184   0.268E+01    0.185E+01
DAV:  11    -0.629963378593E+03   -0.58197E+00   -0.45651E+00 14560   0.153E+01    0.341E+01
DAV:  12    -0.630439265652E+03   -0.47589E+00   -0.39317E+00 14312   0.186E+01    0.476E+01
DAV:  13    -0.630829644620E+03   -0.39038E+00   -0.32333E+00 14424   0.241E+01    0.442E+01
DAV:  14    -0.631138425706E+03   -0.30878E+00   -0.33588E+00 14592   0.243E+01    0.354E+01
DAV:  15    -0.631276007470E+03   -0.13758E+00   -0.35415E+00 14576   0.259E+01    0.199E+01
DAV:  16    -0.632054008314E+03   -0.77800E+00   -0.24483E+00 14312   0.312E+01    0.200E+01
DAV:  17    -0.632220990558E+03   -0.16698E+00   -0.81442E-01 14336   0.796E+00    0.201E+01
DAV:  18    -0.632217789089E+03    0.32015E-02   -0.13533E-01 14584   0.411E+00    0.197E+01
DAV:  19    -0.632312033029E+03   -0.94244E-01   -0.33722E-01 12944   0.182E+01    0.575E+00
DAV:  20    -0.632380218332E+03   -0.68185E-01   -0.16985E-01 14304   0.765E+00    0.300E+00
DAV:  21    -0.632350880666E+03    0.29338E-01   -0.88522E-02 14584   0.630E+00    0.358E+00
DAV:  22    -0.632366171593E+03   -0.15291E-01   -0.82179E-02 14480   0.610E+00    0.759E+00
DAV:  23    -0.632333826651E+03    0.32345E-01   -0.11721E-01 14096   0.100E+01    0.286E+00
DAV:  24    -0.632341372194E+03   -0.75455E-02   -0.74215E-02 14552   0.257E+00    0.183E+00
DAV:  25    -0.632340421747E+03    0.95045E-03   -0.10480E-02 14592   0.140E+00    0.148E+00
DAV:  26    -0.632344962547E+03   -0.45408E-02   -0.46677E-03 14248   0.224E+00    0.825E-01
DAV:  27    -0.632346418936E+03   -0.14564E-02   -0.15473E-02 14416   0.400E+00    0.232E+00
DAV:  28    -0.632350663948E+03   -0.42450E-02   -0.14919E-02 14344   0.134E+00    0.200E+00
DAV:  29    -0.632356449626E+03   -0.57857E-02   -0.51793E-03 14472   0.206E+00    0.200E+00
DAV:  30    -0.632356558457E+03   -0.10883E-03   -0.81535E-03 14264   0.143E+00    0.202E+00
DAV:  31    -0.632357233866E+03   -0.67541E-03   -0.22272E-03 13656   0.570E-01    0.178E+00
DAV:  32    -0.632358279485E+03   -0.10456E-02   -0.11871E-03 12600   0.915E-01    0.121E+00
DAV:  33    -0.632359978955E+03   -0.16995E-02   -0.16192E-03 13912   0.918E-01    0.479E-01
DAV:  34    -0.632360984665E+03   -0.10057E-02   -0.11503E-03 12976   0.557E-01    0.330E-01
DAV:  35    -0.632361647765E+03   -0.66310E-03   -0.48392E-04 10600   0.401E-01    0.509E-01
DAV:  36    -0.632362488742E+03   -0.84098E-03   -0.87114E-04 12056   0.574E-01    0.808E-01
DAV:  37    -0.632363864604E+03   -0.13759E-02   -0.20619E-03 13456   0.854E-01    0.609E-01
DAV:  38    -0.632364421922E+03   -0.55732E-03   -0.12199E-03 11912   0.734E-01    0.385E-01
DAV:  39    -0.632364634691E+03   -0.21277E-03   -0.38427E-04 11680   0.276E-01    0.238E-01
DAV:  40    -0.632365238743E+03   -0.60405E-03   -0.79133E-04 10744   0.632E-01    0.157E-01
DAV:  41    -0.632365498308E+03   -0.25956E-03   -0.61170E-04 11512   0.392E-01    0.190E-01
DAV:  42    -0.632365631093E+03   -0.13279E-03   -0.21876E-04  8432   0.184E-01    0.203E-01
DAV:  43    -0.632365780180E+03   -0.14909E-03   -0.21537E-04  8984   0.311E-01    0.262E-01
DAV:  44    -0.632365808761E+03   -0.28581E-04   -0.17530E-04  9328   0.853E-02    0.247E-01
DAV:  45    -0.632365822072E+03   -0.13311E-04   -0.16241E-05  5952   0.106E-01    0.233E-01
DAV:  46    -0.632365928781E+03   -0.10671E-03   -0.19377E-04  8888   0.383E-01    0.112E-01
DAV:  47    -0.632365954724E+03   -0.25943E-04   -0.57582E-05  7064   0.148E-01    0.103E-01
DAV:  48    -0.632366014510E+03   -0.59785E-04   -0.37087E-05  6464   0.134E-01    0.121E-01
DAV:  49    -0.632366029184E+03   -0.14674E-04   -0.50039E-05  6216   0.849E-02    0.116E-01
DAV:  50    -0.632366067921E+03   -0.38737E-04   -0.32229E-05  6096   0.105E-01    0.977E-02
DAV:  51    -0.632366099002E+03   -0.31081E-04   -0.29487E-05  5712   0.911E-02    0.727E-02
DAV:  52    -0.632366166400E+03   -0.67398E-04   -0.39157E-05  6152   0.142E-01    0.571E-02
DAV:  53    -0.632366203263E+03   -0.36862E-04   -0.52455E-05  6208   0.796E-02    0.676E-02
DAV:  54    -0.632366313909E+03   -0.11065E-03   -0.72565E-05  6280   0.181E-01    0.946E-02
DAV:  55    -0.632366347982E+03   -0.34073E-04   -0.80483E-05  6776   0.710E-02    0.784E-02
DAV:  56    -0.632366368249E+03   -0.20268E-04   -0.46281E-05  6456   0.637E-02    0.515E-02
DAV:  57    -0.632366431808E+03   -0.63558E-04   -0.63721E-05  6968   0.192E-01    0.853E-02
DAV:  58    -0.632366488705E+03   -0.56898E-04   -0.29851E-05  5952   0.116E-01    0.603E-02
DAV:  59    -0.632366548606E+03   -0.59901E-04   -0.30072E-05  6096   0.105E-01    0.535E-02
DAV:  60    -0.632366632531E+03   -0.83925E-04   -0.51741E-05  6296   0.146E-01    0.141E-01
DAV:  61    -0.632366668190E+03   -0.35658E-04   -0.15005E-04  7840   0.527E-02    0.147E-01
DAV:  62    -0.632366646050E+03    0.22139E-04   -0.14525E-05  5536   0.647E-02    0.127E-01
DAV:  63    -0.632366662530E+03   -0.16480E-04   -0.34077E-06  4704   0.492E-02    0.137E-01
DAV:  64    -0.632366582025E+03    0.80505E-04   -0.18399E-05  5584   0.130E-01    0.163E-01
DAV:  65    -0.632366751845E+03   -0.16982E-03   -0.97083E-05  6352   0.279E-01    0.179E-01
DAV:  66    -0.632366782873E+03   -0.31028E-04   -0.41373E-05  6008   0.576E-02    0.165E-01
DAV:  67    -0.632366650930E+03    0.13194E-03   -0.55403E-05  6296   0.209E-01    0.176E-01
DAV:  68    -0.632366756814E+03   -0.10588E-03   -0.33156E-05  5904   0.153E-01    0.236E-01
DAV:  69    -0.632366853889E+03   -0.97075E-04   -0.84026E-05  6272   0.174E-01    0.181E-01
DAV:  70    -0.632366941392E+03   -0.87503E-04   -0.68825E-05  6200   0.146E-01    0.180E-01
DAV:  71    -0.632366999159E+03   -0.57767E-04   -0.42032E-05  6168   0.951E-02    0.181E-01
DAV:  72    -0.632367106298E+03   -0.10714E-03   -0.10272E-04  6560   0.184E-01    0.187E-01
DAV:  73    -0.632367182574E+03   -0.76276E-04   -0.19803E-04  7736   0.100E-01    0.186E-01
DAV:  74    -0.632367214030E+03   -0.31456E-04   -0.94030E-05  6296   0.524E-02    0.189E-01
DAV:  75    -0.632367147927E+03    0.66103E-04   -0.12497E-05  5152   0.113E-01    0.172E-01
DAV:  76    -0.632367092589E+03    0.55337E-04   -0.29940E-05  5280   0.956E-02    0.175E-01
DAV:  77    -0.632367110179E+03   -0.17590E-04   -0.47135E-06  4632   0.545E-02    0.172E-01
DAV:  78    -0.632367127055E+03   -0.16875E-04   -0.15372E-05  5304   0.354E-02    0.169E-01
DAV:  79    -0.632367016607E+03    0.11045E-03   -0.64573E-05  6656   0.182E-01    0.172E-01
DAV:  80    -0.632367071599E+03   -0.54992E-04   -0.15367E-05  5264   0.796E-02    0.166E-01
DAV:  81    -0.632367017264E+03    0.54336E-04   -0.30749E-05  6264   0.121E-01    0.192E-01
DAV:  82    -0.632367043266E+03   -0.26002E-04   -0.97451E-06  4768   0.670E-02    0.189E-01
DAV:  83    -0.632367048561E+03   -0.52951E-05   -0.28918E-05  5336   0.417E-02
   1 F= -.63236705E+03 E0= -.63236705E+03  d E =-.125422E-19  mag=    12.0006
```

This is critic2's table, with the atoms in order of atomic number. Volumes are in bohr³, each of 0.14818 Å³. The last column has the valence electrons in each basin, and the columns cp, ncp and mult, which label the sites, aren't used. Nor are Pop and Lap, the sums of the whole density and its Laplacian, which the cusps spoil.

```
* Integrated atomic properties
# Integrable properties 1 to 4
# Id   cp   ncp   Name  Z   mult     Volume            Pop             Lap          electrons
  1    1    1      Cl   17  --   2.22123242E+02  1.77455260E+01 -9.62585821E-01  7.70716041E+00
  2    2    2      Cl   17  --   2.23790777E+02  1.74775698E+01 -2.84064166E-01  7.72633250E+00
  3    3    3      Cl   17  --   1.99865264E+02  1.80718624E+01  1.45880733E-01  7.65605219E+00
  4    4    4      Cl   17  --   2.18643445E+02  1.74573673E+01 -1.88980792E-01  7.72756275E+00
  5    5    5      Cl   17  --   2.04900377E+02  1.75199651E+01  1.30530574E+00  7.71666827E+00
  6    6    6      Cl   17  --   2.15579311E+02  1.74154316E+01  9.26655718E-01  7.59397295E+00
  7    7    7      Cl   17  --   2.09489828E+02  1.74186363E+01  1.25090024E-02  7.74263439E+00
  8    8    8      Cl   17  --   2.13342287E+02  1.76256060E+01  2.32206376E-01  7.73055637E+00
  9    9    9      Cl   17  --   2.04921154E+02  1.75741990E+01  2.47595918E-01  7.73333819E+00
  10   10   10     Cl   17  --   2.21423195E+02  1.96614502E+01 -1.44082547E+00  7.71494080E+00
  11   11   11     Cl   17  --   2.20153976E+02  1.77627347E+01 -1.94414456E+00  7.72585649E+00
  12   12   12     Cl   17  --   2.39166321E+02  1.74847668E+01 -1.62231627E-01  7.72399648E+00
  13   13   13     Cl   17  --   1.98138455E+02  1.77067238E+01 -2.69286666E-01  7.64960385E+00
  14   14   14     Cl   17  --   2.16917251E+02  1.75955352E+01 -3.78879994E+00  7.65668389E+00
  15   15   15     Cl   17  --   2.36445320E+02  1.77020993E+01  1.24451366E+00  7.71378891E+00
  16   16   16     Cl   17  --   2.19739263E+02  1.75530154E+01 -6.39870035E-01  7.66909356E+00
  17   17   17     Cl   17  --   2.27371290E+02  1.75901853E+01  6.87165899E-05  7.63421696E+00
  18   18   18     Cl   17  --   2.02911030E+02  1.74633046E+01  6.19558197E-01  7.71856997E+00
  19   19   19     Cl   17  --   2.48692424E+02  1.73227956E+01  1.53754735E-02  7.63758822E+00
  20   20   20     Cl   17  --   2.24803043E+02  1.78070954E+01 -5.36275484E-01  7.64639883E+00
  21   21   21     Cl   17  --   2.30538292E+02  1.75010800E+01  1.05739007E-01  7.58009056E+00
  22   22   22     Cl   17  --   2.34608411E+02  1.81083456E+01 -9.78402337E-02  7.61128130E+00
  23   23   23     Cl   17  --   2.31187670E+02  1.73777956E+01 -1.65325645E+00  7.61426953E+00
  24   24   24     Cl   17  --   2.27864421E+02  1.75724524E+01 -9.62618318E-02  7.59241549E+00
  25   25   25     Co   27  --   8.35949654E+01  2.53316027E+01 -1.10345368E-01  1.57989765E+01
  26   26   26     Co   27  --   6.87542006E+01  2.48690842E+01 -1.79169512E-02  1.57408701E+01
  27   27   27     Co   27  --   7.01289722E+01  2.49788055E+01 -3.37873509E-02  1.57352194E+01
  28   28   28     Co   27  --   7.91633541E+01  2.48509311E+01 -6.86835816E-02  1.57731159E+01
  29   29   29     Rb   37  --   1.83235089E+02  3.49153783E+01  3.23914831E-01  8.13018329E+00
  30   30   30     Rb   37  --   1.99727199E+02  3.46748416E+01 -4.04458000E-02  8.12736113E+00
  31   31   31     Rb   37  --   1.91268123E+02  4.63463934E+01  1.82106924E+00  8.12432111E+00
  32   32   32     Rb   37  --   1.90668309E+02  3.57973328E+01  6.53630588E-01  8.12962372E+00
  33   33   33     Cs   55  --   2.71195500E+02  5.72164652E+01  1.06606292E+00  8.11098813E+00
  34   34   34     Cs   55  --   2.61290867E+02  5.24665550E+01  2.11874478E+00  8.11907341E+00
  35   35   35     Cs   55  --   2.74728491E+02  5.24277219E+01  2.12764738E+00  8.11135632E+00
  36   36   36     Cs   55  --   2.74564538E+02  5.28304826E+01  5.15314841E-01  8.11407515E+00
  37   37   37     Tl   81  --   2.08325768E+02  7.60841788E+01 -2.14179380E-01  1.42370754E+01
  38   38   38     Tl   81  --   2.01473209E+02  7.80805221E+01 -1.98829282E-01  1.42493529E+01
  39   39   39     Tl   81  --   1.20373541E+02  7.60736704E+01  1.99572487E-01  1.36441591E+01
  40   40   40     Tl   81  --   1.21843476E+02  7.62477786E+01 -9.32754806E-01  1.36311741E+01
------------------------------------------------------------------------------------------------
  Sum                            8.09295165E+03  1.19770729E+03 -1.85306215E-11  3.67999998E+02
```

critic2 took 21.1 s, reading the grids included, with 16 threads (AMD EPYC).

The basins hold 368.000 of the cell's 368 valence electrons, and fill 1199.25 of its 1199.25 Å³. An atom's charge is the valence count that the calculation gives it, less the electrons N in its basin. Its radius is that of a sphere of the basin's volume.

The moments are sums of VASP's spin density in soft-edged spheres round the atoms, as large as can be without overlapping (radii Co 1.02 Å). They miss the spin between the spheres, so they can lie below VASP's projected moments.

| Site | Atoms | Fractional position | Valence | N | Charge (e) | Volume (Å³) | Radius (Å) | Moment in a sphere (μB) |
| --- | --- | --- | --- | --- | --- | --- | --- | --- |
| Cs1 | 1 | 0.467 0.370 0.413 | 9 | 8.111 | +0.889 | 40.19 | 2.12 | 0.00 |
| Cs2 | 1 | 0.996 0.282 0.189 | 9 | 8.119 | +0.881 | 38.72 | 2.10 | 0.00 |
| Cs3 | 1 | 0.987 0.846 0.385 | 9 | 8.111 | +0.889 | 40.71 | 2.13 | 0.00 |
| Cs4 | 1 | 0.489 0.782 0.117 | 9 | 8.114 | +0.886 | 40.69 | 2.13 | 0.00 |
| Rb1 | 1 | 0.981 0.093 0.605 | 9 | 8.130 | +0.870 | 27.15 | 1.86 | 0.00 |
| Rb2 | 1 | 0.542 0.191 0.835 | 9 | 8.127 | +0.873 | 29.60 | 1.92 | 0.00 |
| Rb3 | 1 | 0.515 0.643 0.642 | 9 | 8.124 | +0.876 | 28.34 | 1.89 | 0.00 |
| Rb4 | 1 | 0.058 0.754 0.875 | 9 | 8.130 | +0.870 | 28.25 | 1.89 | 0.00 |
| Tl1 | 1 | 0.598 0.494 0.988 | 15 | 14.237 | +0.763 | 30.87 | 1.95 | 0.00 |
| Tl2 | 1 | 0.015 0.054 0.968 | 15 | 14.249 | +0.751 | 29.86 | 1.92 | 0.00 |
| Tl3 | 1 | 0.489 0.074 0.261 | 15 | 13.644 | +1.356 | 17.84 | 1.62 | 0.00 |
| Tl4 | 1 | 0.029 0.407 0.769 | 15 | 13.631 | +1.369 | 18.06 | 1.63 | 0.00 |
| Co1 | 1 | 0.016 0.613 0.181 | 17 | 15.799 | +1.201 | 12.39 | 1.44 | +2.58 |
| Co2 | 1 | 0.495 0.984 0.521 | 17 | 15.741 | +1.259 | 10.19 | 1.34 | +2.64 |
| Co3 | 1 | 0.530 0.914 0.756 | 17 | 15.735 | +1.265 | 10.39 | 1.35 | +2.63 |
| Co4 | 1 | 0.926 0.483 0.491 | 17 | 15.773 | +1.227 | 11.73 | 1.41 | +2.60 |
| Cl1 | 1 | 0.175 0.607 0.321 | 7 | 7.707 | -0.707 | 32.92 | 1.99 | +0.06 |
| Cl2 | 1 | 0.973 0.343 0.427 | 7 | 7.726 | -0.726 | 33.16 | 1.99 | +0.05 |
| Cl3 | 1 | 0.258 0.101 0.409 | 7 | 7.656 | -0.656 | 29.62 | 1.92 | +0.03 |
| Cl4 | 1 | 0.276 0.873 0.647 | 7 | 7.728 | -0.728 | 32.40 | 1.98 | +0.06 |
| Cl5 | 1 | 0.510 0.103 0.626 | 7 | 7.717 | -0.717 | 30.36 | 1.94 | +0.06 |
| Cl6 | 1 | 0.136 0.228 0.745 | 7 | 7.594 | -0.594 | 31.95 | 1.97 | 0.00 |
| Cl7 | 1 | 0.786 0.971 0.832 | 7 | 7.743 | -0.743 | 31.04 | 1.95 | +0.03 |
| Cl8 | 1 | 0.530 0.728 0.863 | 7 | 7.731 | -0.731 | 31.61 | 1.96 | +0.03 |
| Cl9 | 1 | 0.323 0.958 0.878 | 7 | 7.733 | -0.733 | 30.37 | 1.94 | +0.03 |
| Cl10 | 1 | 0.742 0.527 0.192 | 7 | 7.715 | -0.715 | 32.81 | 1.99 | +0.04 |
| Cl11 | 1 | 0.977 0.796 0.102 | 7 | 7.726 | -0.726 | 32.62 | 1.98 | +0.05 |
| Cl12 | 1 | 0.201 0.545 0.077 | 7 | 7.724 | -0.724 | 35.44 | 2.04 | +0.05 |
| Cl13 | 1 | 0.728 0.099 0.395 | 7 | 7.650 | -0.650 | 29.36 | 1.91 | +0.03 |
| Cl14 | 1 | 0.478 0.870 0.407 | 7 | 7.657 | -0.657 | 32.14 | 1.97 | +0.03 |
| Cl15 | 1 | 0.719 0.615 0.423 | 7 | 7.714 | -0.714 | 35.04 | 2.03 | +0.05 |
| Cl16 | 1 | 0.744 0.393 0.644 | 7 | 7.669 | -0.669 | 32.56 | 1.98 | +0.04 |
| Cl17 | 1 | 0.173 0.517 0.576 | 7 | 7.634 | -0.634 | 33.69 | 2.00 | +0.04 |
| Cl18 | 1 | 0.737 0.873 0.621 | 7 | 7.719 | -0.719 | 30.07 | 1.93 | +0.06 |
| Cl19 | 1 | 0.339 0.429 0.845 | 7 | 7.638 | -0.638 | 36.85 | 2.06 | 0.00 |
| Cl20 | 1 | 0.851 0.300 0.941 | 7 | 7.646 | -0.646 | 33.31 | 2.00 | 0.00 |
| Cl21 | 1 | 0.887 0.584 0.775 | 7 | 7.580 | -0.580 | 34.16 | 2.01 | 0.00 |
| Cl22 | 1 | 0.228 0.027 0.167 | 7 | 7.611 | -0.611 | 34.77 | 2.02 | 0.00 |
| Cl23 | 1 | 0.488 0.281 0.174 | 7 | 7.614 | -0.614 | 34.26 | 2.01 | 0.00 |
| Cl24 | 1 | 0.735 0.015 0.156 | 7 | 7.592 | -0.592 | 33.77 | 2.01 | 0.00 |

For an error bar the charges were found again in r²SCAN+U with lighter settings: 500 eV, a 2×1×1 mesh, a grid of 100×180×192 points and no rVV10.

```
* Integrated atomic properties
# Integrable properties 1 to 4
# Id   cp   ncp   Name  Z   mult     Volume            Pop             Lap          electrons
  1    1    1      Cl   17  --   2.22005899E+02  1.72456404E+01 -1.34462997E+00  7.70769124E+00
  2    2    2      Cl   17  --   2.23927702E+02  1.74865275E+01  4.60148939E-01  7.72762114E+00
  3    3    3      Cl   17  --   1.99721833E+02  1.75230089E+01  1.06431591E+00  7.65724287E+00
  4    4    4      Cl   17  --   2.18311825E+02  1.74454832E+01 -8.15049793E-02  7.72736270E+00
  5    5    5      Cl   17  --   2.05101862E+02  1.75326236E+01 -5.98489323E-01  7.72055583E+00
  6    6    6      Cl   17  --   2.15787635E+02  1.76105653E+01  1.83239160E+00  7.59489788E+00
  7    7    7      Cl   17  --   2.09232516E+02  1.72502097E+01  2.27381153E-02  7.74408999E+00
  8    8    8      Cl   17  --   2.13599855E+02  1.88440278E+01 -1.24708816E+00  7.73329652E+00
  9    9    9      Cl   17  --   2.04845502E+02  1.71656400E+01 -5.33505735E-01  7.73587274E+00
  10   10   10     Cl   17  --   2.21366319E+02  1.86938636E+01 -4.14820690E-01  7.71580013E+00
  11   11   11     Cl   17  --   2.20334247E+02  1.72996291E+01 -6.62855244E-01  7.72769399E+00
  12   12   12     Cl   17  --   2.39126607E+02  1.96827528E+01 -3.34440735E-01  7.72500319E+00
  13   13   13     Cl   17  --   1.97998027E+02  1.78524347E+01  9.03696927E-01  7.64927864E+00
  14   14   14     Cl   17  --   2.17052113E+02  1.75207227E+01 -1.42246169E+00  7.65864644E+00
  15   15   15     Cl   17  --   2.36498379E+02  1.80368637E+01  1.02392921E-01  7.71457474E+00
  16   16   16     Cl   17  --   2.19544600E+02  1.71149264E+01 -2.06873286E-01  7.66974207E+00
  17   17   17     Cl   17  --   2.27179842E+02  1.72813702E+01  1.37565314E-01  7.63462567E+00
  18   18   18     Cl   17  --   2.02865269E+02  1.78986459E+01 -3.27895844E-01  7.72042316E+00
  19   19   19     Cl   17  --   2.48392472E+02  1.80196024E+01 -3.05301811E-02  7.63805270E+00
  20   20   20     Cl   17  --   2.24888528E+02  1.84023788E+01  1.07989040E+00  7.64750857E+00
  21   21   21     Cl   17  --   2.30719908E+02  1.78370240E+01 -4.44023827E-01  7.58114332E+00
  22   22   22     Cl   17  --   2.34356832E+02  1.82192433E+01  5.63602932E-01  7.61175357E+00
  23   23   23     Cl   17  --   2.31254684E+02  1.72186028E+01  9.11526711E-01  7.61538359E+00
  24   24   24     Cl   17  --   2.27584629E+02  1.71618363E+01 -6.89728689E-01  7.59293076E+00
  25   25   25     Co   27  --   8.34841805E+01  2.47955241E+01  1.79837744E-02  1.57990740E+01
  26   26   26     Co   27  --   6.85764987E+01  2.50095270E+01 -4.69934776E-01  1.57372941E+01
  27   27   27     Co   27  --   6.99998429E+01  2.51957818E+01 -7.50251751E-02  1.57318950E+01
  28   28   28     Co   27  --   7.90269155E+01  2.50318842E+01 -2.96332478E-01  1.57723209E+01
  29   29   29     Rb   37  --   1.83300065E+02  4.47514305E+01 -3.55806061E+00  8.12828332E+00
  30   30   30     Rb   37  --   2.00118452E+02  3.45929807E+01  1.71146045E+00  8.12592108E+00
  31   31   31     Rb   37  --   1.91755731E+02  3.45809550E+01 -3.83949127E-01  8.12319651E+00
  32   32   32     Rb   37  --   1.90760013E+02  3.85047294E+01  2.05999709E+00  8.12775145E+00
  33   33   33     Cs   55  --   2.71307949E+02  5.17377879E+01  7.49447462E-02  8.10918550E+00
  34   34   34     Cs   55  --   2.61417717E+02  5.20451724E+01 -1.41639883E+00  8.11729998E+00
  35   35   35     Cs   55  --   2.74962299E+02  5.26734718E+01  2.72599247E-01  8.10977035E+00
  36   36   36     Cs   55  --   2.74579272E+02  5.26522216E+01  3.55176091E+00  8.11200139E+00
  37   37   37     Tl   81  --   2.08255914E+02  7.68943200E+01  1.83391897E-01  1.42332406E+01
  38   38   38     Tl   81  --   2.01447833E+02  7.44217792E+01 -2.40903083E-01  1.42456978E+01
  39   39   39     Tl   81  --   1.20435549E+02  8.04749145E+01 -4.68075551E-01  1.36441819E+01
  40   40   40     Tl   81  --   1.21826335E+02  7.60205555E+01  2.97120099E-01  1.36316936E+01
------------------------------------------------------------------------------------------------
  Sum                            8.09295165E+03  1.19572666E+03 -2.41595077E-11  3.67999999E+02
```

critic2 took 9.4 s, reading the grids included, with 16 threads (AMD EPYC).

Then they were found with those settings in the hybrid HSE06, with no U.

```
       N       E                     dE             d eps       ncg     rms          rms(c)
DAV:   1    -0.192728875874E+03   -0.19273E+03   -0.51943E+00  2616   0.161E+01    0.191E+01
DAV:   2    -0.192791474061E+03   -0.62598E-01   -0.56449E-01  3168   0.858E+00    0.229E+01
DAV:   3    -0.192798521013E+03   -0.70470E-02   -0.87309E-02  2928   0.357E+00    0.185E+01
DAV:   4    -0.192799977798E+03   -0.14568E-02   -0.26497E-02  2712   0.127E+00    0.146E+01
DAV:   5    -0.192799938848E+03    0.38950E-04   -0.74546E-03  1256   0.936E-01    0.112E+01
DAV:   6    -0.192799847077E+03    0.91771E-04   -0.56649E-03  1304   0.706E-01    0.850E+00
DAV:   7    -0.192799910443E+03   -0.63366E-04   -0.46512E-03  1272   0.631E-01    0.647E+00
DAV:   8    -0.192800062952E+03   -0.15251E-03   -0.38296E-03  1232   0.581E-01    0.495E+00
DAV:   9    -0.192800165872E+03   -0.10292E-03   -0.20197E-03  1120   0.480E-01    0.379E+00
DAV:  10    -0.192800255972E+03   -0.90101E-04   -0.15075E-03  1096   0.472E-01    0.289E+00
DAV:  11    -0.192800326651E+03   -0.70679E-04   -0.99833E-04  1016   0.420E-01    0.222E+00
DAV:  12    -0.192800395143E+03   -0.68492E-04   -0.80368E-04   984   0.420E-01    0.170E+00
DAV:  13    -0.192800456146E+03   -0.61003E-04   -0.64260E-04   920   0.373E-01    0.132E+00
DAV:  14    -0.192800504334E+03   -0.48188E-04   -0.48358E-04   896   0.382E-01
   1 F= -.19280050E+03 E0= -.19280050E+03  d E =-.169906E-91  mag=    12.0000
```

```
* Integrated atomic properties
# Integrable properties 1 to 4
# Id   cp   ncp   Name  Z   mult     Volume            Pop             Lap          electrons
  1    1    1      Cl   17  --   2.21908711E+02  1.72465868E+01 -1.23519362E+00  7.70813004E+00
  2    2    2      Cl   17  --   2.23869240E+02  1.74872452E+01  4.28931484E-01  7.72796635E+00
  3    3    3      Cl   17  --   1.99707455E+02  1.75263353E+01  1.06106279E+00  7.66034198E+00
  4    4    4      Cl   17  --   2.18048648E+02  1.74442795E+01 -9.46750726E-02  7.72575013E+00
  5    5    5      Cl   17  --   2.04858968E+02  1.75316286E+01 -5.70667064E-01  7.71901607E+00
  6    6    6      Cl   17  --   2.15820196E+02  1.76162313E+01  1.90292093E+00  7.60091208E+00
  7    7    7      Cl   17  --   2.09083776E+02  1.72524357E+01  4.61938173E-03  7.74614855E+00
  8    8    8      Cl   17  --   2.13556118E+02  1.88477949E+01 -1.14288618E+00  7.73683224E+00
  9    9    9      Cl   17  --   2.04783404E+02  1.71688343E+01 -5.14369676E-01  7.73878109E+00
  10   10   10     Cl   17  --   2.21416332E+02  1.86971274E+01 -3.56099515E-01  7.71900822E+00
  11   11   11     Cl   17  --   2.20285201E+02  1.73015221E+01 -5.90807756E-01  7.72932344E+00
  12   12   12     Cl   17  --   2.39188943E+02  1.96853301E+01 -2.90468485E-01  7.72758521E+00
  13   13   13     Cl   17  --   1.98065654E+02  1.78566462E+01  9.33371968E-01  7.65327689E+00
  14   14   14     Cl   17  --   2.17118613E+02  1.75249527E+01 -1.24119364E+00  7.66264350E+00
  15   15   15     Cl   17  --   2.36444833E+02  1.80377979E+01  1.08323599E-01  7.71525547E+00
  16   16   16     Cl   17  --   2.19561029E+02  1.71176833E+01 -1.95369335E-01  7.67265134E+00
  17   17   17     Cl   17  --   2.27205312E+02  1.72853682E+01  1.89956841E-01  7.63868431E+00
  18   18   18     Cl   17  --   2.02601336E+02  1.78964667E+01 -3.94716488E-01  7.71771979E+00
  19   19   19     Cl   17  --   2.48582093E+02  1.80263286E+01 -7.84518004E-03  7.64559464E+00
  20   20   20     Cl   17  --   2.25128563E+02  1.84121958E+01  1.08366382E+00  7.65784671E+00
  21   21   21     Cl   17  --   2.30752441E+02  1.78420589E+01 -4.83832392E-01  7.58666228E+00
  22   22   22     Cl   17  --   2.34596987E+02  1.82263015E+01  6.41747595E-01  7.61908697E+00
  23   23   23     Cl   17  --   2.31503772E+02  1.72253649E+01  8.63693581E-01  7.62261258E+00
  24   24   24     Cl   17  --   2.27740708E+02  1.71686625E+01 -5.57001995E-01  7.60006761E+00
  25   25   25     Co   27  --   8.39098361E+01  2.48022388E+01  1.29852266E-02  1.58055001E+01
  26   26   26     Co   27  --   6.90774896E+01  2.50181416E+01 -4.99830648E-01  1.57456799E+01
  27   27   27     Co   27  --   7.05176851E+01  2.52034225E+01 -9.00016718E-02  1.57392221E+01
  28   28   28     Co   27  --   7.94421306E+01  2.50382667E+01 -3.21976405E-01  1.57783827E+01
  29   29   29     Rb   37  --   1.83600017E+02  4.47512623E+01 -3.41205590E+00  8.12773140E+00
  30   30   30     Rb   37  --   2.00785726E+02  3.45930554E+01  1.54134333E+00  8.12636258E+00
  31   31   31     Rb   37  --   1.92062178E+02  3.45803663E+01 -4.06473956E-01  8.12257856E+00
  32   32   32     Rb   37  --   1.91159820E+02  3.85045308E+01  1.98187950E+00  8.12741478E+00
  33   33   33     Cs   55  --   2.71177591E+02  5.17352888E+01  8.27052026E-02  8.10657626E+00
  34   34   34     Cs   55  --   2.61159863E+02  5.20426126E+01 -1.44018012E+00  8.11508319E+00
  35   35   35     Cs   55  --   2.74847469E+02  5.26709600E+01  1.72527776E-01  8.10713859E+00
  36   36   36     Cs   55  --   2.74415147E+02  5.26497482E+01  3.31107366E+00  8.10942205E+00
  37   37   37     Tl   81  --   2.07538744E+02  7.68739974E+01  1.83273169E-01  1.42139531E+01
  38   38   38     Tl   81  --   2.00712165E+02  7.44026609E+01 -2.70558965E-01  1.42273718E+01
  39   39   39     Tl   81  --   1.19682149E+02  8.04450326E+01 -4.77174856E-01  1.36144653E+01
  40   40   40     Tl   81  --   1.21035311E+02  7.59899660E+01  8.92990855E-02  1.36012187E+01
------------------------------------------------------------------------------------------------
  Sum                            8.09295165E+03  1.19572673E+03  3.92549881E-12  3.67999999E+02
```

The error bar is the root of the sum of the squares of the two changes in each element's mean. It covers the settings and the choice between these two functionals, and not the choice of how to divide space.

| Element | First run (e) | Lighter settings (e) | HSE06 (e) | ± |
| --- | --- | --- | --- | --- |
| Cs | +0.886 | +0.888 | +0.890 | 0.003 |
| Rb | +0.872 | +0.874 | +0.874 | 0.002 |
| Tl | +1.060 | +1.061 | +1.086 | 0.024 |
| Co | +1.238 | +1.240 | +1.233 | 0.007 |
| Cl | -0.676 | -0.677 | -0.680 | 0.004 |

Hirshfeld's rule divides space otherwise. It shares the density at each point among the atoms in proportion to their free, neutral densities, and usually gives smaller charges. Here it was applied to the smooth valence density of the first run.

```
* Integrated atomic properties
# Integrable properties 1 to 4
# Id   cp   ncp   Name  Z   mult     Volume            Pop             Lap          electrons
  1    1    1      Cl   17  --   1.65537848E+02  1.72046050E+01 -1.04725985E+00  7.17331265E+00
  2    2    2      Cl   17  --   1.67014220E+02  1.69469380E+01 -1.03966820E+00  7.20263342E+00
  3    3    3      Cl   17  --   1.55661188E+02  1.75600722E+01 -1.07153030E+00  7.14721061E+00
  4    4    4      Cl   17  --   1.60375098E+02  1.68802872E+01 -1.14010091E+00  7.15727834E+00
  5    5    5      Cl   17  --   1.55170191E+02  1.69417539E+01 -1.13120982E+00  7.14561515E+00
  6    6    6      Cl   17  --   1.65422848E+02  1.69908538E+01 -9.25709476E-01  7.16870114E+00
  7    7    7      Cl   17  --   1.56442696E+02  1.68812227E+01 -1.11550248E+00  7.21019154E+00
  8    8    8      Cl   17  --   1.59661839E+02  1.70996992E+01 -1.08504615E+00  7.20970143E+00
  9    9    9      Cl   17  --   1.55042401E+02  1.70474171E+01 -1.09551830E+00  7.21142304E+00
  10   10   10     Cl   17  --   1.65132982E+02  1.91310715E+01 -1.04807953E+00  7.19088874E+00
  11   11   11     Cl   17  --   1.63554626E+02  1.72240665E+01 -1.06493404E+00  7.19372835E+00
  12   12   12     Cl   17  --   1.72955392E+02  1.69525180E+01 -1.04363635E+00  7.19798246E+00
  13   13   13     Cl   17  --   1.55209485E+02  1.71965910E+01 -1.06190737E+00  7.14247069E+00
  14   14   14     Cl   17  --   1.64697428E+02  1.70865684E+01 -1.05838706E+00  7.15096133E+00
  15   15   15     Cl   17  --   1.74395812E+02  1.71839490E+01 -9.92544831E-01  7.20243011E+00
  16   16   16     Cl   17  --   1.63773747E+02  1.70293677E+01 -1.06603432E+00  7.14950900E+00
  17   17   17     Cl   17  --   1.66372903E+02  1.70744172E+01 -9.82649243E-01  7.12295781E+00
  18   18   18     Cl   17  --   1.54845980E+02  1.68906053E+01 -1.11941055E+00  7.15288265E+00
  19   19   19     Cl   17  --   1.79631339E+02  1.68861294E+01 -9.58311703E-01  7.20020234E+00
  20   20   20     Cl   17  --   1.69782275E+02  1.73656562E+01 -9.94883621E-01  7.20470360E+00
  21   21   21     Cl   17  --   1.72902921E+02  1.70894711E+01 -8.87666577E-01  7.16744888E+00
  22   22   22     Cl   17  --   1.72505651E+02  1.76757372E+01 -9.52680487E-01  7.17762464E+00
  23   23   23     Cl   17  --   1.74208297E+02  1.69511256E+01 -9.50339569E-01  7.18682591E+00
  24   24   24     Cl   17  --   1.71518908E+02  1.71512762E+01 -9.18284681E-01  7.16989279E+00
  25   25   25     Co   27  --   1.55395936E+02  2.63261940E+01  1.16415356E+00  1.67741558E+01
  26   26   26     Co   27  --   1.23356424E+02  2.59381625E+01  1.52074061E+00  1.67921686E+01
  27   27   27     Co   27  --   1.27254823E+02  2.60404336E+01  1.52329341E+00  1.67802932E+01
  28   28   28     Co   27  --   1.46666382E+02  2.58698640E+01  1.32023660E+00  1.67734100E+01
  29   29   29     Rb   37  --   2.73085055E+02  3.55839088E+01  1.77255350E+00  8.79241372E+00
  30   30   30     Rb   37  --   3.06027001E+02  3.53199425E+01  1.70282955E+00  8.76433591E+00
  31   31   31     Rb   37  --   3.00027520E+02  4.70082958E+01  1.76047711E+00  8.77948678E+00
  32   32   32     Rb   37  --   2.88443417E+02  3.64542630E+01  1.72697675E+00  8.77993498E+00
  33   33   33     Cs   55  --   3.70596022E+02  5.78602877E+01  1.83031010E+00  8.74976041E+00
  34   34   34     Cs   55  --   3.64496468E+02  5.31271446E+01  1.86504964E+00  8.77196675E+00
  35   35   35     Cs   55  --   3.78131969E+02  5.30729018E+01  1.83610061E+00  8.75075370E+00
  36   36   36     Cs   55  --   3.75889443E+02  5.34687268E+01  1.80077157E+00  8.74652445E+00
  37   37   37     Tl   81  --   2.68997416E+02  7.65247354E+01  1.02076064E+00  1.46809501E+01
  38   38   38     Tl   81  --   2.56612704E+02  7.85239266E+01  9.97741010E-01  1.46971940E+01
  39   39   39     Tl   81  --   1.94588322E+02  7.69840564E+01  1.41504735E+00  1.45700916E+01
  40   40   40     Tl   81  --   2.01566677E+02  7.71630445E+01  1.49425341E+00  1.45599818E+01
------------------------------------------------------------------------------------------------
  Sum                            8.09295165E+03  1.19770729E+03  3.34712413E-09  3.67999998E+02
```

critic2 took 37.8 s, reading the grids included, with 16 threads (AMD EPYC).

| Element | Valence | Mean N | Hirshfeld charge (e) | Bader charge (e) |
| --- | --- | --- | --- | --- |
| Cs | 9 | 8.755 | +0.245 | +0.886 |
| Rb | 9 | 8.779 | +0.221 | +0.872 |
| Tl | 15 | 14.627 | +0.373 | +1.060 |
| Co | 17 | 16.780 | +0.220 | +1.238 |
| Cl | 7 | 7.177 | -0.177 | -0.676 |

The nominal charges are oxidation states that were assumed with the composition, and not calculated, so they need not be this structure's. Against them the mean Bader charges are Cs +0.89 for +1 (89%), Rb +0.87 for +1 (87%), Tl +1.06 for +1 (106%), Co +1.24 for +3 (41%) and Cl -0.68 for -1 (68%).

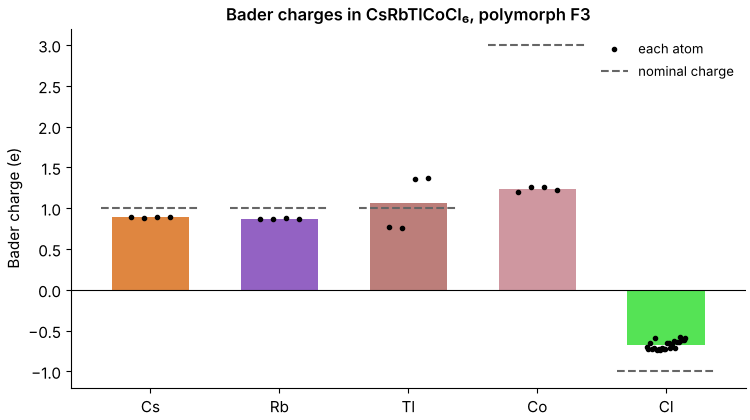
Ordering F3-1 (P1). The Bader charge of each atom (dots) and each element's mean (bars), with the assumed nominal charges (dashed).

Neighbours are pairs with no third atom in the sphere that they span, and within 1.2 times either atom's nearest distance, with each distance scaled by the two covalent radii. A contact with under a fifth of the density of the densest one between the same elements is left out, as is one whose line dips twice. Along each pair's straight line the density of all electrons was interpolated, and its least value found. That lies close to the bond critical point of an unbent bond. It is low where closed shells touch, and higher where electrons are shared. Its place divides the distance into two radii.

| Pair | Distance (Å) | In the cell | Least density (e/Å³) | First radius (Å) | Second radius (Å) |
| --- | --- | --- | --- | --- | --- |
| Co4–Cl15 | 2.240 | 1 | 0.528 | 1.01 | 1.23 |
| Co1–Cl1 | 2.251 | 1 | 0.509 | 1.01 | 1.24 |
| Co4–Cl2 | 2.251 | 1 | 0.510 | 1.01 | 1.24 |
| Co1–Cl10 | 2.257 | 1 | 0.497 | 1.02 | 1.24 |
| Co1–Cl11 | 2.265 | 1 | 0.485 | 1.02 | 1.25 |
| Co1–Cl12 | 2.269 | 1 | 0.483 | 1.02 | 1.25 |
| Co4–Cl17 | 2.294 | 1 | 0.455 | 1.01 | 1.28 |
| Co3–Cl8 | 2.357 | 1 | 0.400 | 1.04 | 1.32 |
| Co4–Cl16 | 2.387 | 1 | 0.369 | 1.05 | 1.34 |
| Co3–Cl9 | 2.388 | 1 | 0.379 | 1.07 | 1.31 |
| Co3–Cl7 | 2.398 | 1 | 0.363 | 1.06 | 1.34 |
| Co2–Cl5 | 2.404 | 1 | 0.371 | 1.06 | 1.35 |
| Co2–Cl4 | 2.405 | 1 | 0.361 | 1.06 | 1.35 |
| Co2–Cl18 | 2.427 | 1 | 0.347 | 1.07 | 1.36 |
| Co2–Cl14 | 2.456 | 1 | 0.334 | 1.08 | 1.38 |
| Co2–Cl13 | 2.478 | 1 | 0.307 | 1.09 | 1.39 |
| Co2–Cl3 | 2.498 | 1 | 0.295 | 1.10 | 1.40 |
| Co3–Cl18 | 2.504 | 1 | 0.296 | 1.10 | 1.40 |
| Co3–Cl5 | 2.505 | 1 | 0.292 | 1.10 | 1.40 |
| Co3–Cl4 | 2.576 | 1 | 0.254 | 1.13 | 1.44 |
| Tl3–Cl24 | 2.499 | 1 | 0.478 | 1.25 | 1.25 |
| Tl4–Cl21 | 2.501 | 1 | 0.481 | 1.25 | 1.25 |
| Tl3–Cl22 | 2.520 | 1 | 0.458 | 1.26 | 1.26 |
| Tl4–Cl6 | 2.525 | 1 | 0.458 | 1.26 | 1.26 |
| Tl3–Cl23 | 2.540 | 1 | 0.440 | 1.27 | 1.27 |
| Tl4–Cl19 | 2.578 | 1 | 0.405 | 1.29 | 1.29 |
| Tl4–Cl20 | 2.611 | 1 | 0.380 | 1.31 | 1.31 |
| Tl3–Cl13 | 2.668 | 1 | 0.338 | 1.31 | 1.36 |
| Tl3–Cl3 | 2.673 | 1 | 0.334 | 1.31 | 1.36 |
| Tl4–Cl17 | 2.721 | 1 | 0.306 | 1.33 | 1.39 |
| Tl3–Cl14 | 2.726 | 1 | 0.302 | 1.34 | 1.39 |
| Tl4–Cl16 | 2.774 | 1 | 0.272 | 1.36 | 1.41 |
| Tl2–Cl9 | 2.950 | 1 | 0.184 | 1.48 | 1.48 |
| Tl2–Cl7 | 2.980 | 1 | 0.173 | 1.49 | 1.49 |
| Tl1–Cl8 | 2.991 | 1 | 0.168 | 1.50 | 1.50 |
| Tl1–Cl19 | 3.066 | 1 | 0.145 | 1.53 | 1.53 |
| Tl2–Cl22 | 3.093 | 1 | 0.138 | 1.58 | 1.52 |
| Tl2–Cl24 | 3.113 | 1 | 0.132 | 1.59 | 1.53 |
| Tl1–Cl23 | 3.155 | 1 | 0.122 | 1.61 | 1.55 |
| Tl1–Cl10 | 3.166 | 1 | 0.126 | 1.58 | 1.58 |
| Tl1–Cl12 | 3.229 | 1 | 0.105 | 1.61 | 1.61 |
| Tl2–Cl11 | 3.234 | 1 | 0.103 | 1.62 | 1.62 |
| Tl2–Cl6 | 3.237 | 1 | 0.110 | 1.62 | 1.62 |
| Tl2–Cl20 | 3.265 | 1 | 0.107 | 1.63 | 1.63 |
| Tl1–Cl20 | 3.276 | 1 | 0.102 | 1.64 | 1.64 |
| Co2–Co3 | 3.058 | 1 | 0.114 | 1.62 | 1.44 |
| Tl3–Co2 | 3.347 | 1 | 0.098 | 1.74 | 1.61 |
| Rb1–Cl6 | 3.194 | 1 | 0.090 | 1.57 | 1.63 |
| Rb4–Cl21 | 3.199 | 1 | 0.090 | 1.57 | 1.63 |
| Rb2–Cl6 | 3.218 | 1 | 0.089 | 1.58 | 1.64 |
| Rb1–Cl3 | 3.242 | 1 | 0.080 | 1.59 | 1.65 |
| Rb1–Cl7 | 3.260 | 1 | 0.083 | 1.60 | 1.66 |
| Rb2–Cl9 | 3.265 | 1 | 0.083 | 1.60 | 1.67 |
| Rb3–Cl21 | 3.268 | 1 | 0.079 | 1.60 | 1.67 |
| Rb4–Cl9 | 3.270 | 1 | 0.081 | 1.60 | 1.67 |
| Rb2–Cl20 | 3.272 | 1 | 0.082 | 1.60 | 1.67 |
| Rb1–Cl18 | 3.293 | 1 | 0.077 | 1.61 | 1.68 |
| Rb3–Cl18 | 3.294 | 1 | 0.076 | 1.61 | 1.68 |
| Rb3–Cl17 | 3.295 | 1 | 0.071 | 1.61 | 1.68 |
| Rb4–Cl7 | 3.296 | 1 | 0.076 | 1.62 | 1.68 |
| Rb4–Cl11 | 3.319 | 1 | 0.074 | 1.63 | 1.69 |
| Rb2–Cl7 | 3.323 | 1 | 0.074 | 1.63 | 1.69 |
| Rb2–Cl16 | 3.325 | 1 | 0.068 | 1.63 | 1.70 |
| Rb4–Cl4 | 3.328 | 1 | 0.067 | 1.63 | 1.70 |
| Rb1–Cl2 | 3.337 | 1 | 0.070 | 1.64 | 1.70 |
| Rb4–Cl12 | 3.366 | 1 | 0.067 | 1.65 | 1.72 |
| Rb2–Cl5 | 3.389 | 1 | 0.059 | 1.66 | 1.73 |
| Rb3–Cl15 | 3.397 | 1 | 0.064 | 1.63 | 1.77 |
| Rb2–Cl19 | 3.409 | 1 | 0.061 | 1.67 | 1.74 |
| Rb3–Cl4 | 3.416 | 1 | 0.060 | 1.67 | 1.74 |
| Rb3–Cl19 | 3.420 | 1 | 0.060 | 1.68 | 1.74 |
| Rb1–Cl5 | 3.423 | 1 | 0.059 | 1.68 | 1.75 |
| Rb1–Cl4 | 3.442 | 1 | 0.057 | 1.69 | 1.76 |
| Rb1–Cl13 | 3.444 | 1 | 0.052 | 1.69 | 1.76 |
| Rb4–Cl8 | 3.445 | 1 | 0.057 | 1.65 | 1.79 |
| Rb3–Cl8 | 3.515 | 1 | 0.050 | 1.69 | 1.83 |
| Rb3–Cl16 | 3.586 | 1 | 0.042 | 1.72 | 1.86 |
| Rb3–Cl14 | 3.594 | 1 | 0.039 | 1.76 | 1.83 |
| Rb4–Cl8 | 3.875 | 1 | 0.025 | 1.86 | 2.02 |
| Rb1–Cl5 | 3.882 | 1 | 0.024 | 1.86 | 2.02 |
| Cs3–Cl15 | 3.445 | 1 | 0.079 | 1.76 | 1.69 |
| Cs2–Cl20 | 3.510 | 1 | 0.069 | 1.79 | 1.72 |
| Cs3–Cl22 | 3.538 | 1 | 0.066 | 1.80 | 1.73 |
| Cs2–Cl12 | 3.541 | 1 | 0.066 | 1.81 | 1.74 |
| Cs4–Cl11 | 3.547 | 1 | 0.065 | 1.81 | 1.74 |
| Cs2–Cl13 | 3.550 | 1 | 0.061 | 1.81 | 1.74 |
| Cs2–Cl2 | 3.561 | 1 | 0.061 | 1.82 | 1.74 |
| Cs2–Cl23 | 3.574 | 1 | 0.062 | 1.82 | 1.75 |
| Cs4–Cl9 | 3.576 | 1 | 0.062 | 1.82 | 1.75 |
| Cs1–Cl10 | 3.581 | 1 | 0.059 | 1.83 | 1.75 |
| Cs1–Cl1 | 3.597 | 1 | 0.059 | 1.83 | 1.76 |
| Cs4–Cl10 | 3.600 | 1 | 0.059 | 1.84 | 1.76 |
| Cs1–Cl2 | 3.604 | 1 | 0.059 | 1.84 | 1.77 |
| Cs3–Cl14 | 3.622 | 1 | 0.056 | 1.85 | 1.77 |
| Cs2–Cl10 | 3.640 | 1 | 0.055 | 1.86 | 1.78 |
| Cs3–Cl1 | 3.672 | 1 | 0.051 | 1.87 | 1.80 |
| Cs4–Cl1 | 3.680 | 1 | 0.051 | 1.88 | 1.80 |
| Cs4–Cl24 | 3.684 | 1 | 0.050 | 1.88 | 1.81 |
| Cs1–Cl15 | 3.688 | 1 | 0.051 | 1.88 | 1.81 |
| Cs1–Cl2 | 3.700 | 1 | 0.050 | 1.89 | 1.81 |
| Cs2–Cl23 | 3.710 | 1 | 0.048 | 1.89 | 1.82 |
| Cs3–Cl14 | 3.716 | 1 | 0.047 | 1.90 | 1.82 |
| Cs3–Cl24 | 3.717 | 1 | 0.046 | 1.90 | 1.82 |
| Cs3–Cl18 | 3.726 | 1 | 0.044 | 1.90 | 1.83 |
| Cs4–Cl8 | 3.732 | 1 | 0.046 | 1.90 | 1.83 |
| Cs1–Cl5 | 3.735 | 1 | 0.043 | 1.90 | 1.83 |
| Cs2–Cl3 | 3.738 | 1 | 0.043 | 1.91 | 1.83 |
| Cs4–Cl11 | 3.739 | 1 | 0.046 | 1.91 | 1.83 |
| Cs2–Cl22 | 3.747 | 1 | 0.045 | 1.91 | 1.84 |
| Cs3–Cl13 | 3.760 | 1 | 0.043 | 1.92 | 1.84 |
| Cs1–Cl23 | 3.763 | 1 | 0.043 | 1.92 | 1.84 |
| Cs1–Cl3 | 3.795 | 1 | 0.040 | 1.94 | 1.86 |
| Cs4–Cl22 | 3.867 | 1 | 0.035 | 1.97 | 1.89 |
| Cs1–Cl17 | 3.889 | 1 | 0.032 | 1.98 | 1.91 |
| Cs4–Cl12 | 3.893 | 1 | 0.035 | 1.99 | 1.91 |
| Cs1–Cl16 | 3.897 | 1 | 0.032 | 1.99 | 1.91 |
| Cs3–Cl3 | 3.944 | 1 | 0.031 | 2.01 | 1.93 |
| Cs1–Cl13 | 4.010 | 1 | 0.026 | 2.05 | 1.96 |
| Cs2–Cl24 | 4.079 | 1 | 0.024 | 2.08 | 2.00 |
| Cs3–Cl11 | 4.103 | 1 | 0.022 | 2.05 | 2.05 |
| Rb4–Co1 | 3.981 | 1 | 0.033 | 1.87 | 2.11 |
| Rb4–Co3 | 4.018 | 1 | 0.032 | 1.89 | 2.13 |
| Rb2–Co3 | 4.025 | 1 | 0.033 | 1.89 | 2.13 |
| Cs1–Co4 | 3.966 | 1 | 0.030 | 2.06 | 1.90 |
| Cs4–Co1 | 4.001 | 1 | 0.029 | 2.08 | 1.92 |
| Rb2–Tl2 | 4.070 | 1 | 0.022 | 1.95 | 2.12 |
| Rb2–Tl2 | 4.312 | 1 | 0.018 | 2.03 | 2.29 |
| Rb3–Tl1 | 4.541 | 1 | 0.015 | 2.09 | 2.45 |
| Cs2–Tl1 | 4.360 | 1 | 0.018 | 2.18 | 2.18 |

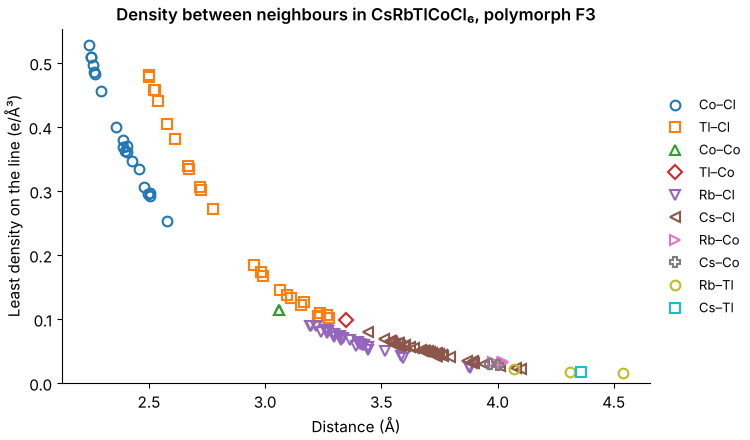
Ordering F3-1 (P1). The least electron density on the straight line between each pair of neighbours, against their distance.

This is the density in e/Å³ along the densest contact of each pair of elements, against the share of the way from the first atom to the second.

| Share | Co–Cl, 2.24 Å | Tl–Cl, 2.50 Å | Co–Co, 3.06 Å | Tl–Co, 3.35 Å | Rb–Cl, 3.19 Å | Cs–Cl, 3.44 Å | Rb–Co, 3.98 Å | Cs–Co, 3.97 Å | Rb–Tl, 4.07 Å | Cs–Tl, 4.36 Å |
| --- | --- | --- | --- | --- | --- | --- | --- | --- | --- | --- |
| 0.15 | 23 | 31.1 | 12.3 | 13.5 | 5.73 | 9.42 | 2.91 | 4.78 | 2.77 | 3.15 |
| 0.20 | 10.8 | 13.7 | 3.88 | 4.8 | 2.5 | 2.57 | 1.43 | 1.63 | 1.34 | 1.24 |
| 0.25 | 4.46 | 6.38 | 1.33 | 1.7 | 1.41 | 1.28 | 0.626 | 0.835 | 0.574 | 0.59 |
| 0.30 | 1.88 | 2.89 | 0.549 | 0.671 | 0.737 | 0.716 | 0.252 | 0.406 | 0.225 | 0.255 |
| 0.35 | 0.922 | 1.39 | 0.28 | 0.311 | 0.362 | 0.378 | 0.103 | 0.186 | 0.0882 | 0.105 |
| 0.40 | 0.595 | 0.776 | 0.178 | 0.172 | 0.181 | 0.196 | 0.049 | 0.0852 | 0.0383 | 0.0443 |
| 0.45 | 0.528 | 0.538 | 0.135 | 0.118 | 0.106 | 0.109 | 0.0343 | 0.0439 | 0.0232 | 0.0227 |
| 0.50 | 0.588 | 0.481 | 0.116 | 0.0993 | 0.0907 | 0.08 | 0.0353 | 0.0306 | 0.023 | 0.0179 |
| 0.55 | 0.737 | 0.535 | 0.116 | 0.102 | 0.119 | 0.0917 | 0.045 | 0.0313 | 0.0336 | 0.0232 |
| 0.60 | 0.967 | 0.687 | 0.133 | 0.127 | 0.197 | 0.145 | 0.0624 | 0.0413 | 0.0614 | 0.0414 |
| 0.65 | 1.28 | 0.94 | 0.187 | 0.188 | 0.353 | 0.262 | 0.0936 | 0.0632 | 0.125 | 0.0868 |
| 0.70 | 1.65 | 1.3 | 0.353 | 0.35 | 0.637 | 0.493 | 0.158 | 0.11 | 0.28 | 0.198 |
| 0.75 | 2.02 | 1.71 | 0.912 | 0.841 | 1.1 | 0.905 | 0.334 | 0.238 | 0.69 | 0.497 |
| 0.80 | 2.81 | 2.2 | 2.91 | 2.52 | 1.7 | 1.52 | 0.99 | 0.754 | 2.01 | 1.46 |
| 0.85 | 8.88 | 5.26 | 9.88 | 8.81 | 2.43 | 2.18 | 4.02 | 3.34 | 6.92 | 5.28 |

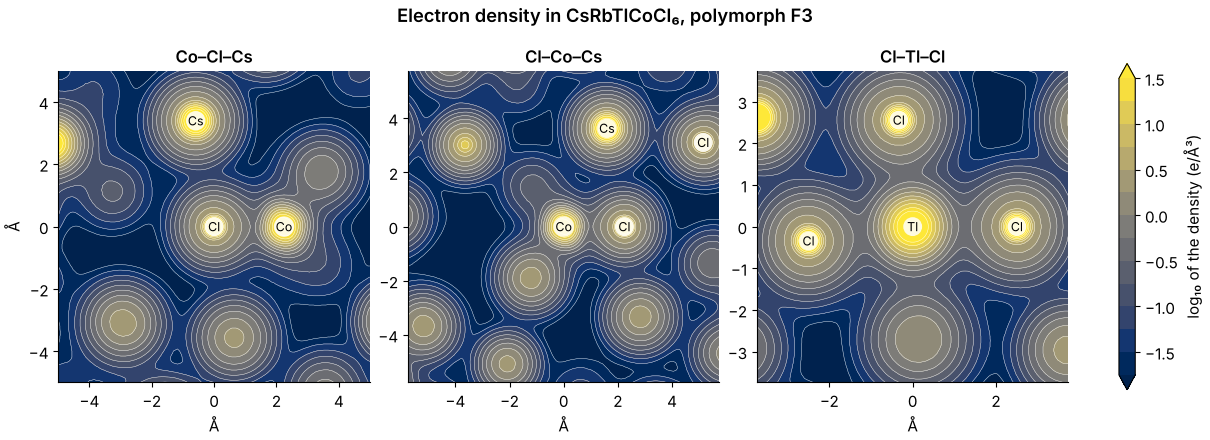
Ordering F3-1 (P1). The density of all electrons in planes through Co–Cl–Cs, Cl–Co–Cs and Cl–Tl–Cl, with contours a quarter of a decade apart. Atoms within 0.35 Å of a plane are labelled.

The electron localisation function, ELF, is near 1 where electrons pair, 0.5 in a uniform gas, and near 0 between closed shells. It was found from the smooth valence orbitals, as the mean of the two spins', on a grid of 48×80×84 points, so it is only qualitative near a nucleus, and means nothing inside the cores. These are its values along the same lines.

| Share | Co–Cl | Tl–Cl | Co–Co | Tl–Co | Rb–Cl | Cs–Cl | Rb–Co | Cs–Co | Rb–Tl | Cs–Tl |
| --- | --- | --- | --- | --- | --- | --- | --- | --- | --- | --- |
| 0.25 | 0.40 | 0.15 | 0.48 | 0.26 | 0.89 | 0.91 | 0.84 | 0.90 | 0.84 | 0.88 |
| 0.30 | 0.23 | 0.21 | 0.33 | 0.30 | 0.85 | 0.89 | 0.65 | 0.84 | 0.68 | 0.79 |
| 0.35 | 0.13 | 0.30 | 0.20 | 0.21 | 0.69 | 0.80 | 0.24 | 0.69 | 0.30 | 0.54 |
| 0.40 | 0.11 | 0.31 | 0.14 | 0.12 | 0.30 | 0.51 | 0.03 | 0.29 | 0.04 | 0.13 |
| 0.45 | 0.23 | 0.26 | 0.10 | 0.08 | 0.06 | 0.14 | 0.01 | 0.05 | 0.01 | 0.02 |
| 0.50 | 0.49 | 0.31 | 0.09 | 0.06 | 0.04 | 0.04 | 0.02 | 0.02 | 0.01 | 0.01 |
| 0.55 | 0.72 | 0.51 | 0.07 | 0.06 | 0.18 | 0.10 | 0.04 | 0.02 | 0.06 | 0.03 |
| 0.60 | 0.83 | 0.72 | 0.06 | 0.09 | 0.57 | 0.41 | 0.06 | 0.04 | 0.20 | 0.12 |
| 0.65 | 0.86 | 0.81 | 0.06 | 0.14 | 0.80 | 0.74 | 0.09 | 0.06 | 0.34 | 0.31 |
| 0.70 | 0.85 | 0.83 | 0.09 | 0.25 | 0.87 | 0.85 | 0.13 | 0.07 | 0.39 | 0.39 |
| 0.75 | 0.79 | 0.80 | 0.16 | 0.41 | 0.89 | 0.88 | 0.20 | 0.09 | 0.42 | 0.43 |

| Pair | Mean ELF where the density is least |
| --- | --- |
| Co–Cl | 0.17 |
| Tl–Cl | 0.17 |
| Co–Co | 0.08 |
| Tl–Co | 0.06 |
| Rb–Cl | 0.03 |
| Cs–Cl | 0.03 |
| Rb–Co | 0.01 |
| Cs–Co | 0.02 |
| Rb–Tl | 0.01 |
| Cs–Tl | 0.01 |

Its maxima above 0.6 that lie over 0.45 Å from every nucleus mark bonding pairs, lone pairs, or the closed outer shell of an anion or a cation. One this close to a heavy atom can lie inside its core. In a void with almost no density the function is unreliable. Those over 0.5 Å beyond the nearest atom's covalent radius aren't listed. This is the highest beside each site.

| Nearest site | ELF | Fractional position | Distance (Å) | Next nearest | Its distance (Å) |
| --- | --- | --- | --- | --- | --- |
| Cs4 | 0.91 | 0.542 0.762 0.179 | 0.89 | Cl11 | 3.28 |
| Cs2 | 0.91 | 0.062 0.288 0.131 | 0.89 | Cl20 | 3.02 |
| Cs3 | 0.91 | 0.938 0.825 0.333 | 0.91 | Cl15 | 3.01 |
| Cs1 | 0.91 | 0.396 0.388 0.357 | 0.91 | Cl1 | 3.13 |
| Cl3 | 0.90 | 0.271 0.162 0.405 | 0.78 | Co2 | 2.86 |
| Cl17 | 0.90 | 0.250 0.475 0.571 | 0.78 | Co4 | 2.63 |
| Cl15 | 0.90 | 0.750 0.662 0.369 | 0.81 | Co4 | 2.71 |
| Cl13 | 0.90 | 0.708 0.162 0.393 | 0.82 | Co2 | 2.82 |
| Cl16 | 0.90 | 0.667 0.438 0.643 | 0.79 | Co4 | 2.66 |
| Cl21 | 0.90 | 0.792 0.588 0.750 | 0.78 | Rb3 | 2.50 |
| Cl24 | 0.90 | 0.792 0.975 0.202 | 0.80 | Tl3 | 2.74 |
| Cl14 | 0.90 | 0.583 0.850 0.405 | 0.81 | Co2 | 2.73 |
| Cl18 | 0.90 | 0.729 0.812 0.619 | 0.78 | Rb3 | 2.61 |
| Cl6 | 0.90 | 0.229 0.212 0.774 | 0.79 | Rb2 | 2.44 |
| Cl4 | 0.90 | 0.292 0.812 0.643 | 0.80 | Rb3 | 2.70 |
| Cl22 | 0.90 | 0.167 0.988 0.214 | 0.80 | Cs3 | 2.74 |
| Cl1 | 0.90 | 0.250 0.562 0.333 | 0.76 | Co1 | 2.65 |
| Cl23 | 0.90 | 0.479 0.300 0.226 | 0.81 | Tl3 | 2.78 |
| Cl2 | 0.90 | 0.021 0.362 0.369 | 0.81 | Co4 | 2.67 |
| Cl19 | 0.90 | 0.396 0.375 0.845 | 0.80 | Rb2 | 2.61 |
| Cl5 | 0.90 | 0.604 0.138 0.607 | 0.81 | Co2 | 2.73 |
| Rb1 | 0.90 | 0.917 0.125 0.631 | 0.76 | Cl6 | 2.87 |
| Rb4 | 0.90 | 0.104 0.788 0.905 | 0.76 | Cl9 | 2.64 |
| Rb2 | 0.90 | 0.500 0.162 0.798 | 0.79 | Cl5 | 2.67 |
| Rb3 | 0.90 | 0.521 0.588 0.631 | 0.78 | Cl17 | 2.91 |
| Cl10 | 0.90 | 0.667 0.525 0.238 | 0.81 | Co1 | 2.76 |
| Cl20 | 0.89 | 0.917 0.288 0.988 | 0.79 | Cs2 | 2.79 |
| Cl11 | 0.89 | 0.958 0.825 0.143 | 0.77 | Co1 | 2.63 |
| Cl12 | 0.89 | 0.146 0.562 0.024 | 0.81 | Co1 | 2.57 |
| Cl9 | 0.89 | 0.354 0.912 0.929 | 0.79 | Co3 | 2.62 |
| Cl8 | 0.89 | 0.438 0.725 0.893 | 0.76 | Co3 | 2.61 |
| Cl7 | 0.89 | 0.833 0.912 0.857 | 0.79 | Rb4 | 2.54 |

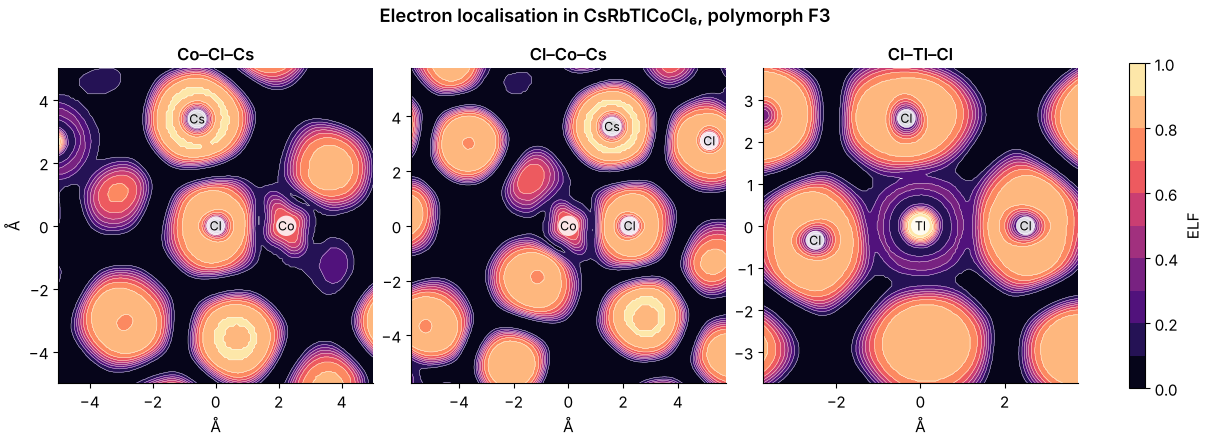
Ordering F3-1 (P1). The electron localisation function of the valence electrons in planes through Co–Cl–Cs, Cl–Co–Cs and Cl–Tl–Cl. Atoms within 0.35 Å of a plane are labelled, and values inside their cores mean nothing. Any specks or ragged edges where the density is low are numerical noise.

VASP averages an electron's electrostatic energy in the smooth density over a small sphere round each nucleus. Between atoms of one element, a lower energy tends to bind the core electrons more tightly. It isn't a core level, which also feels exchange and correlation, and the true shape of the atom's own shells inside its sphere. So calculated core levels can split by more or less. These are VASP's values in eV, with the atoms in order of atomic number.

```
 average (electrostatic) potential at core
       1-151.3091       2-151.3160       3-151.9591       4-151.5283       5-151.6177
       6-151.8350       7-151.2062       8-151.0758       9-151.1697      10-151.3519
      11-151.3424      12-151.3005      13-151.9533      14-151.8394      15-151.2085
      16-151.8222      17-152.0632      18-151.5460      19-151.6386      20-151.7418
      21-151.8358      22-151.9032      23-151.7923      24-151.8774      25 -94.4539
      26 -94.9526      27 -94.6238      28 -94.7277      29 -58.5725      30 -58.8229
      31 -58.6568      32 -58.5180      33 -75.9969      34 -76.0203      35 -76.0259
      36 -75.9519      37 -56.4880      38 -56.4996      39 -57.7781      40 -57.7020
```

| Site | Energy at the core (eV) | Below the element's mean (eV) | Madelung potential of the Bader charges (V) | Of the nominal charges (V) |
| --- | --- | --- | --- | --- |
| Cs1 | -75.997 | 0.00 | -6.17 | -5.56 |
| Cs2 | -76.020 | +0.02 | -5.94 | -9.73 |
| Cs3 | -76.026 | +0.03 | -6.03 | -6.70 |
| Cs4 | -75.952 | -0.05 | -6.22 | -5.96 |
| Rb1 | -58.572 | -0.07 | -6.63 | -5.80 |
| Rb2 | -58.823 | +0.18 | -6.22 | -10.07 |
| Rb3 | -58.657 | +0.01 | -6.60 | -7.47 |
| Rb4 | -58.518 | -0.12 | -6.76 | -6.05 |
| Tl1 | -56.488 | -0.63 | -6.56 | -10.72 |
| Tl2 | -56.500 | -0.62 | -6.46 | -11.45 |
| Tl3 | -57.778 | +0.66 | -10.46 | -13.22 |
| Tl4 | -57.702 | +0.59 | -10.85 | -14.16 |
| Co1 | -94.454 | -0.24 | -11.33 | -19.78 |
| Co2 | -94.953 | +0.26 | -10.53 | -18.99 |
| Co3 | -94.624 | -0.07 | -11.70 | -18.65 |
| Co4 | -94.728 | +0.04 | -11.15 | -20.81 |
| Cl1 | -151.309 | -0.28 | +5.94 | +14.61 |
| Cl2 | -151.316 | -0.28 | +6.23 | +12.59 |
| Cl3 | -151.959 | +0.37 | +6.46 | +9.67 |
| Cl4 | -151.528 | -0.06 | +6.78 | +15.46 |
| Cl5 | -151.618 | +0.02 | +6.80 | +15.08 |
| Cl6 | -151.835 | +0.24 | +5.29 | +5.19 |
| Cl7 | -151.206 | -0.39 | +6.13 | +11.55 |
| Cl8 | -151.076 | -0.52 | +5.74 | +11.51 |
| Cl9 | -151.170 | -0.42 | +5.91 | +10.99 |
| Cl10 | -151.352 | -0.24 | +6.00 | +12.71 |
| Cl11 | -151.342 | -0.25 | +5.93 | +11.75 |
| Cl12 | -151.300 | -0.29 | +5.95 | +11.18 |
| Cl13 | -151.953 | +0.36 | +6.41 | +9.57 |
| Cl14 | -151.839 | +0.25 | +6.16 | +10.00 |
| Cl15 | -151.208 | -0.38 | +5.81 | +12.84 |
| Cl16 | -151.822 | +0.23 | +6.41 | +9.24 |
| Cl17 | -152.063 | +0.47 | +6.09 | +10.38 |
| Cl18 | -151.546 | -0.05 | +6.74 | +15.48 |
| Cl19 | -151.639 | +0.05 | +5.24 | +2.80 |
| Cl20 | -151.742 | +0.15 | +5.82 | +2.53 |
| Cl21 | -151.836 | +0.24 | +5.00 | +5.27 |
| Cl22 | -151.903 | +0.31 | +5.36 | +3.42 |
| Cl23 | -151.792 | +0.20 | +5.22 | +3.53 |
| Cl24 | -151.877 | +0.28 | +5.01 | +3.24 |

The Madelung potentials are Ewald sums over point charges at the other nuclei. A higher one binds electrons more tightly, but it leaves out the atom's own charge and the shapes of its neighbours, so it need not follow small shifts. Their energy, E = ½ Σ qV, is -2.94 eV per atom with the Bader charges and -7.15 with the nominal ones.

### Ordering F3-6 (P1)

The cell has 40 atoms, and these vectors in Å, which fix the axes x, y and z and all fractional coordinates: a₁ = (7.2694, 0.0000, 0.0000); a₂ = (0.1359, 12.7805, 0.0000); a₃ = (0.5650, 4.2091, 12.9479). The density is that of r²SCAN+rVV10 in VASP at 600 eV, on a 3×2×2 mesh of k-points, and is tabulated on a grid of 128×216×240 points. A Hubbard U − J of 2.2 eV on the d shell of Co is added, as calculated in VASP for this composition, chosen within the range tried to match HSE06's moment, and the structure is kept as it was relaxed, without a U and with the relaxation's own spins. The spins are parallel, as in the relaxation, which need not be the lowest order.

```
       N       E                     dE             d eps       ncg     rms          rms(c)
DAV:   1     0.522544819984E+04    0.52254E+04   -0.17450E+05 13470   0.195E+03
DAV:   2     0.596786359773E+03   -0.46287E+04   -0.43650E+04 11985   0.761E+02
DAV:   3    -0.544395456548E+03   -0.11412E+04   -0.10718E+04 14880   0.408E+02
DAV:   4    -0.735758104506E+03   -0.19136E+03   -0.18695E+03 15360   0.202E+02
DAV:   5    -0.760652887418E+03   -0.24895E+02   -0.24474E+02 15360   0.905E+01
DAV:   6    -0.765291526214E+03   -0.46386E+01   -0.45733E+01 15360   0.351E+01    0.690E+02
DAV:   7    -0.628862786390E+03    0.13643E+03   -0.34281E+02 13725   0.193E+02    0.381E+01
DAV:   8    -0.633061024097E+03   -0.41982E+01   -0.65540E+01 14565   0.150E+02    0.512E+01
DAV:   9    -0.630100775326E+03    0.29602E+01   -0.54274E+01 14490   0.868E+01    0.104E+02
DAV:  10    -0.628500615046E+03    0.16002E+01   -0.48404E+00 14820   0.350E+01    0.103E+02
DAV:  11    -0.629305647676E+03   -0.80503E+00   -0.89687E+00 15360   0.221E+01    0.106E+02
DAV:  12    -0.629515993899E+03   -0.21035E+00   -0.41541E+00 14610   0.161E+01    0.100E+02
DAV:  13    -0.630057598265E+03   -0.54160E+00   -0.45976E-01 14775   0.597E+00    0.992E+01
DAV:  14    -0.631362561821E+03   -0.13050E+01   -0.62466E-01 14775   0.161E+01    0.834E+01
DAV:  15    -0.631494489018E+03   -0.13193E+00   -0.31105E+00 14775   0.377E+01    0.160E+01
DAV:  16    -0.631864049034E+03   -0.36956E+00   -0.21667E+00 15210   0.195E+01    0.440E+01
DAV:  17    -0.631862889754E+03    0.11593E-02   -0.65369E-01 14985   0.477E+00    0.536E+01
DAV:  18    -0.632030289116E+03   -0.16740E+00   -0.11630E-01 15105   0.829E+00    0.476E+01
DAV:  19    -0.632134117132E+03   -0.10383E+00   -0.14441E-01 15165   0.875E+00    0.315E+01
DAV:  20    -0.632200741182E+03   -0.66624E-01   -0.17098E-01 15360   0.679E+00    0.768E+00
DAV:  21    -0.632213088727E+03   -0.12348E-01   -0.10162E-01 15360   0.535E+00    0.417E+00
DAV:  22    -0.632169938900E+03    0.43150E-01   -0.81641E-02 15240   0.515E+00    0.990E+00
DAV:  23    -0.632205360827E+03   -0.35422E-01   -0.43417E-02 15300   0.474E+00    0.701E+00
DAV:  24    -0.632239207818E+03   -0.33847E-01   -0.46906E-02 15345   0.632E+00    0.321E+00
DAV:  25    -0.632253631439E+03   -0.14424E-01   -0.53089E-02 15240   0.641E+00    0.104E+00
DAV:  26    -0.632259350888E+03   -0.57194E-02   -0.26099E-02 15195   0.265E+00    0.147E+00
DAV:  27    -0.632261854439E+03   -0.25036E-02   -0.60716E-03 15120   0.840E-01    0.161E+00
DAV:  28    -0.632263945674E+03   -0.20912E-02   -0.18466E-03 14955   0.121E+00    0.135E+00
DAV:  29    -0.632266979116E+03   -0.30334E-02   -0.10336E-02 15285   0.348E+00    0.117E+00
DAV:  30    -0.632268633548E+03   -0.16544E-02   -0.80037E-03 14790   0.755E-01    0.149E+00
DAV:  31    -0.632269198397E+03   -0.56485E-03   -0.89479E-04 14610   0.426E-01    0.143E+00
DAV:  32    -0.632269861265E+03   -0.66287E-03   -0.98009E-04 13545   0.753E-01    0.697E-01
DAV:  33    -0.632270265551E+03   -0.40429E-03   -0.76213E-04 14145   0.435E-01    0.376E-01
DAV:  34    -0.632270441847E+03   -0.17630E-03   -0.12152E-04  9255   0.204E-01    0.340E-01
DAV:  35    -0.632271072440E+03   -0.63059E-03   -0.66040E-04 12930   0.793E-01    0.179E-01
DAV:  36    -0.632271535372E+03   -0.46293E-03   -0.85191E-04 13590   0.569E-01    0.142E-01
DAV:  37    -0.632271820383E+03   -0.28501E-03   -0.12914E-04 10380   0.217E-01    0.136E-01
DAV:  38    -0.632272167760E+03   -0.34738E-03   -0.18864E-04  9705   0.301E-01    0.105E-01
DAV:  39    -0.632272712675E+03   -0.54492E-03   -0.70385E-04 12450   0.560E-01    0.138E-01
DAV:  40    -0.632273020239E+03   -0.30756E-03   -0.27132E-04 10830   0.288E-01    0.153E-01
DAV:  41    -0.632273412784E+03   -0.39254E-03   -0.47923E-04 11925   0.496E-01    0.853E-02
DAV:  42    -0.632273849047E+03   -0.43626E-03   -0.12445E-03 13335   0.753E-01    0.810E-02
DAV:  43    -0.632274206252E+03   -0.35720E-03   -0.52243E-04 11700   0.344E-01    0.188E-01
DAV:  44    -0.632274424898E+03   -0.21865E-03   -0.41542E-04 11865   0.455E-01    0.163E-01
DAV:  45    -0.632274614831E+03   -0.18993E-03   -0.54246E-04 12240   0.437E-01    0.175E-01
DAV:  46    -0.632274752862E+03   -0.13803E-03   -0.14101E-04  9480   0.221E-01    0.158E-01
DAV:  47    -0.632274840249E+03   -0.87387E-04   -0.19449E-04 10125   0.292E-01    0.124E-01
DAV:  48    -0.632274914789E+03   -0.74540E-04   -0.11309E-04  9450   0.239E-01    0.390E-02
DAV:  49    -0.632274980702E+03   -0.65913E-04   -0.33024E-04 11265   0.349E-01    0.403E-02
DAV:  50    -0.632275053164E+03   -0.72462E-04   -0.24809E-04 10350   0.262E-01    0.507E-02
DAV:  51    -0.632275101784E+03   -0.48621E-04   -0.93416E-05  8310   0.172E-01    0.551E-02
DAV:  52    -0.632275126453E+03   -0.24669E-04   -0.22645E-04 10875   0.311E-01    0.221E-02
DAV:  53    -0.632275160917E+03   -0.34464E-04   -0.94279E-05  8865   0.211E-01    0.315E-02
DAV:  54    -0.632275188960E+03   -0.28044E-04   -0.36648E-05  7095   0.160E-01    0.330E-02
DAV:  55    -0.632275192036E+03   -0.30754E-05   -0.24264E-04 10290   0.301E-01    0.270E-02
DAV:  56    -0.632275232813E+03   -0.40778E-04   -0.81409E-05  8685   0.132E-01    0.180E-02
DAV:  57    -0.632275249192E+03   -0.16379E-04   -0.62751E-05  7920   0.145E-01    0.280E-02
DAV:  58    -0.632275255340E+03   -0.61479E-05   -0.43955E-05  7125   0.132E-01
   1 F= -.63227526E+03 E0= -.63227526E+03  d E =-.258433E-18  mag=    12.0000
```

This is critic2's table, with the atoms in order of atomic number. Volumes are in bohr³, each of 0.14818 Å³. The last column has the valence electrons in each basin, and the columns cp, ncp and mult, which label the sites, aren't used. Nor are Pop and Lap, the sums of the whole density and its Laplacian, which the cusps spoil.

```
* Integrated atomic properties
# Integrable properties 1 to 4
# Id   cp   ncp   Name  Z   mult     Volume            Pop             Lap          electrons
  1    1    1      Cl   17  --   2.26150686E+02  1.74399496E+01 -1.72721727E-01  7.71011699E+00
  2    2    2      Cl   17  --   2.23915450E+02  1.74545011E+01  5.90718839E-01  7.72609056E+00
  3    3    3      Cl   17  --   1.98712851E+02  1.79782752E+01 -4.97556638E-01  7.65621557E+00
  4    4    4      Cl   17  --   2.13994940E+02  1.77367304E+01  3.18391887E-02  7.71883037E+00
  5    5    5      Cl   17  --   2.04836081E+02  1.75570544E+01  1.60124911E+00  7.72206162E+00
  6    6    6      Cl   17  --   2.15610314E+02  1.72681552E+01  9.38951865E-01  7.59387981E+00
  7    7    7      Cl   17  --   2.09129260E+02  1.76536343E+01  7.73021903E-02  7.74040590E+00
  8    8    8      Cl   17  --   2.17751245E+02  1.75676688E+01 -2.04116065E+00  7.73739558E+00
  9    9    9      Cl   17  --   2.06426700E+02  1.73809755E+01 -2.50940394E-01  7.73360277E+00
  10   10   10     Cl   17  --   2.29161084E+02  1.75647301E+01 -6.13541296E-01  7.73336139E+00
  11   11   11     Cl   17  --   2.24333322E+02  1.74761154E+01 -1.12744724E+00  7.72934110E+00
  12   12   12     Cl   17  --   2.52083004E+02  1.75220379E+01 -1.57268067E+00  7.73860508E+00
  13   13   13     Cl   17  --   1.97826826E+02  1.76223297E+01  2.15537002E-01  7.65272012E+00
  14   14   14     Cl   17  --   2.12903734E+02  1.75198280E+01 -4.37340666E-01  7.64447503E+00
  15   15   15     Cl   17  --   2.30485498E+02  1.91676070E+01  3.58940257E-02  7.69654868E+00
  16   16   16     Cl   17  --   2.13861761E+02  1.73993878E+01 -1.39188910E-02  7.65993330E+00
  17   17   17     Cl   17  --   2.21505190E+02  1.76609869E+01  9.88172844E-02  7.62216057E+00
  18   18   18     Cl   17  --   1.96770493E+02  1.74125484E+01  2.32332933E-01  7.70459652E+00
  19   19   19     Cl   17  --   2.48352199E+02  1.73978780E+01 -1.81936821E-02  7.63666129E+00
  20   20   20     Cl   17  --   2.33725409E+02  1.74678153E+01  2.00677815E+00  7.66251811E+00
  21   21   21     Cl   17  --   2.26181717E+02  1.74153810E+01 -1.44148316E-01  7.57665874E+00
  22   22   22     Cl   17  --   2.34834389E+02  1.75784656E+01  7.75939654E-01  7.61426771E+00
  23   23   23     Cl   17  --   2.40710183E+02  1.74052120E+01 -4.37151407E-01  7.63017267E+00
  24   24   24     Cl   17  --   2.30638326E+02  1.72871055E+01 -1.17836247E-01  7.59411576E+00
  25   25   25     Co   27  --   8.41499783E+01  2.50892160E+01  5.92267529E-02  1.57988671E+01
  26   26   26     Co   27  --   6.87122506E+01  2.60832455E+01  1.11230005E-01  1.57397971E+01
  27   27   27     Co   27  --   7.02455907E+01  2.49643411E+01  7.50377132E-02  1.57345423E+01
  28   28   28     Co   27  --   7.93455165E+01  2.54120379E+01 -5.41848036E-01  1.57769402E+01
  29   29   29     Rb   37  --   1.82359401E+02  3.46627159E+01  6.67008081E-01  8.13093335E+00
  30   30   30     Rb   37  --   2.00975092E+02  3.52856942E+01  6.79988619E-02  8.12697491E+00
  31   31   31     Rb   37  --   1.90496416E+02  3.57176487E+01  5.60627631E-01  8.13044975E+00
  32   32   32     Rb   37  --   1.84511326E+02  3.62063345E+01  6.09958219E-01  8.13878333E+00
  33   33   33     Cs   55  --   2.71008048E+02  5.24328188E+01 -5.18018782E-01  8.11094879E+00
  34   34   34     Cs   55  --   2.61559073E+02  5.25279349E+01  3.27457498E-01  8.12025091E+00
  35   35   35     Cs   55  --   2.73960058E+02  5.35783244E+01  3.76110610E-01  8.11056928E+00
  36   36   36     Cs   55  --   2.78000736E+02  5.25632582E+01  8.87436646E-01  8.11354988E+00
  37   37   37     Tl   81  --   2.18566708E+02  7.76274863E+01  6.13709957E-01  1.42202525E+01
  38   38   38     Tl   81  --   2.02519842E+02  8.54295743E+01 -5.69183227E-01  1.42474813E+01
  39   39   39     Tl   81  --   1.20007641E+02  7.58794471E+01 -2.92315365E-01  1.36407130E+01
  40   40   40     Tl   81  --   1.21521436E+02  7.65742905E+01 -1.59515899E+00  1.36242114E+01
------------------------------------------------------------------------------------------------
  Sum                            8.11783978E+03  1.19196874E+03 -1.79072313E-11  3.68000000E+02
```

critic2 took 58.7 s, reading the grids included, with 16 threads (Intel(R) Xeon(R) Processor).

The basins hold 368.000 of the cell's 368 valence electrons, and fill 1202.94 of its 1202.94 Å³. An atom's charge is the valence count that the calculation gives it, less the electrons N in its basin. Its radius is that of a sphere of the basin's volume.

The moments are sums of VASP's spin density in soft-edged spheres round the atoms, as large as can be without overlapping (radii Co 1.01 Å). They miss the spin between the spheres, so they can lie below VASP's projected moments.

| Site | Atoms | Fractional position | Valence | N | Charge (e) | Volume (Å³) | Radius (Å) | Moment in a sphere (μB) |
| --- | --- | --- | --- | --- | --- | --- | --- | --- |
| Cs1 | 1 | 0.464 0.371 0.418 | 9 | 8.111 | +0.889 | 40.16 | 2.12 | 0.00 |
| Cs2 | 1 | 0.994 0.278 0.194 | 9 | 8.120 | +0.880 | 38.76 | 2.10 | 0.00 |
| Cs3 | 1 | 0.991 0.844 0.387 | 9 | 8.111 | +0.889 | 40.60 | 2.13 | 0.00 |
| Cs4 | 1 | 0.485 0.785 0.118 | 9 | 8.114 | +0.886 | 41.20 | 2.14 | 0.00 |
| Rb1 | 1 | 0.980 0.095 0.603 | 9 | 8.131 | +0.869 | 27.02 | 1.86 | 0.00 |
| Rb2 | 1 | 0.546 0.192 0.833 | 9 | 8.127 | +0.873 | 29.78 | 1.92 | 0.00 |
| Rb3 | 1 | 0.062 0.757 0.870 | 9 | 8.130 | +0.870 | 28.23 | 1.89 | 0.00 |
| Rb4 | 1 | 0.604 0.491 0.991 | 9 | 8.139 | +0.861 | 27.34 | 1.87 | 0.00 |
| Tl1 | 1 | 0.524 0.646 0.645 | 15 | 14.220 | +0.780 | 32.39 | 1.98 | 0.00 |
| Tl2 | 1 | 0.014 0.055 0.967 | 15 | 14.248 | +0.752 | 30.01 | 1.93 | 0.00 |
| Tl3 | 1 | 0.488 0.073 0.262 | 15 | 13.641 | +1.359 | 17.78 | 1.62 | 0.00 |
| Tl4 | 1 | 0.033 0.409 0.765 | 15 | 13.624 | +1.376 | 18.01 | 1.63 | 0.00 |
| Co1 | 1 | 0.010 0.614 0.179 | 17 | 15.799 | +1.201 | 12.47 | 1.44 | +2.58 |
| Co2 | 1 | 0.498 0.981 0.520 | 17 | 15.740 | +1.260 | 10.18 | 1.34 | +2.63 |
| Co3 | 1 | 0.530 0.915 0.757 | 17 | 15.735 | +1.265 | 10.41 | 1.35 | +2.63 |
| Co4 | 1 | 0.923 0.483 0.492 | 17 | 15.777 | +1.223 | 11.76 | 1.41 | +2.59 |
| Cl1 | 1 | 0.175 0.609 0.317 | 7 | 7.710 | -0.710 | 33.51 | 2.00 | +0.06 |
| Cl2 | 1 | 0.972 0.343 0.427 | 7 | 7.726 | -0.726 | 33.18 | 1.99 | +0.04 |
| Cl3 | 1 | 0.259 0.098 0.411 | 7 | 7.656 | -0.656 | 29.45 | 1.92 | +0.03 |
| Cl4 | 1 | 0.274 0.875 0.644 | 7 | 7.719 | -0.719 | 31.71 | 1.96 | +0.06 |
| Cl5 | 1 | 0.511 0.102 0.626 | 7 | 7.722 | -0.722 | 30.35 | 1.94 | +0.06 |
| Cl6 | 1 | 0.138 0.228 0.744 | 7 | 7.594 | -0.594 | 31.95 | 1.97 | 0.00 |
| Cl7 | 1 | 0.791 0.972 0.828 | 7 | 7.740 | -0.740 | 30.99 | 1.95 | +0.03 |
| Cl8 | 1 | 0.531 0.730 0.856 | 7 | 7.737 | -0.737 | 32.27 | 1.97 | +0.04 |
| Cl9 | 1 | 0.324 0.961 0.876 | 7 | 7.734 | -0.734 | 30.59 | 1.94 | +0.03 |
| Cl10 | 1 | 0.734 0.530 0.198 | 7 | 7.733 | -0.733 | 33.96 | 2.01 | +0.04 |
| Cl11 | 1 | 0.973 0.797 0.098 | 7 | 7.729 | -0.729 | 33.24 | 1.99 | +0.04 |
| Cl12 | 1 | 0.182 0.543 0.072 | 7 | 7.739 | -0.739 | 37.35 | 2.07 | +0.05 |
| Cl13 | 1 | 0.732 0.094 0.396 | 7 | 7.653 | -0.653 | 29.31 | 1.91 | +0.03 |
| Cl14 | 1 | 0.482 0.870 0.402 | 7 | 7.644 | -0.644 | 31.55 | 1.96 | +0.03 |
| Cl15 | 1 | 0.718 0.616 0.429 | 7 | 7.697 | -0.697 | 34.15 | 2.01 | +0.05 |
| Cl16 | 1 | 0.745 0.392 0.645 | 7 | 7.660 | -0.660 | 31.69 | 1.96 | +0.04 |
| Cl17 | 1 | 0.173 0.518 0.573 | 7 | 7.622 | -0.622 | 32.82 | 1.99 | +0.04 |
| Cl18 | 1 | 0.738 0.871 0.619 | 7 | 7.705 | -0.705 | 29.16 | 1.91 | +0.06 |
| Cl19 | 1 | 0.347 0.434 0.834 | 7 | 7.637 | -0.637 | 36.80 | 2.06 | 0.00 |
| Cl20 | 1 | 0.861 0.303 0.940 | 7 | 7.662 | -0.662 | 34.63 | 2.02 | 0.00 |
| Cl21 | 1 | 0.884 0.585 0.772 | 7 | 7.577 | -0.577 | 33.52 | 2.00 | 0.00 |
| Cl22 | 1 | 0.224 0.027 0.168 | 7 | 7.614 | -0.614 | 34.80 | 2.03 | 0.00 |
| Cl23 | 1 | 0.485 0.280 0.182 | 7 | 7.630 | -0.630 | 35.67 | 2.04 | 0.00 |
| Cl24 | 1 | 0.732 0.020 0.152 | 7 | 7.594 | -0.594 | 34.18 | 2.01 | 0.00 |

For an error bar the charges were found again in r²SCAN+U with lighter settings: 500 eV, a 2×1×1 mesh, a grid of 100×180×192 points and no rVV10.

```
* Integrated atomic properties
# Integrable properties 1 to 4
# Id   cp   ncp   Name  Z   mult     Volume            Pop             Lap          electrons
  1    1    1      Cl   17  --   2.26044718E+02  1.71060944E+01 -1.64086334E+00  7.71085648E+00
  2    2    2      Cl   17  --   2.24052632E+02  1.85484016E+01  2.06124724E+00  7.72732279E+00
  3    3    3      Cl   17  --   1.98558524E+02  1.80799400E+01  7.65433393E-01  7.65699234E+00
  4    4    4      Cl   17  --   2.13687259E+02  1.70659211E+01 -9.54085730E-02  7.71989104E+00
  5    5    5      Cl   17  --   2.05042844E+02  1.75261484E+01 -1.08429953E+00  7.72573655E+00
  6    6    6      Cl   17  --   2.15826685E+02  1.83175281E+01 -3.16921504E-01  7.59510839E+00
  7    7    7      Cl   17  --   2.08867335E+02  1.96056732E+01  9.58573833E-01  7.74184239E+00
  8    8    8      Cl   17  --   2.17894701E+02  1.73996198E+01 -1.18345397E+00  7.73928650E+00
  9    9    9      Cl   17  --   2.06315596E+02  1.76238910E+01 -6.90760676E-01  7.73571420E+00
  10   10   10     Cl   17  --   2.29079205E+02  1.73321382E+01  1.00793175E-01  7.73429748E+00
  11   11   11     Cl   17  --   2.24512521E+02  1.73635176E+01  7.32474007E-01  7.73130379E+00
  12   12   12     Cl   17  --   2.52101197E+02  1.78484031E+01 -7.13200437E-01  7.73987833E+00
  13   13   13     Cl   17  --   1.97698885E+02  1.90728126E+01  4.09083615E-01  7.65339711E+00
  14   14   14     Cl   17  --   2.13088810E+02  1.73834549E+01  1.33664014E+00  7.64713027E+00
  15   15   15     Cl   17  --   2.30570735E+02  1.74974534E+01 -4.01139341E-01  7.69744865E+00
  16   16   16     Cl   17  --   2.13725646E+02  1.70588911E+01 -3.71381765E-02  7.66070951E+00
  17   17   17     Cl   17  --   2.21262367E+02  1.73709193E+01 -3.59583776E-02  7.62220702E+00
  18   18   18     Cl   17  --   1.96766644E+02  1.78713261E+01 -9.55151877E-01  7.70658859E+00
  19   19   19     Cl   17  --   2.48047559E+02  1.81483081E+01  2.98908408E-01  7.63687670E+00
  20   20   20     Cl   17  --   2.33812618E+02  1.72765598E+01  7.68273063E-01  7.66337352E+00
  21   21   21     Cl   17  --   2.26321816E+02  1.70856784E+01 -2.94196207E-01  7.57786620E+00
  22   22   22     Cl   17  --   2.34577585E+02  1.76220165E+01  1.20131541E+00  7.61460995E+00
  23   23   23     Cl   17  --   2.40754631E+02  1.70853336E+01  5.81274114E-01  7.63119016E+00
  24   24   24     Cl   17  --   2.30339609E+02  1.76187055E+01  7.53524949E-02  7.59445465E+00
  25   25   25     Co   27  --   8.40676693E+01  2.49104730E+01  1.31576029E-01  1.57990854E+01
  26   26   26     Co   27  --   6.84743583E+01  2.49403751E+01  6.73937415E-01  1.57346354E+01
  27   27   27     Co   27  --   7.01005323E+01  2.61192430E+01  2.33145781E-02  1.57304245E+01
  28   28   28     Co   27  --   7.92414535E+01  2.46987649E+01 -2.45793494E-01  1.57765203E+01
  29   29   29     Rb   37  --   1.82427003E+02  4.31223390E+01 -2.27092455E+00  8.12908011E+00
  30   30   30     Rb   37  --   2.01380088E+02  3.46111423E+01  5.51278058E-01  8.12557433E+00
  31   31   31     Rb   37  --   1.90570400E+02  3.73114894E+01  9.59749184E-03  8.12862649E+00
  32   32   32     Rb   37  --   1.84640757E+02  3.45120319E+01  9.48065262E-02  8.13712316E+00
  33   33   33     Cs   55  --   2.71097923E+02  5.16383130E+01 -1.51485039E+00  8.10912049E+00
  34   34   34     Cs   55  --   2.61664052E+02  5.20978120E+01 -2.28135869E+00  8.11828421E+00
  35   35   35     Cs   55  --   2.74174648E+02  5.33865367E+01  1.96755904E+00  8.10849082E+00
  36   36   36     Cs   55  --   2.78005639E+02  5.15429345E+01 -2.81204219E+00  8.11141248E+00
  37   37   37     Tl   81  --   2.19003404E+02  7.60196192E+01  2.13395627E+00  1.42184817E+01
  38   38   38     Tl   81  --   2.02475771E+02  7.46942309E+01  4.19216615E-02  1.42432524E+01
  39   39   39     Tl   81  --   1.20075379E+02  7.79318444E+01  4.59655046E-02  1.36412737E+01
  40   40   40     Tl   81  --   1.21490581E+02  7.61151133E+01  1.61017985E+00  1.36245317E+01
------------------------------------------------------------------------------------------------
  Sum                            8.11783978E+03  1.18856100E+03  1.01918474E-13  3.68000000E+02
```

critic2 took 15.0 s, reading the grids included, with 16 threads (Intel(R) Xeon(R) Processor).

Then they were found with those settings in the hybrid HSE06, with no U.

```
       N       E                     dE             d eps       ncg     rms          rms(c)
DAV:   1    -0.192694797268E+03   -0.19269E+03   -0.53847E+00  2400   0.152E+01    0.239E+01
DAV:   2    -0.192742471643E+03   -0.47674E-01   -0.40058E-01  3210   0.586E+00    0.227E+01
DAV:   3    -0.192744749471E+03   -0.22778E-02   -0.53089E-02  3000   0.289E+00    0.179E+01
DAV:   4    -0.192744929678E+03   -0.18021E-03   -0.13198E-02  2250   0.583E-01    0.140E+01
DAV:   5    -0.192744626688E+03    0.30299E-03   -0.50205E-03  1620   0.703E-01    0.108E+01
DAV:   6    -0.192744418901E+03    0.20779E-03   -0.30129E-03  1680   0.493E-01    0.830E+00
DAV:   7    -0.192744246008E+03    0.17289E-03   -0.11186E-03  1500   0.396E-01    0.634E+00
DAV:   8    -0.192744169120E+03    0.76887E-04   -0.10593E-03  1290   0.326E-01    0.480E+00
DAV:   9    -0.192744177816E+03   -0.86956E-05   -0.88440E-04  1260   0.341E-01    0.363E+00
DAV:  10    -0.192744210775E+03   -0.32959E-04   -0.58219E-04  1200   0.303E-01    0.274E+00
DAV:  11    -0.192744259389E+03   -0.48614E-04   -0.49161E-04  1200   0.297E-01    0.207E+00
DAV:  12    -0.192744334858E+03   -0.75469E-04   -0.62625E-04  1260   0.262E-01    0.157E+00
DAV:  13    -0.192744393239E+03   -0.58381E-04   -0.35609E-04  1200   0.250E-01    0.119E+00
DAV:  14    -0.192744443255E+03   -0.50016E-04   -0.29393E-04  1200   0.229E-01
   1 F= -.19274444E+03 E0= -.19274444E+03  d E =-.235066E-20  mag=    12.0000
```

```
* Integrated atomic properties
# Integrable properties 1 to 4
# Id   cp   ncp   Name  Z   mult     Volume            Pop             Lap          electrons
  1    1    1      Cl   17  --   2.25962381E+02  1.71071770E+01 -1.64939800E+00  7.71148635E+00
  2    2    2      Cl   17  --   2.24011905E+02  1.85490523E+01  2.06791532E+00  7.72772496E+00
  3    3    3      Cl   17  --   1.98567550E+02  1.80838863E+01  7.61464785E-01  7.66071044E+00
  4    4    4      Cl   17  --   2.13598643E+02  1.70672265E+01 -9.11314254E-02  7.72085136E+00
  5    5    5      Cl   17  --   2.04827433E+02  1.75249178E+01 -1.06850152E+00  7.72412861E+00
  6    6    6      Cl   17  --   2.15843858E+02  1.83232569E+01 -4.31518671E-01  7.60101957E+00
  7    7    7      Cl   17  --   2.08717607E+02  1.96077797E+01  9.02932354E-01  7.74368807E+00
  8    8    8      Cl   17  --   2.17814839E+02  1.74027479E+01 -1.15763385E+00  7.74212533E+00
  9    9    9      Cl   17  --   2.06239582E+02  1.76263824E+01 -7.18912290E-01  7.73803890E+00
  10   10   10     Cl   17  --   2.28871798E+02  1.73315345E+01  1.01268302E-01  7.73341136E+00
  11   11   11     Cl   17  --   2.24466560E+02  1.73652080E+01  8.12562707E-01  7.73268696E+00
  12   12   12     Cl   17  --   2.52009987E+02  1.78482814E+01 -7.59538478E-01  7.73954698E+00
  13   13   13     Cl   17  --   1.97765983E+02  1.90769176E+01  4.22090281E-01  7.65728826E+00
  14   14   14     Cl   17  --   2.13198044E+02  1.73880247E+01  1.49328778E+00  7.65161440E+00
  15   15   15     Cl   17  --   2.30712911E+02  1.75014059E+01 -4.01371813E-01  7.70119342E+00
  16   16   16     Cl   17  --   2.13819515E+02  1.70632239E+01 -4.33934108E-02  7.66499909E+00
  17   17   17     Cl   17  --   2.21447486E+02  1.73774125E+01 -3.83959077E-02  7.62873944E+00
  18   18   18     Cl   17  --   1.96687750E+02  1.78724854E+01 -9.06328896E-01  7.70743190E+00
  19   19   19     Cl   17  --   2.48245687E+02  1.81549407E+01  3.01290600E-01  7.64408675E+00
  20   20   20     Cl   17  --   2.33907585E+02  1.72838158E+01  8.43664870E-01  7.67111084E+00
  21   21   21     Cl   17  --   2.26359507E+02  1.70916559E+01 -2.89552235E-01  7.58412951E+00
  22   22   22     Cl   17  --   2.34828028E+02  1.76289927E+01  1.20560557E+00  7.62204361E+00
  23   23   23     Cl   17  --   2.40904416E+02  1.70896164E+01  5.43505248E-01  7.63586709E+00
  24   24   24     Cl   17  --   2.30479462E+02  1.76255955E+01 -1.73203135E-01  7.60171250E+00
  25   25   25     Co   27  --   8.45043859E+01  2.49172234E+01  1.25863484E-01  1.58055777E+01
  26   26   26     Co   27  --   6.89647512E+01  2.49486518E+01  5.82816810E-01  1.57430166E+01
  27   27   27     Co   27  --   7.05908975E+01  2.61265835E+01  2.12245082E-02  1.57378949E+01
  28   28   28     Co   27  --   7.96481687E+01  2.47052371E+01 -2.47849526E-01  1.57827353E+01
  29   29   29     Rb   37  --   1.82705604E+02  4.31222498E+01 -2.19331382E+00  8.12861689E+00
  30   30   30     Rb   37  --   2.02060310E+02  3.46112879E+01  7.76611415E-01  8.12595421E+00
  31   31   31     Rb   37  --   1.90943957E+02  3.73114056E+01 -5.63365434E-02  8.12819719E+00
  32   32   32     Rb   37  --   1.84916183E+02  3.45120945E+01  7.28261394E-02  8.13708868E+00
  33   33   33     Cs   55  --   2.70950176E+02  5.16357992E+01 -1.49013027E+00  8.10643161E+00
  34   34   34     Cs   55  --   2.61357644E+02  5.20950451E+01 -2.24341396E+00  8.11573529E+00
  35   35   35     Cs   55  --   2.74067825E+02  5.33841300E+01  2.00841770E+00  8.10622797E+00
  36   36   36     Cs   55  --   2.77870893E+02  5.15404016E+01 -2.85515242E+00  8.10866306E+00
  37   37   37     Tl   81  --   2.18219254E+02  7.59971967E+01  2.05336908E+00  1.41969701E+01
  38   38   38     Tl   81  --   2.01727156E+02  7.46753251E+01  2.61417478E-02  1.42249911E+01
  39   39   39     Tl   81  --   1.19324352E+02  7.79020608E+01  1.14801493E-01  1.36116752E+01
  40   40   40     Tl   81  --   1.20699703E+02  7.60848301E+01  1.57741598E+00  1.35945882E+01
------------------------------------------------------------------------------------------------
  Sum                            8.11783978E+03  1.18856106E+03  1.82676096E-12  3.68000000E+02
```

The error bar is the root of the sum of the squares of the two changes in each element's mean. It covers the settings and the choice between these two functionals, and not the choice of how to divide space.

| Element | First run (e) | Lighter settings (e) | HSE06 (e) | ± |
| --- | --- | --- | --- | --- |
| Cs | +0.886 | +0.888 | +0.891 | 0.003 |
| Rb | +0.868 | +0.870 | +0.870 | 0.002 |
| Tl | +1.067 | +1.068 | +1.093 | 0.025 |
| Co | +1.237 | +1.240 | +1.233 | 0.008 |
| Cl | -0.676 | -0.678 | -0.681 | 0.004 |

Hirshfeld's rule divides space otherwise. It shares the density at each point among the atoms in proportion to their free, neutral densities, and usually gives smaller charges. Here it was applied to the smooth valence density of the first run.

```
* Integrated atomic properties
# Integrable properties 1 to 4
# Id   cp   ncp   Name  Z   mult     Volume            Pop             Lap          electrons
  1    1    1      Cl   17  --   1.68131688E+02  1.69040056E+01 -1.03832271E+00  7.18105488E+00
  2    2    2      Cl   17  --   1.66911829E+02  1.69225521E+01 -1.04014023E+00  7.20114637E+00
  3    3    3      Cl   17  --   1.55091992E+02  1.74672959E+01 -1.07068886E+00  7.14821755E+00
  4    4    4      Cl   17  --   1.59679613E+02  1.71718818E+01 -1.11530143E+00  7.16030430E+00
  5    5    5      Cl   17  --   1.55269232E+02  1.69828276E+01 -1.13154871E+00  7.15482061E+00
  6    6    6      Cl   17  --   1.65557731E+02  1.68444486E+01 -9.21719319E-01  7.16954488E+00
  7    7    7      Cl   17  --   1.56261852E+02  1.71160936E+01 -1.11154321E+00  7.20802666E+00
  8    8    8      Cl   17  --   1.61413119E+02  1.70415632E+01 -1.07480198E+00  7.21716886E+00
  9    9    9      Cl   17  --   1.55554893E+02  1.68525749E+01 -1.08751483E+00  7.21027947E+00
  10   10   10     Cl   17  --   1.68024524E+02  1.70243008E+01 -1.06461461E+00  7.19992437E+00
  11   11   11     Cl   17  --   1.64928639E+02  1.69350320E+01 -1.07260312E+00  7.19469245E+00
  12   12   12     Cl   17  --   1.76845655E+02  1.69704633E+01 -1.09163103E+00  7.19386792E+00
  13   13   13     Cl   17  --   1.54861147E+02  1.71119175E+01 -1.06425761E+00  7.14539611E+00
  14   14   14     Cl   17  --   1.64276978E+02  1.70284723E+01 -1.00936528E+00  7.15591538E+00
  15   15   15     Cl   17  --   1.73040307E+02  1.86655009E+01 -9.49893000E-01  7.20077106E+00
  16   16   16     Cl   17  --   1.61672666E+02  1.68870119E+01 -1.03084932E+00  7.15141410E+00
  17   17   17     Cl   17  --   1.66413377E+02  1.71610001E+01 -9.34622222E-01  7.12622272E+00
  18   18   18     Cl   17  --   1.52163288E+02  1.68490132E+01 -1.09652554E+00  7.14743079E+00
  19   19   19     Cl   17  --   1.79021704E+02  1.69650022E+01 -9.47843351E-01  7.20336728E+00
  20   20   20     Cl   17  --   1.72571017E+02  1.70129875E+01 -1.03052287E+00  7.20815948E+00
  21   21   21     Cl   17  --   1.71384451E+02  1.70038339E+01 -8.85301384E-01  7.16394590E+00
  22   22   22     Cl   17  --   1.72393954E+02  1.71446034E+01 -9.55391025E-01  7.17944213E+00
  23   23   23     Cl   17  --   1.76716079E+02  1.69629655E+01 -9.91067053E-01  7.18791872E+00
  24   24   24     Cl   17  --   1.72581050E+02  1.68641972E+01 -9.20131742E-01  7.16984373E+00
  25   25   25     Co   27  --   1.56994599E+02  2.60797689E+01  1.13757132E+00  1.67701288E+01
  26   26   26     Co   27  --   1.23034142E+02  2.71582396E+01  1.54096938E+00  1.67969159E+01
  27   27   27     Co   27  --   1.27613040E+02  2.60266908E+01  1.52933357E+00  1.67801654E+01
  28   28   28     Co   27  --   1.46886167E+02  2.64338645E+01  1.32482614E+00  1.67797309E+01
  29   29   29     Rb   37  --   2.71595360E+02  3.53337754E+01  1.77971769E+00  8.79548591E+00
  30   30   30     Rb   37  --   3.07048009E+02  3.59250009E+01  1.68374520E+00  8.75828718E+00
  31   31   31     Rb   37  --   2.88856893E+02  3.63715349E+01  1.71600650E+00  8.77790412E+00
  32   32   32     Rb   37  --   2.94401438E+02  3.68526542E+01  1.64951774E+00  8.77818954E+00
  33   33   33     Cs   55  --   3.71458542E+02  5.30772297E+01  1.83158792E+00  8.75026282E+00
  34   34   34     Cs   55  --   3.64081758E+02  5.31681768E+01  1.80417539E+00  8.75406457E+00
  35   35   35     Cs   55  --   3.80465029E+02  5.42394201E+01  1.88295093E+00  8.76517281E+00
  36   36   36     Cs   55  --   3.81123081E+02  5.31874330E+01  1.75472372E+00  8.73264494E+00
  37   37   37     Tl   81  --   2.80259675E+02  7.80663569E+01  1.09097622E+00  1.46607015E+01
  38   38   38     Tl   81  --   2.57880933E+02  8.58711662E+01  9.91028776E-01  1.46934132E+01
  39   39   39     Tl   81  --   1.94135024E+02  7.67917743E+01  1.41069452E+00  1.45686969E+01
  40   40   40     Tl   81  --   2.01239303E+02  7.74961103E+01  1.50837544E+00  1.45593600E+01
------------------------------------------------------------------------------------------------
  Sum                            8.11783978E+03  1.19196874E+03  5.20805621E-12  3.68000000E+02
```

critic2 took 61.8 s, reading the grids included, with 16 threads (Intel(R) Xeon(R) Processor).

| Element | Valence | Mean N | Hirshfeld charge (e) | Bader charge (e) |
| --- | --- | --- | --- | --- |
| Cs | 9 | 8.751 | +0.249 | +0.886 |
| Rb | 9 | 8.777 | +0.223 | +0.868 |
| Tl | 15 | 14.621 | +0.379 | +1.067 |
| Co | 17 | 16.782 | +0.218 | +1.237 |
| Cl | 7 | 7.178 | -0.178 | -0.676 |

The nominal charges are oxidation states that were assumed with the composition, and not calculated, so they need not be this structure's. Against them the mean Bader charges are Cs +0.89 for +1 (89%), Rb +0.87 for +1 (87%), Tl +1.07 for +1 (107%), Co +1.24 for +3 (41%) and Cl -0.68 for -1 (68%).

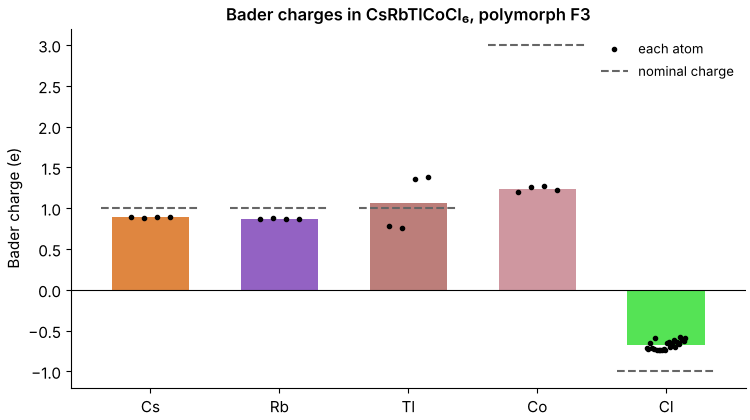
Ordering F3-6 (P1). The Bader charge of each atom (dots) and each element's mean (bars), with the assumed nominal charges (dashed).

Neighbours are pairs with no third atom in the sphere that they span, and within 1.2 times either atom's nearest distance, with each distance scaled by the two covalent radii. A contact with under a fifth of the density of the densest one between the same elements is left out, as is one whose line dips twice. Along each pair's straight line the density of all electrons was interpolated, and its least value found. That lies close to the bond critical point of an unbent bond. It is low where closed shells touch, and higher where electrons are shared. Its place divides the distance into two radii.

| Pair | Distance (Å) | In the cell | Least density (e/Å³) | First radius (Å) | Second radius (Å) |
| --- | --- | --- | --- | --- | --- |
| Co4–Cl15 | 2.234 | 1 | 0.535 | 1.01 | 1.23 |
| Co4–Cl2 | 2.248 | 1 | 0.513 | 1.01 | 1.24 |
| Co1–Cl1 | 2.250 | 1 | 0.509 | 1.01 | 1.24 |
| Co1–Cl10 | 2.257 | 1 | 0.497 | 1.02 | 1.24 |
| Co1–Cl12 | 2.268 | 1 | 0.485 | 1.02 | 1.25 |
| Co1–Cl11 | 2.271 | 1 | 0.479 | 1.02 | 1.25 |
| Co4–Cl17 | 2.285 | 1 | 0.467 | 1.01 | 1.28 |
| Co3–Cl8 | 2.333 | 1 | 0.426 | 1.03 | 1.31 |
| Co3–Cl9 | 2.369 | 1 | 0.391 | 1.04 | 1.33 |
| Co4–Cl16 | 2.379 | 1 | 0.375 | 1.05 | 1.33 |
| Co3–Cl7 | 2.386 | 1 | 0.376 | 1.05 | 1.34 |
| Co2–Cl4 | 2.389 | 1 | 0.377 | 1.05 | 1.34 |
| Co2–Cl18 | 2.401 | 1 | 0.368 | 1.06 | 1.34 |
| Co2–Cl5 | 2.429 | 1 | 0.344 | 1.07 | 1.36 |
| Co2–Cl14 | 2.461 | 1 | 0.321 | 1.08 | 1.38 |
| Co2–Cl13 | 2.480 | 1 | 0.309 | 1.09 | 1.39 |
| Co2–Cl3 | 2.502 | 1 | 0.295 | 1.10 | 1.40 |
| Co3–Cl5 | 2.506 | 1 | 0.293 | 1.10 | 1.40 |
| Co3–Cl18 | 2.548 | 1 | 0.265 | 1.12 | 1.43 |
| Co3–Cl4 | 2.616 | 1 | 0.234 | 1.15 | 1.46 |
| Tl3–Cl24 | 2.501 | 1 | 0.476 | 1.25 | 1.25 |
| Tl4–Cl21 | 2.508 | 1 | 0.474 | 1.25 | 1.25 |
| Tl4–Cl6 | 2.522 | 1 | 0.461 | 1.26 | 1.26 |
| Tl3–Cl22 | 2.525 | 1 | 0.453 | 1.26 | 1.26 |
| Tl3–Cl23 | 2.541 | 1 | 0.439 | 1.27 | 1.27 |
| Tl4–Cl19 | 2.562 | 1 | 0.418 | 1.28 | 1.28 |
| Tl4–Cl20 | 2.622 | 1 | 0.372 | 1.31 | 1.31 |
| Tl3–Cl3 | 2.670 | 1 | 0.336 | 1.31 | 1.36 |
| Tl3–Cl13 | 2.673 | 1 | 0.335 | 1.31 | 1.36 |
| Tl3–Cl14 | 2.700 | 1 | 0.319 | 1.32 | 1.38 |
| Tl4–Cl17 | 2.715 | 1 | 0.310 | 1.33 | 1.38 |
| Tl4–Cl16 | 2.767 | 1 | 0.276 | 1.36 | 1.41 |
| Tl2–Cl9 | 2.950 | 1 | 0.183 | 1.48 | 1.48 |
| Tl2–Cl7 | 2.984 | 1 | 0.172 | 1.49 | 1.49 |
| Tl2–Cl24 | 3.101 | 1 | 0.135 | 1.58 | 1.52 |
| Tl2–Cl22 | 3.102 | 1 | 0.136 | 1.58 | 1.52 |
| Tl1–Cl21 | 3.154 | 1 | 0.124 | 1.58 | 1.58 |
| Tl1–Cl18 | 3.202 | 1 | 0.116 | 1.60 | 1.60 |
| Tl2–Cl11 | 3.239 | 1 | 0.102 | 1.62 | 1.62 |
| Tl2–Cl6 | 3.259 | 1 | 0.105 | 1.63 | 1.63 |
| Tl2–Cl20 | 3.264 | 1 | 0.106 | 1.63 | 1.63 |
| Co2–Co3 | 3.083 | 1 | 0.116 | 1.57 | 1.51 |
| Tl3–Co2 | 3.352 | 1 | 0.098 | 1.74 | 1.61 |
| Rb4–Cl8 | 3.090 | 1 | 0.111 | 1.51 | 1.58 |
| Rb4–Cl19 | 3.151 | 1 | 0.097 | 1.54 | 1.61 |
| Rb1–Cl6 | 3.192 | 1 | 0.091 | 1.56 | 1.63 |
| Rb4–Cl10 | 3.193 | 1 | 0.096 | 1.56 | 1.63 |
| Rb4–Cl23 | 3.208 | 1 | 0.086 | 1.57 | 1.64 |
| Rb3–Cl21 | 3.209 | 1 | 0.088 | 1.57 | 1.64 |
| Rb1–Cl3 | 3.226 | 1 | 0.083 | 1.58 | 1.65 |
| Rb2–Cl6 | 3.232 | 1 | 0.086 | 1.58 | 1.65 |
| Rb1–Cl7 | 3.236 | 1 | 0.087 | 1.59 | 1.65 |
| Rb4–Cl20 | 3.255 | 1 | 0.083 | 1.59 | 1.66 |
| Rb2–Cl9 | 3.267 | 1 | 0.082 | 1.60 | 1.67 |
| Rb3–Cl9 | 3.267 | 1 | 0.081 | 1.60 | 1.67 |
| Rb3–Cl7 | 3.281 | 1 | 0.079 | 1.61 | 1.67 |
| Rb2–Cl16 | 3.304 | 1 | 0.071 | 1.62 | 1.69 |
| Rb3–Cl4 | 3.309 | 1 | 0.070 | 1.62 | 1.69 |
| Rb2–Cl20 | 3.313 | 1 | 0.075 | 1.62 | 1.69 |
| Rb1–Cl18 | 3.317 | 1 | 0.072 | 1.63 | 1.69 |
| Rb3–Cl11 | 3.333 | 1 | 0.072 | 1.63 | 1.70 |
| Rb2–Cl7 | 3.337 | 1 | 0.072 | 1.64 | 1.70 |
| Rb1–Cl2 | 3.339 | 1 | 0.070 | 1.64 | 1.70 |
| Rb4–Cl12 | 3.350 | 1 | 0.065 | 1.64 | 1.71 |
| Rb3–Cl12 | 3.353 | 1 | 0.069 | 1.64 | 1.71 |
| Rb2–Cl5 | 3.380 | 1 | 0.060 | 1.66 | 1.72 |
| Rb2–Cl19 | 3.398 | 1 | 0.063 | 1.67 | 1.73 |
| Rb1–Cl13 | 3.414 | 1 | 0.055 | 1.67 | 1.74 |
| Rb1–Cl5 | 3.418 | 1 | 0.060 | 1.67 | 1.74 |
| Rb3–Cl8 | 3.421 | 1 | 0.060 | 1.68 | 1.74 |
| Rb1–Cl4 | 3.432 | 1 | 0.058 | 1.68 | 1.75 |
| Rb4–Cl21 | 3.439 | 1 | 0.057 | 1.69 | 1.75 |
| Rb1–Cl5 | 3.887 | 1 | 0.024 | 1.87 | 2.02 |
| Cs3–Cl15 | 3.433 | 1 | 0.081 | 1.75 | 1.68 |
| Cs2–Cl2 | 3.520 | 1 | 0.066 | 1.80 | 1.72 |
| Cs2–Cl13 | 3.526 | 1 | 0.065 | 1.80 | 1.73 |
| Cs2–Cl12 | 3.539 | 1 | 0.067 | 1.80 | 1.73 |
| Cs2–Cl20 | 3.548 | 1 | 0.064 | 1.81 | 1.74 |
| Cs4–Cl11 | 3.554 | 1 | 0.064 | 1.81 | 1.74 |
| Cs3–Cl22 | 3.556 | 1 | 0.064 | 1.81 | 1.74 |
| Cs2–Cl23 | 3.566 | 1 | 0.063 | 1.82 | 1.75 |
| Cs1–Cl10 | 3.578 | 1 | 0.059 | 1.82 | 1.75 |
| Cs1–Cl2 | 3.593 | 1 | 0.060 | 1.83 | 1.76 |
| Cs4–Cl10 | 3.603 | 1 | 0.059 | 1.84 | 1.77 |
| Cs4–Cl9 | 3.604 | 1 | 0.059 | 1.84 | 1.77 |
| Cs3–Cl14 | 3.611 | 1 | 0.058 | 1.84 | 1.77 |
| Cs1–Cl1 | 3.618 | 1 | 0.056 | 1.85 | 1.77 |
| Cs4–Cl1 | 3.646 | 1 | 0.054 | 1.86 | 1.79 |
| Cs3–Cl1 | 3.658 | 1 | 0.053 | 1.87 | 1.79 |
| Cs4–Cl24 | 3.672 | 1 | 0.051 | 1.87 | 1.80 |
| Cs3–Cl18 | 3.693 | 1 | 0.047 | 1.88 | 1.81 |
| Cs1–Cl15 | 3.696 | 1 | 0.050 | 1.88 | 1.81 |
| Cs1–Cl2 | 3.707 | 1 | 0.049 | 1.89 | 1.82 |
| Cs3–Cl14 | 3.709 | 1 | 0.047 | 1.89 | 1.82 |
| Cs2–Cl23 | 3.710 | 1 | 0.049 | 1.89 | 1.82 |
| Cs2–Cl22 | 3.711 | 1 | 0.048 | 1.89 | 1.82 |
| Cs3–Cl13 | 3.720 | 1 | 0.047 | 1.90 | 1.82 |
| Cs2–Cl10 | 3.727 | 1 | 0.047 | 1.90 | 1.83 |
| Cs2–Cl3 | 3.734 | 1 | 0.043 | 1.90 | 1.83 |
| Cs4–Cl11 | 3.737 | 1 | 0.047 | 1.91 | 1.83 |
| Cs1–Cl5 | 3.738 | 1 | 0.043 | 1.91 | 1.83 |
| Cs1–Cl23 | 3.740 | 1 | 0.044 | 1.91 | 1.83 |
| Cs1–Cl17 | 3.810 | 1 | 0.038 | 1.94 | 1.87 |
| Cs4–Cl22 | 3.827 | 1 | 0.038 | 1.95 | 1.88 |
| Cs1–Cl3 | 3.831 | 1 | 0.037 | 1.95 | 1.88 |
| Cs1–Cl16 | 3.849 | 1 | 0.035 | 1.96 | 1.89 |
| Cs4–Cl8 | 3.849 | 1 | 0.037 | 1.96 | 1.89 |
| Cs3–Cl24 | 3.857 | 1 | 0.035 | 1.97 | 1.89 |
| Cs3–Cl3 | 3.912 | 1 | 0.033 | 2.00 | 1.92 |
| Cs2–Cl24 | 4.032 | 1 | 0.026 | 2.06 | 1.98 |
| Cs4–Cl12 | 4.036 | 1 | 0.027 | 2.02 | 2.02 |
| Cs1–Cl13 | 4.107 | 1 | 0.022 | 2.09 | 2.01 |
| Cs3–Cl4 | 4.247 | 1 | 0.016 | 2.17 | 2.08 |
| Rb3–Co3 | 3.979 | 1 | 0.033 | 1.87 | 2.11 |
| Rb2–Co3 | 3.998 | 1 | 0.034 | 1.88 | 2.12 |
| Cs1–Co4 | 3.936 | 1 | 0.030 | 2.05 | 1.89 |
| Cs4–Co1 | 4.021 | 1 | 0.028 | 2.09 | 1.93 |
| Rb2–Tl2 | 4.048 | 1 | 0.022 | 1.94 | 2.10 |
| Rb2–Tl2 | 4.354 | 1 | 0.018 | 2.05 | 2.31 |
| Rb4–Tl1 | 4.574 | 1 | 0.016 | 2.15 | 2.42 |
| Cs2–Rb4 | 4.350 | 1 | 0.012 | 2.26 | 2.09 |

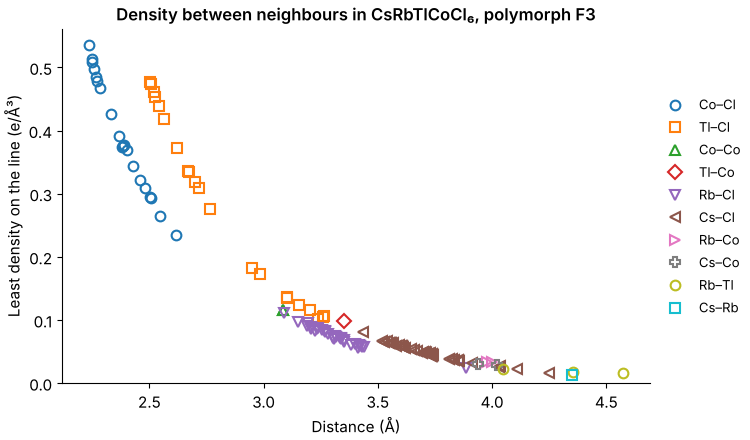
Ordering F3-6 (P1). The least electron density on the straight line between each pair of neighbours, against their distance.

This is the density in e/Å³ along the densest contact of each pair of elements, against the share of the way from the first atom to the second.

| Share | Co–Cl, 2.23 Å | Tl–Cl, 2.50 Å | Co–Co, 3.08 Å | Tl–Co, 3.35 Å | Rb–Cl, 3.09 Å | Cs–Cl, 3.43 Å | Rb–Co, 4.00 Å | Cs–Co, 3.94 Å | Rb–Tl, 4.05 Å | Cs–Rb, 4.35 Å |
| --- | --- | --- | --- | --- | --- | --- | --- | --- | --- | --- |
| 0.15 | 23.1 | 31.1 | 11.7 | 13.4 | 6.58 | 9.57 | 2.89 | 4.95 | 2.81 | 3.18 |
| 0.20 | 10.9 | 13.7 | 3.61 | 4.78 | 2.69 | 2.6 | 1.41 | 1.67 | 1.37 | 1.25 |
| 0.25 | 4.51 | 6.41 | 1.22 | 1.69 | 1.56 | 1.29 | 0.61 | 0.857 | 0.589 | 0.598 |
| 0.30 | 1.91 | 2.91 | 0.501 | 0.667 | 0.841 | 0.724 | 0.243 | 0.42 | 0.233 | 0.26 |
| 0.35 | 0.935 | 1.4 | 0.257 | 0.309 | 0.428 | 0.384 | 0.0984 | 0.194 | 0.0916 | 0.107 |
| 0.40 | 0.604 | 0.777 | 0.166 | 0.172 | 0.22 | 0.199 | 0.0476 | 0.0895 | 0.0396 | 0.0445 |
| 0.45 | 0.535 | 0.536 | 0.128 | 0.118 | 0.131 | 0.111 | 0.0341 | 0.0459 | 0.0238 | 0.0207 |
| 0.50 | 0.596 | 0.476 | 0.116 | 0.0994 | 0.111 | 0.0816 | 0.0354 | 0.0316 | 0.0234 | 0.013 |
| 0.55 | 0.746 | 0.53 | 0.124 | 0.102 | 0.142 | 0.0934 | 0.0448 | 0.0318 | 0.0344 | 0.0134 |
| 0.60 | 0.977 | 0.681 | 0.157 | 0.126 | 0.229 | 0.148 | 0.0615 | 0.0418 | 0.0633 | 0.0231 |
| 0.65 | 1.29 | 0.934 | 0.244 | 0.188 | 0.398 | 0.267 | 0.0926 | 0.0643 | 0.129 | 0.0557 |
| 0.70 | 1.66 | 1.29 | 0.484 | 0.349 | 0.696 | 0.5 | 0.159 | 0.112 | 0.288 | 0.152 |
| 0.75 | 2.02 | 1.7 | 1.2 | 0.837 | 1.16 | 0.915 | 0.346 | 0.247 | 0.709 | 0.419 |
| 0.80 | 2.83 | 2.19 | 3.57 | 2.51 | 1.73 | 1.53 | 1.04 | 0.786 | 2.06 | 1.08 |
| 0.85 | 9 | 5.26 | 11.5 | 8.76 | 2.53 | 2.19 | 4.17 | 3.47 | 7.07 | 2.39 |

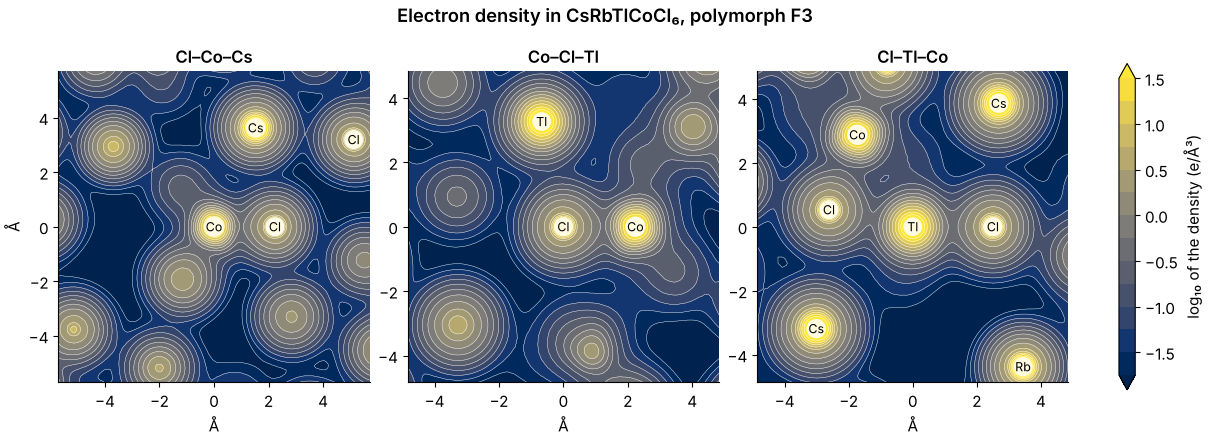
Ordering F3-6 (P1). The density of all electrons in planes through Cl–Co–Cs, Co–Cl–Tl and Cl–Tl–Co, with contours a quarter of a decade apart. Atoms within 0.35 Å of a plane are labelled.

The electron localisation function, ELF, is near 1 where electrons pair, 0.5 in a uniform gas, and near 0 between closed shells. It was found from the smooth valence orbitals, as the mean of the two spins', on a grid of 48×80×84 points, so it is only qualitative near a nucleus, and means nothing inside the cores. These are its values along the same lines.

| Share | Co–Cl | Tl–Cl | Co–Co | Tl–Co | Rb–Cl | Cs–Cl | Rb–Co | Cs–Co | Rb–Tl | Cs–Rb |
| --- | --- | --- | --- | --- | --- | --- | --- | --- | --- | --- |
| 0.25 | 0.40 | 0.15 | 0.42 | 0.26 | 0.89 | 0.91 | 0.84 | 0.90 | 0.85 | 0.89 |
| 0.30 | 0.23 | 0.21 | 0.27 | 0.30 | 0.86 | 0.89 | 0.62 | 0.85 | 0.69 | 0.80 |
| 0.35 | 0.13 | 0.30 | 0.16 | 0.21 | 0.71 | 0.80 | 0.20 | 0.70 | 0.32 | 0.59 |
| 0.40 | 0.11 | 0.31 | 0.11 | 0.12 | 0.33 | 0.52 | 0.02 | 0.31 | 0.04 | 0.19 |
| 0.45 | 0.23 | 0.26 | 0.09 | 0.08 | 0.08 | 0.14 | 0.01 | 0.05 | 0.01 | 0.02 |
| 0.50 | 0.49 | 0.30 | 0.08 | 0.06 | 0.05 | 0.04 | 0.02 | 0.02 | 0.01 | 0.01 |
| 0.55 | 0.72 | 0.50 | 0.08 | 0.06 | 0.18 | 0.10 | 0.03 | 0.02 | 0.06 | 0.01 |
| 0.60 | 0.83 | 0.70 | 0.10 | 0.09 | 0.53 | 0.41 | 0.05 | 0.04 | 0.21 | 0.02 |
| 0.65 | 0.86 | 0.80 | 0.15 | 0.14 | 0.76 | 0.74 | 0.08 | 0.06 | 0.34 | 0.19 |
| 0.70 | 0.85 | 0.82 | 0.27 | 0.25 | 0.84 | 0.85 | 0.14 | 0.07 | 0.40 | 0.58 |
| 0.75 | 0.79 | 0.80 | 0.42 | 0.41 | 0.86 | 0.89 | 0.26 | 0.10 | 0.42 | 0.81 |

| Pair | Mean ELF where the density is least |
| --- | --- |
| Co–Cl | 0.17 |
| Tl–Cl | 0.18 |
| Co–Co | 0.08 |
| Tl–Co | 0.06 |
| Rb–Cl | 0.03 |
| Cs–Cl | 0.03 |
| Rb–Co | 0.01 |
| Cs–Co | 0.02 |
| Rb–Tl | 0.01 |
| Cs–Rb | 0.00 |

Its maxima above 0.6 that lie over 0.45 Å from every nucleus mark bonding pairs, lone pairs, or the closed outer shell of an anion or a cation. One this close to a heavy atom can lie inside its core. In a void with almost no density the function is unreliable. Those over 0.5 Å beyond the nearest atom's covalent radius aren't listed. This is the highest beside each site.

| Nearest site | ELF | Fractional position | Distance (Å) | Next nearest | Its distance (Å) |
| --- | --- | --- | --- | --- | --- |
| Cs4 | 0.91 | 0.542 0.762 0.179 | 0.90 | Cl10 | 3.21 |
| Cs3 | 0.91 | 0.958 0.825 0.333 | 0.89 | Cl15 | 3.11 |
| Cs2 | 0.91 | 0.083 0.288 0.143 | 0.91 | Cl23 | 2.99 |
| Cs1 | 0.91 | 0.417 0.400 0.357 | 0.88 | Cl1 | 3.09 |
| Cl14 | 0.91 | 0.583 0.850 0.393 | 0.79 | Co2 | 2.81 |
| Cl17 | 0.90 | 0.271 0.500 0.560 | 0.78 | Co4 | 2.76 |
| Cl15 | 0.90 | 0.750 0.662 0.381 | 0.77 | Co4 | 2.66 |
| Cl24 | 0.90 | 0.792 0.975 0.190 | 0.79 | Tl3 | 2.81 |
| Cl16 | 0.90 | 0.688 0.438 0.655 | 0.75 | Co4 | 2.66 |
| Cl3 | 0.90 | 0.271 0.162 0.405 | 0.80 | Co2 | 2.91 |
| Cl21 | 0.90 | 0.812 0.562 0.821 | 0.82 | Rb4 | 2.63 |
| Cl6 | 0.90 | 0.229 0.212 0.774 | 0.79 | Rb2 | 2.46 |
| Cl13 | 0.90 | 0.708 0.150 0.405 | 0.78 | Co2 | 2.70 |
| Cl22 | 0.90 | 0.167 0.988 0.214 | 0.78 | Tl3 | 2.77 |
| Cl5 | 0.90 | 0.417 0.125 0.631 | 0.75 | Co2 | 2.77 |
| Cl1 | 0.90 | 0.250 0.562 0.333 | 0.79 | Co1 | 2.71 |
| Cl2 | 0.90 | 0.021 0.362 0.369 | 0.82 | Co4 | 2.68 |
| Cl23 | 0.90 | 0.438 0.300 0.226 | 0.79 | Tl3 | 2.82 |
| Cl18 | 0.90 | 0.833 0.900 0.607 | 0.78 | Rb1 | 2.70 |
| Cl19 | 0.90 | 0.333 0.475 0.869 | 0.82 | Rb4 | 2.68 |
| Rb1 | 0.90 | 0.917 0.125 0.631 | 0.76 | Cl6 | 2.87 |
| Rb3 | 0.90 | 0.125 0.712 0.857 | 0.78 | Cl21 | 2.91 |
| Rb2 | 0.90 | 0.500 0.188 0.786 | 0.76 | Cl5 | 2.71 |
| Cl4 | 0.90 | 0.271 0.812 0.643 | 0.80 | Co2 | 2.79 |
| Rb4 | 0.90 | 0.562 0.525 0.024 | 0.77 | Cl10 | 2.75 |
| Cl10 | 0.90 | 0.688 0.525 0.250 | 0.76 | Co1 | 2.63 |
| Cl20 | 0.89 | 0.833 0.350 0.964 | 0.79 | Rb4 | 2.54 |
| Cl7 | 0.89 | 0.875 0.988 0.786 | 0.80 | Rb1 | 2.53 |
| Cl11 | 0.89 | 0.958 0.825 0.143 | 0.81 | Co1 | 2.61 |
| Cl9 | 0.89 | 0.333 0.912 0.929 | 0.79 | Co3 | 2.69 |
| Cl12 | 0.89 | 0.292 0.550 0.071 | 0.80 | Rb4 | 2.68 |
| Cl8 | 0.89 | 0.521 0.725 0.917 | 0.80 | Co3 | 2.71 |

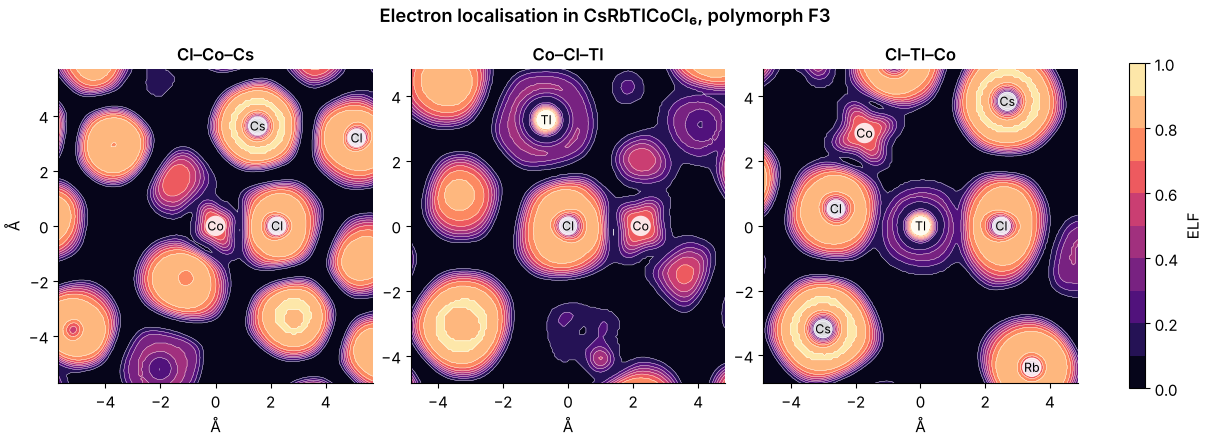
Ordering F3-6 (P1). The electron localisation function of the valence electrons in planes through Cl–Co–Cs, Co–Cl–Tl and Cl–Tl–Co. Atoms within 0.35 Å of a plane are labelled, and values inside their cores mean nothing. Any specks or ragged edges where the density is low are numerical noise.

VASP averages an electron's electrostatic energy in the smooth density over a small sphere round each nucleus. Between atoms of one element, a lower energy tends to bind the core electrons more tightly. It isn't a core level, which also feels exchange and correlation, and the true shape of the atom's own shells inside its sphere. So calculated core levels can split by more or less. These are VASP's values in eV, with the atoms in order of atomic number.

```
 average (electrostatic) potential at core
       1-151.2818       2-151.3545       3-151.9586       4-151.5720       5-151.5461
       6-151.8400       7-151.2568       8-151.0997       9-151.2167      10-151.2835
      11-151.3457      12-151.2778      13-151.9497      14-151.8379      15-151.2629
      16-151.8562      17-152.0736      18-151.6472      19-151.6282      20-151.7451
      21-151.9294      22-151.9111      23-151.7909      24-151.8909      25 -94.4279
      26 -94.9267      27 -94.6683      28 -94.7409      29 -58.5765      30 -58.8736
      31 -58.5490      32 -58.5946      33 -76.0099      34 -76.0745      35 -76.0087
      36 -76.0243      37 -56.6247      38 -56.5429      39 -57.7904      40 -57.7345
```

| Site | Energy at the core (eV) | Below the element's mean (eV) | Madelung potential of the Bader charges (V) | Of the nominal charges (V) |
| --- | --- | --- | --- | --- |
| Cs1 | -76.010 | -0.02 | -6.21 | -5.66 |
| Cs2 | -76.075 | +0.05 | -5.90 | -9.68 |
| Cs3 | -76.009 | -0.02 | -6.06 | -6.63 |
| Cs4 | -76.024 | -0.01 | -6.09 | -5.86 |
| Rb1 | -58.577 | -0.07 | -6.67 | -5.96 |
| Rb2 | -58.874 | +0.23 | -6.17 | -9.97 |
| Rb3 | -58.549 | -0.10 | -6.76 | -6.06 |
| Rb4 | -58.595 | -0.05 | -6.79 | -10.33 |
| Tl1 | -56.625 | -0.55 | -6.32 | -7.62 |
| Tl2 | -56.543 | -0.63 | -6.44 | -11.35 |
| Tl3 | -57.790 | +0.62 | -10.48 | -13.19 |
| Tl4 | -57.734 | +0.56 | -10.93 | -14.14 |
| Co1 | -94.428 | -0.26 | -11.36 | -19.81 |
| Co2 | -94.927 | +0.24 | -10.61 | -19.14 |
| Co3 | -94.668 | -0.02 | -11.71 | -18.69 |
| Co4 | -94.741 | +0.05 | -11.10 | -20.93 |
| Cl1 | -151.282 | -0.32 | +5.90 | +14.41 |
| Cl2 | -151.355 | -0.25 | +6.24 | +12.52 |
| Cl3 | -151.959 | +0.35 | +6.42 | +9.58 |
| Cl4 | -151.572 | -0.03 | +6.61 | +15.34 |
| Cl5 | -151.546 | -0.06 | +6.75 | +14.85 |
| Cl6 | -151.840 | +0.23 | +5.27 | +5.13 |
| Cl7 | -151.257 | -0.35 | +6.17 | +11.69 |
| Cl8 | -151.100 | -0.51 | +5.89 | +11.69 |
| Cl9 | -151.217 | -0.39 | +6.02 | +11.17 |
| Cl10 | -151.284 | -0.32 | +6.17 | +12.79 |
| Cl11 | -151.346 | -0.26 | +5.99 | +11.80 |
| Cl12 | -151.278 | -0.33 | +6.16 | +11.15 |
| Cl13 | -151.950 | +0.34 | +6.41 | +9.50 |
| Cl14 | -151.838 | +0.23 | +6.03 | +9.91 |
| Cl15 | -151.263 | -0.34 | +5.59 | +12.72 |
| Cl16 | -151.856 | +0.25 | +6.30 | +9.19 |
| Cl17 | -152.074 | +0.47 | +5.91 | +10.39 |
| Cl18 | -151.647 | +0.04 | +6.53 | +15.37 |
| Cl19 | -151.628 | +0.02 | +5.27 | +2.87 |
| Cl20 | -151.745 | +0.14 | +5.99 | +2.60 |
| Cl21 | -151.929 | +0.32 | +4.92 | +5.27 |
| Cl22 | -151.911 | +0.30 | +5.41 | +3.51 |
| Cl23 | -151.791 | +0.18 | +5.45 | +3.74 |
| Cl24 | -151.891 | +0.28 | +5.06 | +3.26 |

The Madelung potentials are Ewald sums over point charges at the other nuclei. A higher one binds electrons more tightly, but it leaves out the atom's own charge and the shapes of its neighbours, so it need not follow small shifts. Their energy, E = ½ Σ qV, is -2.95 eV per atom with the Bader charges and -7.16 with the nominal ones.

### Means over the orderings

The weights are scaled to add to one: 0.727 and 0.273. The spread is the weighted standard deviation.

| Element | Bader charge (e) | Spread between orderings (e) | Volume (Å³) |
| --- | --- | --- | --- |
| Cs | +0.886 | 0.000 | 40.10 |
| Rb | +0.871 | 0.002 | 28.27 |
| Tl | +1.062 | 0.003 | 24.26 |
| Co | +1.238 | 0.000 | 11.18 |
| Cl | -0.676 | 0.000 | 32.71 |

| Pair | Distance (Å) | Least density (e/Å³) | Orderings that have it |
| --- | --- | --- | --- |
| Co–Cl | 2.381 | 0.392 | F3-1 (P1) and F3-6 (P1) |
| Tl–Cl | 2.871 | 0.261 | F3-1 (P1) and F3-6 (P1) |
| Co–Co | 3.065 | 0.115 | F3-1 (P1) and F3-6 (P1) |
| Tl–Co | 3.349 | 0.098 | F3-1 (P1) and F3-6 (P1) |
| Rb–Cl | 3.365 | 0.068 | F3-1 (P1) and F3-6 (P1) |
| Cs–Cl | 3.714 | 0.049 | F3-1 (P1) and F3-6 (P1) |
| Rb–Co | 4.003 | 0.033 | F3-1 (P1) and F3-6 (P1) |
| Cs–Co | 3.982 | 0.029 | F3-1 (P1) and F3-6 (P1) |
| Rb–Tl | 4.313 | 0.018 | F3-1 (P1) and F3-6 (P1) |
| Cs–Tl | 4.360 | 0.018 | F3-1 (P1) |
| Cs–Rb | 4.350 | 0.012 | F3-6 (P1) |

## Thermal expansion and heat capacity of polymorph F3

The phonons here are calculated in the learned interatomic potential that was used for the structure search.

A harmonic crystal doesn't expand. A real one does because its frequencies change with strain, so that straining it can lower the phonons' free energy at the cost of some elastic energy. Two routes are taken. The first expands to first order about the static structure, which gives every direction. The second finds the least of the free energy over several volumes, which also gives the bulk modulus against temperature, but it keeps the static shape of the cell at each volume. Neither includes the change of frequency that the phonons' own amplitudes bring.

Polymorph F3 is an ensemble of orderings. The values are for ordering F3-1 (P1, 40 atoms) and ordering F3-6 (P1, 40 atoms), which stand for 71% and 27% of its weight at 300 K, each for itself and for any uncalculated orderings that are assigned to it. Its values are their averages with those weights, scaled to add up to one, at every temperature, and a spread is their weighted standard deviation. Each is a periodic ordering, so disorder within a crystal isn't included.

### Ordering F3-1

The ordering (P1, 40 atoms) was taken from DFT and relaxed again in the learned potential, since phonons need a structure at rest in the forces that are used. Its volume went from 29.981 to 29.793 Å³ per atom, a change of −0.6%, and the furthest that an atom moved within the cell was 0.125 Å. The conventional cell is then a = 7.242, b = 12.752 and c = 13.601 Å, with α = 71.8°, β = 87.4° and γ = 89.4°.

The force constants come from moving each of the 40 atoms of the primitive cell by ±0.02 Å along three axes, in a supercell of 1600 atoms whose shortest repeat is 38.4 Å. On a mesh of 10×6×6 wave vectors, which avoids Γ, the frequencies reach 10.05 THz and average 3.72 THz. The lowest is 0.09 THz, so none is imaginary.

The mesh's modes are spread as follows, per atom of the crystal. Each mode is divided among the elements by their shares of its kinetic energy.

| Frequency (THz) | All | Cl | Co | Rb | Cs | Tl |
| --- | --- | --- | --- | --- | --- | --- |
| 0.00 to 0.33 | 0.0057 | 0.0017 | 0.0004 | 0.0007 | 0.0011 | 0.0017 |
| 0.33 to 0.67 | 0.0678 | 0.0199 | 0.0037 | 0.0077 | 0.0190 | 0.0175 |
| 0.67 to 1.00 | 0.1660 | 0.0416 | 0.0076 | 0.0152 | 0.0562 | 0.0454 |
| 1.00 to 1.34 | 0.2431 | 0.0553 | 0.0096 | 0.0300 | 0.0856 | 0.0625 |
| 1.34 to 1.67 | 0.2512 | 0.0625 | 0.0108 | 0.0516 | 0.0755 | 0.0508 |
| 1.67 to 2.01 | 0.1906 | 0.0707 | 0.0152 | 0.0442 | 0.0307 | 0.0297 |
| 2.01 to 2.34 | 0.1743 | 0.0846 | 0.0189 | 0.0407 | 0.0146 | 0.0156 |
| 2.34 to 2.68 | 0.2233 | 0.1324 | 0.0192 | 0.0452 | 0.0072 | 0.0193 |
| 2.68 to 3.01 | 0.1936 | 0.1329 | 0.0142 | 0.0277 | 0.0043 | 0.0145 |
| 3.01 to 3.35 | 0.1211 | 0.0909 | 0.0127 | 0.0100 | 0.0016 | 0.0059 |
| 3.35 to 3.68 | 0.1504 | 0.1182 | 0.0149 | 0.0093 | 0.0018 | 0.0062 |
| 3.68 to 4.02 | 0.1217 | 0.0980 | 0.0142 | 0.0059 | 0.0009 | 0.0026 |
| 4.02 to 4.35 | 0.1139 | 0.0965 | 0.0095 | 0.0037 | 0.0004 | 0.0037 |
| 4.35 to 4.69 | 0.1283 | 0.1097 | 0.0124 | 0.0032 | 0.0003 | 0.0027 |
| 4.69 to 5.02 | 0.0990 | 0.0810 | 0.0141 | 0.0026 | 0.0001 | 0.0012 |
| 5.02 to 5.36 | 0.0500 | 0.0448 | 0.0045 | 0.0004 | 0.0001 | 0.0002 |
| 5.36 to 5.69 | 0.0750 | 0.0678 | 0.0061 | 0.0007 | 0.0001 | 0.0004 |
| 5.69 to 6.03 | 0.0615 | 0.0515 | 0.0088 | 0.0003 | 0.0001 | 0.0009 |
| 6.03 to 6.36 | 0.0135 | 0.0112 | 0.0021 | 0.0001 | 0.0000 | 0.0002 |
| 6.36 to 6.70 | 0.0501 | 0.0410 | 0.0064 | 0.0001 | 0.0000 | 0.0026 |
| 6.70 to 7.03 | 0.0662 | 0.0519 | 0.0119 | 0.0001 | 0.0000 | 0.0023 |
| 7.03 to 7.37 | 0.0440 | 0.0302 | 0.0127 | 0.0001 | 0.0000 | 0.0010 |
| 7.37 to 7.70 | 0.0396 | 0.0316 | 0.0065 | 0.0001 | 0.0000 | 0.0014 |
| 7.70 to 8.04 | 0.0747 | 0.0656 | 0.0059 | 0.0001 | 0.0000 | 0.0031 |
| 8.04 to 8.37 | 0.0460 | 0.0382 | 0.0054 | 0.0001 | 0.0000 | 0.0023 |
| 8.37 to 8.71 | 0.0543 | 0.0523 | 0.0011 | 0.0001 | 0.0000 | 0.0009 |
| 8.71 to 9.04 | 0.0618 | 0.0498 | 0.0072 | 0.0000 | 0.0000 | 0.0047 |
| 9.04 to 9.38 | 0.0632 | 0.0409 | 0.0214 | 0.0000 | 0.0000 | 0.0009 |
| 9.71 to 10.05 | 0.0500 | 0.0275 | 0.0224 | 0.0000 | 0.0000 | 0.0001 |

#### Heat capacity and entropy

With x = hν/kT, a mode adds k·x²eˣ/(eˣ − 1)² to the heat capacity, k[x/(eˣ − 1) − ln(1 − e⁻ˣ)] to the entropy, and hν/2 + kT ln(1 − e⁻ˣ) to the free energy. These are averaged over the mesh, and given per atom. The mean square frequency is 20.08 THz², which corresponds to a Debye temperature of (h/k)·√(5⟨ν²⟩/3) = 278 K.

| T (K) | Free energy (meV) | Energy (meV) | Entropy (k) | Cv (k) | Cv (J/(g K)) |
| --- | --- | --- | --- | --- | --- |
| 0 | 23.10 | 23.10 | 0.0000 | 0.0000 | 0.0000 |
| 30 | 22.63 | 24.02 | 0.5389 | 0.8935 | 0.1070 |
| 40 | 22.04 | 24.93 | 0.8411 | 1.2131 | 0.1453 |
| 50 | 21.18 | 26.10 | 1.1411 | 1.4767 | 0.1768 |
| 75 | 17.96 | 29.83 | 1.8373 | 1.9531 | 0.2339 |
| 100 | 13.33 | 34.39 | 2.4440 | 2.2574 | 0.2703 |
| 125 | 7.48 | 39.48 | 2.9707 | 2.4564 | 0.2941 |
| 150 | 0.58 | 44.93 | 3.4311 | 2.5897 | 0.3101 |
| 200 | −15.93 | 56.46 | 4.2002 | 2.7471 | 0.3289 |
| 250 | −35.41 | 68.50 | 4.8231 | 2.8305 | 0.3389 |
| 300 | −57.34 | 80.81 | 5.3438 | 2.8791 | 0.3447 |
| 350 | −81.35 | 93.28 | 5.7901 | 2.9097 | 0.3484 |
| 400 | −107.16 | 105.86 | 6.1800 | 2.9301 | 0.3508 |
| 450 | −134.54 | 118.52 | 6.5260 | 2.9443 | 0.3526 |
| 500 | −163.34 | 131.23 | 6.8368 | 2.9547 | 0.3538 |
| 600 | −224.65 | 156.76 | 7.3768 | 2.9683 | 0.3554 |
| 700 | −290.25 | 182.37 | 7.8350 | 2.9765 | 0.3564 |
| 800 | −359.51 | 208.05 | 8.2329 | 2.9820 | 0.3571 |
| 900 | −432.00 | 233.76 | 8.5843 | 2.9857 | 0.3575 |
| 1000 | −507.36 | 259.50 | 8.8990 | 2.9884 | 0.3578 |

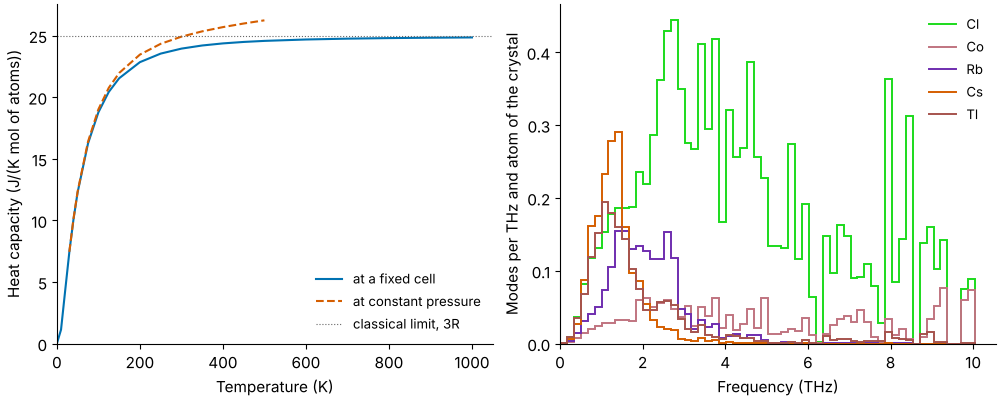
The lattice's heat capacity in ordering F3-1 (left), and the density of the phonons from which it comes, divided among the elements by their shares of each mode's kinetic energy (right). The curve at constant pressure ends before the strain from warming passes 1.7% in the mean or 3% in one direction.

#### Stiffness

The cell was strained by ±0.6% in each of the six Voigt directions, with shears as engineering strains, and its atoms were relaxed each time. x, y and z are the Cartesian axes in which the conventional cell's unit vectors are a = (1.000, 0.000, 0.001), b = (0.011, 1.000, −0.002), c = (0.044, 0.315, 0.948). Stresses are in GPa, and positive in tension.

| Strain | xx | yy | zz | yz | xz | xy | Energy (meV/atom) | Largest shift (Å) |
| --- | --- | --- | --- | --- | --- | --- | --- | --- |
| +xx | 0.143 | 0.082 | 0.072 | 0.008 | −0.006 | −0.003 | 0.080 | 0.019 |
| −xx | −0.151 | −0.086 | −0.075 | −0.007 | 0.005 | 0.003 | 0.086 | 0.020 |
| +yy | 0.082 | 0.153 | 0.086 | 0.001 | −0.001 | −0.003 | 0.089 | 0.043 |
| −yy | −0.087 | −0.162 | −0.089 | 0.000 | −0.001 | 0.003 | 0.091 | 0.034 |
| +zz | 0.072 | 0.085 | 0.172 | −0.002 | 0.005 | 0.001 | 0.097 | 0.028 |
| −zz | −0.075 | −0.090 | −0.177 | 0.003 | −0.006 | −0.002 | 0.098 | 0.032 |
| +yz | 0.007 | 0.000 | −0.003 | 0.037 | 0.007 | 0.001 | 0.023 | 0.025 |
| −yz | −0.008 | −0.001 | 0.003 | −0.037 | −0.007 | −0.002 | 0.023 | 0.027 |
| +xz | −0.006 | −0.001 | 0.006 | 0.007 | 0.043 | 0.006 | 0.026 | 0.017 |
| −xz | 0.005 | −0.001 | −0.005 | −0.007 | −0.044 | −0.005 | 0.027 | 0.013 |
| +xy | −0.003 | −0.004 | 0.001 | 0.002 | 0.005 | 0.055 | 0.033 | 0.012 |
| −xy | 0.002 | 0.002 | −0.002 | −0.001 | −0.005 | −0.055 | 0.033 | 0.012 |

Each column of the stiffness is the difference between two such stresses over 0.012. So C₁₁ = (0.143 − (−0.151))/0.012 = 24.5 GPa. Making the matrix symmetric and giving it the relaxed structure's symmetry changes no entry by more than 0.1 GPa.

| C (GPa) | xx | yy | zz | yz | xz | xy |
| --- | --- | --- | --- | --- | --- | --- |
| xx | 24.5 | 14.0 | 12.2 | 1.2 | −0.9 | −0.4 |
| yy | 14.0 | 26.3 | 14.6 | 0.1 | 0.0 | −0.5 |
| zz | 12.2 | 14.6 | 29.1 | −0.4 | 0.9 | 0.3 |
| yz | 1.2 | 0.1 | −0.4 | 6.1 | 1.2 | 0.2 |
| xz | −0.9 | 0.0 | 0.9 | 1.2 | 7.3 | 0.9 |
| xy | −0.4 | −0.5 | 0.3 | 0.2 | 0.9 | 9.1 |

Its least eigenvalue is 5.0 GPa, so it resists every strain. Its inverse is the compliance S, and one over the sum of S's upper left nine entries is the static bulk modulus under even pressure, 17.8 GPa.

#### Grüneisen parameters

The force constants were calculated again in each of the twelve strained cells. A mode with eigenvector e and angular frequency ω then has γᵢ = −⟨e|∂D/∂εᵢ|e⟩/(2ω²) = −∂ln ω/∂εᵢ, where D is the dynamical matrix, and its volume parameter is the mean of γ along x, y and z. The optical modes at Γ are these. Modes within 0.005 THz share their mean. No separate long-range electric term is added to the phonons, so the splitting of longitudinal from transverse optical modes is missing at Γ and rough near it.

| Mode | THz | Mostly | γ xx | γ yy | γ zz | γ volume |
| --- | --- | --- | --- | --- | --- | --- |
| 4 | 0.55 | Cs 36% | 1.05 | 2.27 | −2.00 | 0.44 |
| 5 | 0.75 | Cs 36% | 3.57 | 2.41 | −0.85 | 1.71 |
| 6 | 0.77 | Cs 39% | −0.35 | 7.55 | −0.78 | 2.14 |
| 7 | 0.81 | Cs 43% | 1.56 | 2.33 | 3.35 | 2.41 |
| 8 | 0.88 | Cl 34% | 1.51 | 0.87 | 2.68 | 1.69 |
| 9 | 0.92 | Cs 37% | 0.69 | 1.57 | 1.21 | 1.16 |
| 10 | 0.96 | Tl 40% | 1.12 | 1.99 | 0.18 | 1.10 |
| 11 | 1.00 | Cs 63% | 2.52 | 3.20 | 2.09 | 2.61 |
| 12 | 1.02 | Cs 30% | 1.09 | 2.20 | 2.00 | 1.77 |
| 13 | 1.04 | Cs 40% | 1.14 | 1.54 | 0.69 | 1.12 |
| 14 | 1.09 | Cs 36% | 0.68 | 0.25 | 2.14 | 1.03 |
| 15 | 1.15 | Tl 41% | 1.18 | 2.26 | 1.90 | 1.78 |
| 16 | 1.20 | Cs 32% | 0.89 | 1.72 | 1.13 | 1.25 |
| 17 | 1.23 | Cs 43% | 1.70 | 1.69 | 2.65 | 2.01 |
| 18 | 1.28 | Rb 32% | 1.66 | 1.23 | 2.01 | 1.63 |
| 19 | 1.31 | Cs 45% | 1.64 | 2.05 | 3.31 | 2.33 |
| 20 | 1.32 | Cs 40% | 1.41 | 1.02 | 2.23 | 1.56 |
| 21 | 1.35 | Tl 37% | 1.22 | 1.86 | 1.96 | 1.68 |
| 22 | 1.39 | Cs 52% | 1.49 | 2.56 | 1.18 | 1.75 |
| 23 | 1.41 | Rb 30% | 1.58 | 1.86 | 2.00 | 1.81 |
| 24 | 1.46 | Cs 39% | 1.20 | 2.78 | 1.74 | 1.91 |
| 25 | 1.48 | Cs 34% | 0.83 | 1.14 | 1.62 | 1.20 |
| 26 | 1.49 | Rb 36% | 1.44 | 1.59 | 1.21 | 1.41 |
| 27 | 1.55 | Rb 35% | 1.10 | 1.58 | 2.27 | 1.65 |
| 28 | 1.61 | Cl 31% | 1.08 | 1.19 | 1.84 | 1.37 |
| 29 | 1.62 | Cl 43% | 2.13 | 1.12 | 1.97 | 1.74 |
| 30 | 1.69 | Tl 38% | 1.86 | 2.24 | 1.69 | 1.93 |
| 31 | 1.72 | Rb 31% | 1.47 | 1.79 | 2.19 | 1.82 |
| 32 | 1.78 | Tl 35% | 2.25 | 2.04 | 1.91 | 2.06 |
| 33 | 1.82 | Cl 41% | 1.31 | 1.82 | 1.89 | 1.67 |
| 34 | 1.88 | Cl 44% | 1.40 | 1.50 | 1.59 | 1.49 |
| 35 | 1.91 | Cl 27% | 2.18 | 1.15 | 2.07 | 1.80 |
| 36 | 1.91 | Cl 31% | 2.18 | 1.15 | 2.07 | 1.80 |
| 37 | 1.98 | Cl 46% | 2.64 | 1.23 | 1.47 | 1.78 |
| 38 | 2.02 | Cl 52% | 1.85 | 1.62 | 1.75 | 1.74 |
| 39 | 2.06 | Rb 39% | 2.35 | 1.16 | 1.98 | 1.83 |
| 40 | 2.10 | Rb 50% | 1.63 | 1.89 | 1.18 | 1.57 |
| 41 | 2.18 | Cl 51% | 2.18 | 2.16 | 1.83 | 2.06 |
| 42 | 2.23 | Cl 62% | 4.43 | 1.72 | 1.84 | 2.66 |
| 43 | 2.28 | Cl 52% | 1.92 | 1.09 | 1.09 | 1.37 |
| 44 | 2.35 | Cl 50% | 2.09 | 1.49 | 1.26 | 1.61 |
| 45 | 2.37 | Cl 49% | 1.94 | 1.67 | 1.81 | 1.80 |
| 46 | 2.40 | Cl 49% | 2.16 | 1.90 | 1.79 | 1.95 |
| 47 | 2.45 | Cl 59% | 1.37 | 2.14 | 1.31 | 1.61 |
| 48 | 2.47 | Cl 58% | 2.00 | 1.62 | 0.99 | 1.54 |
| 49 | 2.50 | Cl 67% | 1.97 | 1.60 | 1.27 | 1.61 |
| 50 | 2.51 | Cl 68% | 1.36 | 1.85 | 1.21 | 1.47 |
| 51 | 2.54 | Cl 64% | 1.07 | 1.01 | 1.17 | 1.08 |
| 52 | 2.60 | Cl 62% | 1.46 | 1.74 | 1.61 | 1.60 |
| 53 | 2.64 | Cl 47% | 2.04 | 2.03 | 2.02 | 2.03 |
| 54 | 2.68 | Cl 47% | 1.81 | 1.43 | 1.63 | 1.62 |
| 55 | 2.72 | Cl 51% | 1.43 | 1.56 | 1.00 | 1.33 |
| 56 | 2.75 | Cl 67% | 1.58 | 1.42 | 1.32 | 1.44 |
| 57 | 2.80 | Cl 82% | 2.47 | 1.19 | 2.03 | 1.90 |
| 58 | 2.87 | Cl 65% | 1.20 | 1.36 | 1.99 | 1.52 |
| 59 | 2.92 | Cl 77% | 0.63 | 0.58 | 1.67 | 0.96 |
| 60 | 2.96 | Cl 72% | 1.68 | 1.82 | 1.40 | 1.63 |
| 61 | 2.96 | Cl 84% | 1.66 | 1.28 | 1.31 | 1.42 |
| 62 | 3.05 | Cl 82% | 1.37 | 1.56 | 0.89 | 1.27 |
| 63 | 3.12 | Cl 57% | 1.63 | 1.33 | 0.89 | 1.28 |
| 64 | 3.18 | Cl 82% | 2.60 | 1.40 | 1.19 | 1.73 |
| 65 | 3.29 | Cl 83% | 1.01 | 1.27 | 1.48 | 1.25 |
| 66 | 3.33 | Cl 77% | 1.42 | 1.52 | 1.02 | 1.32 |
| 67 | 3.38 | Cl 76% | 1.46 | 1.58 | 1.71 | 1.58 |
| 68 | 3.42 | Cl 79% | 1.25 | 1.31 | 1.40 | 1.32 |
| 69 | 3.51 | Cl 84% | 1.30 | 1.48 | 1.90 | 1.56 |
| 70 | 3.54 | Cl 80% | 0.90 | 1.22 | 1.20 | 1.11 |
| 71 | 3.64 | Cl 68% | 1.24 | 1.33 | 1.14 | 1.24 |
| 72 | 3.68 | Cl 75% | 1.27 | 1.24 | 0.80 | 1.10 |
| 73 | 3.69 | Cl 91% | 1.25 | 0.83 | 1.13 | 1.07 |
| 74 | 3.73 | Cl 77% | 1.50 | 1.67 | 1.36 | 1.51 |
| 75 | 3.79 | Cl 86% | 1.19 | 1.31 | 1.44 | 1.31 |
| 76 | 3.97 | Cl 83% | 0.90 | 0.69 | 1.17 | 0.92 |
| 77 | 4.07 | Cl 82% | 1.06 | 0.67 | 0.87 | 0.87 |
| 78 | 4.08 | Cl 87% | 1.30 | 0.83 | 1.16 | 1.10 |
| 79 | 4.13 | Cl 84% | 1.19 | 1.07 | 1.01 | 1.09 |
| 80 | 4.21 | Cl 83% | 1.01 | 1.36 | 0.98 | 1.12 |
| 81 | 4.32 | Cl 84% | 0.95 | 0.97 | 0.96 | 0.96 |
| 82 | 4.37 | Cl 88% | 0.97 | 1.10 | 0.94 | 1.00 |
| 83 | 4.45 | Cl 84% | 0.71 | 0.78 | 0.83 | 0.77 |
| 84 | 4.52 | Cl 87% | 0.72 | 0.93 | 0.63 | 0.76 |
| 85 | 4.57 | Cl 78% | 0.56 | 0.98 | 1.09 | 0.88 |
| 86 | 4.65 | Cl 84% | 0.84 | 0.98 | 0.52 | 0.78 |
| 87 | 4.68 | Cl 85% | 0.88 | 0.94 | 0.52 | 0.78 |
| 88 | 4.75 | Cl 95% | 0.94 | 1.52 | 0.94 | 1.13 |
| 89 | 4.94 | Cl 71% | 0.65 | 0.70 | 0.76 | 0.70 |
| 90 | 4.98 | Cl 81% | 0.66 | 0.83 | 0.71 | 0.74 |
| 91 | 5.05 | Cl 88% | 0.84 | 0.56 | 0.97 | 0.79 |
| 92 | 5.26 | Cl 90% | 0.58 | 0.41 | 1.21 | 0.74 |
| 93 | 5.37 | Cl 83% | 0.70 | 1.04 | 0.48 | 0.74 |
| 94 | 5.55 | Cl 90% | 0.73 | 0.84 | 1.17 | 0.91 |
| 95 | 5.62 | Cl 95% | 0.68 | 0.82 | 0.72 | 0.74 |
| 96 | 5.80 | Cl 93% | 0.54 | 1.11 | 0.39 | 0.68 |
| 97 | 5.91 | Cl 86% | 0.59 | 0.66 | 0.33 | 0.53 |
| 98 | 5.96 | Cl 69% | 0.81 | 0.56 | 0.62 | 0.66 |
| 99 | 6.47 | Cl 86% | 0.55 | −0.02 | 1.94 | 0.82 |
| 100 | 6.48 | Cl 80% | 0.79 | 0.56 | 1.83 | 1.06 |
| 101 | 6.75 | Cl 82% | 0.74 | 0.52 | 0.88 | 0.71 |
| 102 | 6.85 | Cl 85% | 0.82 | 0.58 | 1.05 | 0.82 |
| 103 | 6.95 | Cl 63% | 0.48 | 0.85 | 1.19 | 0.84 |
| 104 | 6.96 | Cl 75% | 0.72 | 0.64 | 0.94 | 0.77 |
| 105 | 7.41 | Cl 60% | 0.61 | 0.77 | 0.89 | 0.76 |
| 106 | 7.57 | Cl 92% | 0.54 | 0.71 | 0.33 | 0.53 |
| 107 | 7.89 | Cl 86% | 0.87 | 0.77 | 1.11 | 0.92 |
| 108 | 7.96 | Cl 93% | 0.50 | 0.75 | 0.19 | 0.48 |
| 109 | 8.00 | Cl 85% | 0.51 | 0.66 | 0.29 | 0.49 |
| 110 | 8.10 | Cl 87% | 0.66 | 0.63 | 1.10 | 0.80 |
| 111 | 8.32 | Cl 78% | 0.76 | 0.89 | 1.24 | 0.96 |
| 112 | 8.41 | Cl 98% | 0.52 | 0.90 | 0.17 | 0.53 |
| 113 | 8.50 | Cl 99% | 0.32 | 0.50 | 0.55 | 0.46 |
| 114 | 8.86 | Cl 77% | 0.62 | 1.44 | −0.18 | 0.63 |
| 115 | 8.89 | Cl 85% | 0.75 | 0.57 | 0.68 | 0.67 |
| 116 | 8.96 | Cl 66% | 0.36 | 0.67 | 0.39 | 0.48 |
| 117 | 9.22 | Cl 63% | 0.26 | 0.88 | 0.17 | 0.44 |
| 118 | 9.25 | Cl 68% | 0.43 | 0.76 | 0.44 | 0.54 |
| 119 | 9.83 | Cl 56% | 0.47 | 0.37 | 0.48 | 0.44 |
| 120 | 9.95 | Cl 54% | 0.43 | 0.84 | −0.02 | 0.42 |

Over the whole mesh, with the branches numbered by frequency at each wave vector:

| Branch | Range (THz) | Mean γ | Its standard deviation | Heat capacity at 300 K (k) | Mostly |
| --- | --- | --- | --- | --- | --- |
| 1 | 0.09 to 0.60 | 0.00 | 0.88 | 0.994 | Cl 30% |
| 2 | 0.14 to 0.65 | 0.46 | 0.62 | 0.999 | Cs 28% |
| 3 | 0.27 to 0.77 | 0.77 | 0.60 | 0.999 | Cs 31% |
| 4 | 0.55 to 0.82 | 0.93 | 0.50 | 0.999 | Cs 31% |
| 5 | 0.65 to 0.84 | 1.28 | 0.46 | 0.999 | Cs 37% |
| 6 | 0.72 to 0.88 | 1.43 | 0.41 | 0.999 | Cs 37% |
| 7 | 0.77 to 0.92 | 1.51 | 0.48 | 0.998 | Cs 35% |
| 8 | 0.83 to 0.96 | 1.55 | 0.43 | 0.998 | Cs 33% |
| 9 | 0.86 to 1.02 | 1.63 | 0.31 | 0.998 | Tl 30% |
| 10 | 0.93 to 1.05 | 1.77 | 0.40 | 0.998 | Cs 32% |
| 11 | 0.98 to 1.08 | 1.76 | 0.33 | 0.998 | Cs 34% |
| 12 | 1.01 to 1.12 | 1.89 | 0.41 | 0.998 | Cs 38% |
| 13 | 1.06 to 1.15 | 1.82 | 0.37 | 0.997 | Cs 35% |
| 14 | 1.09 to 1.18 | 1.72 | 0.36 | 0.997 | Cs 34% |
| 15 | 1.15 to 1.22 | 1.81 | 0.36 | 0.997 | Cs 37% |
| 16 | 1.19 to 1.26 | 1.67 | 0.33 | 0.997 | Cs 35% |
| 17 | 1.21 to 1.29 | 1.66 | 0.24 | 0.997 | Cs 33% |
| 18 | 1.26 to 1.31 | 1.69 | 0.27 | 0.996 | Cs 38% |
| 19 | 1.28 to 1.35 | 1.69 | 0.26 | 0.996 | Cs 35% |
| 20 | 1.30 to 1.39 | 1.75 | 0.29 | 0.996 | Cs 37% |
| 21 | 1.35 to 1.42 | 1.79 | 0.26 | 0.996 | Cs 36% |
| 22 | 1.37 to 1.45 | 1.79 | 0.24 | 0.996 | Cs 37% |
| 23 | 1.39 to 1.49 | 1.69 | 0.23 | 0.996 | Cs 37% |
| 24 | 1.43 to 1.52 | 1.79 | 0.23 | 0.995 | Cs 36% |
| 25 | 1.45 to 1.55 | 1.67 | 0.19 | 0.995 | Cs 32% |
| 26 | 1.48 to 1.59 | 1.68 | 0.20 | 0.995 | Cs 29% |
| 27 | 1.52 to 1.61 | 1.63 | 0.18 | 0.995 | Cl 25% |
| 28 | 1.56 to 1.63 | 1.59 | 0.17 | 0.995 | Cl 29% |
| 29 | 1.59 to 1.69 | 1.66 | 0.15 | 0.994 | Cl 30% |
| 30 | 1.63 to 1.73 | 1.75 | 0.16 | 0.994 | Cl 31% |
| 31 | 1.68 to 1.78 | 1.79 | 0.16 | 0.994 | Cl 34% |
| 32 | 1.71 to 1.83 | 1.89 | 0.14 | 0.993 | Cl 34% |
| 33 | 1.77 to 1.86 | 1.84 | 0.16 | 0.993 | Cl 36% |
| 34 | 1.81 to 1.91 | 1.81 | 0.20 | 0.993 | Cl 36% |
| 35 | 1.87 to 1.94 | 1.88 | 0.20 | 0.992 | Cl 40% |
| 36 | 1.91 to 1.98 | 1.88 | 0.22 | 0.992 | Cl 41% |
| 37 | 1.96 to 2.02 | 1.93 | 0.19 | 0.992 | Cl 43% |
| 38 | 2.00 to 2.07 | 1.86 | 0.16 | 0.991 | Cl 43% |
| 39 | 2.03 to 2.10 | 1.78 | 0.14 | 0.991 | Cl 41% |
| 40 | 2.09 to 2.15 | 1.81 | 0.14 | 0.990 | Cl 43% |
| 41 | 2.15 to 2.22 | 2.02 | 0.23 | 0.990 | Cl 51% |
| 42 | 2.19 to 2.26 | 1.93 | 0.24 | 0.990 | Cl 54% |
| 43 | 2.25 to 2.31 | 1.77 | 0.19 | 0.989 | Cl 53% |
| 44 | 2.28 to 2.36 | 1.73 | 0.21 | 0.989 | Cl 54% |
| 45 | 2.33 to 2.39 | 1.76 | 0.21 | 0.988 | Cl 56% |
| 46 | 2.37 to 2.44 | 1.69 | 0.20 | 0.988 | Cl 59% |
| 47 | 2.41 to 2.47 | 1.79 | 0.23 | 0.987 | Cl 63% |
| 48 | 2.45 to 2.53 | 1.65 | 0.18 | 0.987 | Cl 57% |
| 49 | 2.50 to 2.56 | 1.57 | 0.16 | 0.986 | Cl 61% |
| 50 | 2.53 to 2.59 | 1.55 | 0.13 | 0.986 | Cl 61% |
| 51 | 2.55 to 2.62 | 1.42 | 0.14 | 0.986 | Cl 60% |
| 52 | 2.59 to 2.65 | 1.46 | 0.18 | 0.985 | Cl 59% |
| 53 | 2.62 to 2.70 | 1.51 | 0.15 | 0.985 | Cl 57% |
| 54 | 2.68 to 2.74 | 1.44 | 0.18 | 0.984 | Cl 59% |
| 55 | 2.71 to 2.77 | 1.42 | 0.18 | 0.984 | Cl 61% |
| 56 | 2.74 to 2.80 | 1.52 | 0.14 | 0.984 | Cl 66% |
| 57 | 2.79 to 2.84 | 1.63 | 0.13 | 0.983 | Cl 73% |
| 58 | 2.82 to 2.89 | 1.49 | 0.10 | 0.983 | Cl 66% |
| 59 | 2.92 to 2.96 | 1.25 | 0.13 | 0.982 | Cl 76% |
| 60 | 2.95 to 2.99 | 1.33 | 0.14 | 0.981 | Cl 76% |
| 61 | 2.97 to 3.05 | 1.46 | 0.10 | 0.981 | Cl 75% |
| 62 | 3.03 to 3.10 | 1.31 | 0.12 | 0.980 | Cl 72% |
| 63 | 3.10 to 3.16 | 1.39 | 0.11 | 0.979 | Cl 63% |
| 64 | 3.16 to 3.23 | 1.43 | 0.14 | 0.979 | Cl 81% |
| 65 | 3.26 to 3.33 | 1.26 | 0.08 | 0.977 | Cl 83% |
| 66 | 3.31 to 3.41 | 1.34 | 0.10 | 0.976 | Cl 77% |
| 67 | 3.38 to 3.44 | 1.39 | 0.31 | 0.976 | Cl 77% |
| 68 | 3.41 to 3.48 | 1.32 | 0.21 | 0.975 | Cl 77% |
| 69 | 3.47 to 3.52 | 1.35 | 0.14 | 0.974 | Cl 81% |
| 70 | 3.50 to 3.61 | 1.35 | 0.25 | 0.974 | Cl 81% |
| 71 | 3.59 to 3.66 | 1.31 | 0.08 | 0.972 | Cl 79% |
| 72 | 3.65 to 3.72 | 1.25 | 0.17 | 0.972 | Cl 73% |
| 73 | 3.68 to 3.77 | 1.16 | 0.07 | 0.971 | Cl 81% |
| 74 | 3.74 to 3.81 | 1.31 | 0.07 | 0.970 | Cl 80% |
| 75 | 3.78 to 3.88 | 1.27 | 0.09 | 0.969 | Cl 84% |
| 76 | 3.96 to 3.99 | 0.89 | 0.04 | 0.967 | Cl 83% |
| 77 | 3.99 to 4.07 | 0.94 | 0.10 | 0.966 | Cl 81% |
| 78 | 4.07 to 4.13 | 0.90 | 0.08 | 0.965 | Cl 82% |
| 79 | 4.13 to 4.20 | 1.16 | 0.10 | 0.964 | Cl 87% |
| 80 | 4.19 to 4.28 | 1.27 | 0.07 | 0.963 | Cl 88% |
| 81 | 4.29 to 4.37 | 1.09 | 0.10 | 0.961 | Cl 83% |
| 82 | 4.36 to 4.44 | 0.80 | 0.07 | 0.960 | Cl 86% |
| 83 | 4.43 to 4.51 | 0.79 | 0.04 | 0.959 | Cl 86% |
| 84 | 4.52 to 4.60 | 0.92 | 0.08 | 0.957 | Cl 87% |
| 85 | 4.56 to 4.65 | 0.86 | 0.05 | 0.956 | Cl 83% |
| 86 | 4.64 to 4.71 | 0.84 | 0.06 | 0.955 | Cl 86% |
| 87 | 4.67 to 4.76 | 0.67 | 0.13 | 0.954 | Cl 84% |
| 88 | 4.74 to 4.78 | 0.98 | 0.13 | 0.953 | Cl 90% |
| 89 | 4.88 to 4.97 | 0.74 | 0.04 | 0.950 | Cl 76% |
| 90 | 4.93 to 5.02 | 0.78 | 0.05 | 0.949 | Cl 76% |
| 91 | 5.04 to 5.12 | 0.74 | 0.03 | 0.947 | Cl 89% |
| 92 | 5.24 to 5.35 | 0.76 | 0.03 | 0.942 | Cl 90% |
| 93 | 5.36 to 5.44 | 0.74 | 0.03 | 0.940 | Cl 87% |
| 94 | 5.52 to 5.57 | 0.88 | 0.05 | 0.937 | Cl 92% |
| 95 | 5.61 to 5.69 | 0.67 | 0.11 | 0.935 | Cl 92% |
| 96 | 5.77 to 5.89 | 0.74 | 0.04 | 0.931 | Cl 85% |
| 97 | 5.88 to 5.98 | 0.65 | 0.07 | 0.928 | Cl 83% |
| 98 | 5.94 to 6.24 | 0.69 | 0.08 | 0.926 | Cl 83% |
| 99 | 6.44 to 6.49 | 0.82 | 0.06 | 0.916 | Cl 87% |
| 100 | 6.48 to 6.70 | 0.76 | 0.13 | 0.913 | Cl 76% |
| 101 | 6.70 to 6.84 | 0.95 | 0.13 | 0.908 | Cl 79% |
| 102 | 6.83 to 6.91 | 0.85 | 0.10 | 0.905 | Cl 81% |
| 103 | 6.95 to 7.09 | 0.70 | 0.10 | 0.901 | Cl 74% |
| 104 | 6.98 to 7.33 | 0.78 | 0.05 | 0.897 | Cl 67% |
| 105 | 7.28 to 7.52 | 0.75 | 0.06 | 0.891 | Cl 67% |
| 106 | 7.49 to 7.69 | 0.56 | 0.06 | 0.887 | Cl 87% |
| 107 | 7.84 to 7.94 | 0.77 | 0.07 | 0.877 | Cl 87% |
| 108 | 7.92 to 7.99 | 0.48 | 0.05 | 0.875 | Cl 87% |
| 109 | 7.97 to 8.05 | 0.50 | 0.05 | 0.874 | Cl 89% |
| 110 | 8.10 to 8.22 | 0.91 | 0.11 | 0.869 | Cl 82% |
| 111 | 8.32 to 8.41 | 0.85 | 0.06 | 0.864 | Cl 85% |
| 112 | 8.41 to 8.44 | 0.56 | 0.03 | 0.862 | Cl 96% |
| 113 | 8.48 to 8.51 | 0.48 | 0.01 | 0.859 | Cl 98% |
| 114 | 8.82 to 8.90 | 0.68 | 0.03 | 0.848 | Cl 87% |
| 115 | 8.86 to 8.93 | 0.66 | 0.03 | 0.847 | Cl 81% |
| 116 | 8.96 to 9.08 | 0.45 | 0.04 | 0.843 | Cl 65% |
| 117 | 9.15 to 9.25 | 0.49 | 0.06 | 0.837 | Cl 65% |
| 118 | 9.21 to 9.31 | 0.47 | 0.06 | 0.836 | Cl 64% |
| 119 | 9.84 to 9.90 | 0.44 | 0.01 | 0.816 | Cl 55% |
| 120 | 9.95 to 10.05 | 0.41 | 0.01 | 0.811 | Cl 54% |

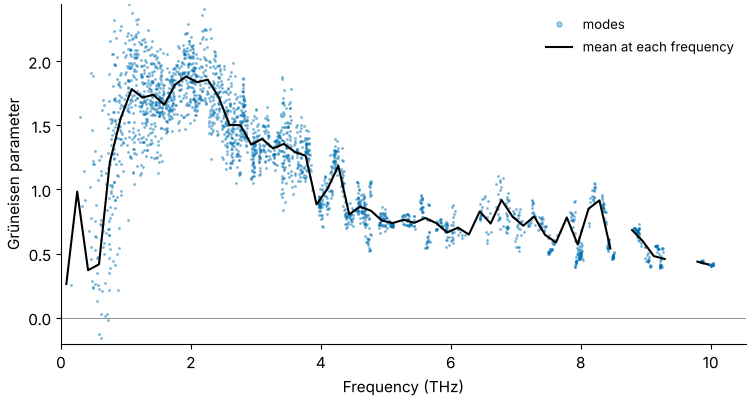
The volume Grüneisen parameters of 2,500 modes of ordering F3-1 picked at random from the mesh, of which 27 lie outside the plot. A positive one softens as the crystal swells. Modes with a negative one hold 0.7% of the heat capacity at 300 K.

#### Expansion to first order

Warming at a fixed cell builds up a thermal pressure, positive in compression, whose slope with temperature is Σ c·γᵢ/V over the modes, where c is a mode's heat capacity. Letting the cell yield turns that into α = S·Σ c·γ/V. At 300 K, Cv = 2.8791 k per atom and V = 29.793 Å³ per atom, so Cv/V = 1.3342 MPa/K.

| Direction | γ, weighted by heat capacity | Thermal pressure's slope (MPa/K) | α (10⁻⁶/K) |
| --- | --- | --- | --- |
| xx | 1.328 | 1.772 | 39.56 |
| yy | 1.270 | 1.695 | 28.26 |
| zz | 1.206 | 1.609 | 26.28 |
| yz | 0.161 | 0.215 | 36.03 |
| xz | −0.177 | −0.236 | −33.98 |
| xy | −0.169 | −0.225 | −19.67 |

The first three add up to a volume coefficient of 94.1×10⁻⁶/K, and the shears are engineering strains. The tensor's principal values are 7.8, 24.5, 61.7×10⁻⁶/K. Zero-point motion alone swells the static cell by 0.70% in volume. The heat capacity at constant pressure adds T·V·α·C·α, which is 0.1168 k per atom at 300 K.

| T (K) | γ = αBV/Cv | α along a (10⁻⁶/K) | along b | along c | α volume | Volume over the static one (%) | Cp (J/(K mol of atoms)) |
| --- | --- | --- | --- | --- | --- | --- | --- |
| 30 | 1.508 | 14.58 | 11.03 | 16.49 | 35.10 | 0.735 | 7.446 |
| 40 | 1.499 | 20.22 | 14.11 | 20.90 | 47.36 | 0.777 | 10.124 |
| 50 | 1.472 | 24.41 | 16.50 | 24.06 | 56.63 | 0.829 | 12.344 |
| 75 | 1.403 | 30.80 | 20.50 | 28.87 | 71.39 | 0.991 | 16.388 |
| 100 | 1.353 | 34.12 | 22.93 | 31.41 | 79.59 | 1.181 | 19.010 |
| 125 | 1.321 | 36.03 | 24.52 | 32.88 | 84.52 | 1.386 | 20.758 |
| 150 | 1.299 | 37.21 | 25.60 | 33.78 | 87.66 | 1.602 | 21.961 |
| 200 | 1.275 | 38.51 | 26.88 | 34.78 | 91.22 | 2.050 | 23.453 |
| 250 | 1.262 | 39.17 | 27.57 | 35.27 | 93.05 | 2.511 | 24.327 |
| 300 | 1.255 | 39.54 | 27.98 | 35.55 | 94.11 | 2.979 | 24.910 |
| 350 | 1.250 | 39.77 | 28.23 | 35.73 | 94.76 | 3.452 | 25.340 |
| 400 | 1.247 | 39.92 | 28.41 | 35.84 | 95.20 | 3.927 | 25.684 |
| 450 | 1.245 | 40.03 | 28.53 | 35.92 | 95.50 | 4.403 | 25.976 |
| 500 | 1.243 | 40.10 | 28.61 | 35.98 | 95.72 | 4.881 | 26.235 |

Under 30 K the mesh is too coarse for the few modes that count. By 600 K the strain from warming has passed 1.7% in the mean or 3% in one direction, and a theory of first order gives no value.

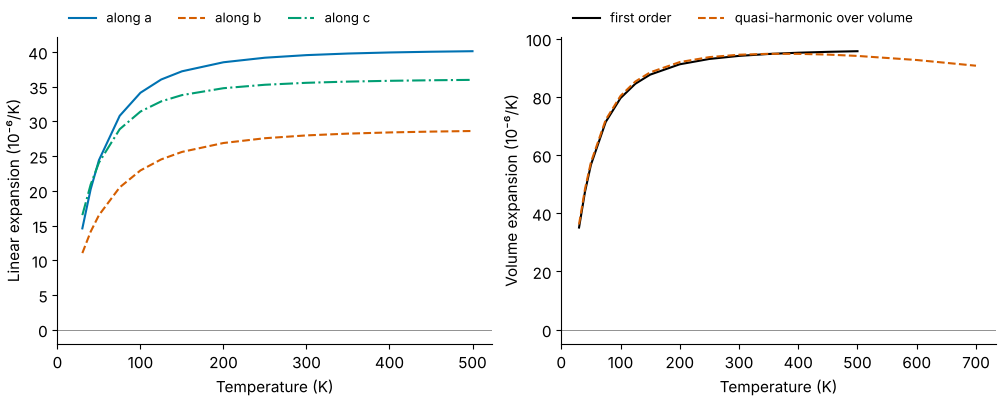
The coefficients of thermal expansion of ordering F3-1, along the conventional cell's axes to first order (left) and of its volume (right). The first-order curves end before the strain from warming passes 1.7% in the mean or 3% in one direction. The quasi-harmonic curve ends where its least free energy leaves the volumes in the fit, or at 1,000 K.

#### The quasi-harmonic approximation over volume

At each of these volumes the cell's shape and the atoms were relaxed in the static potential, and the phonons were calculated again. Energies are in meV per atom, the static one being measured from the static minimum.

| Change (%) | Volume (Å³/atom) | Static energy | Static pressure (GPa) | Lowest mode (THz) | Mean (THz) | Phonons' free energy at 0 K | 300 K | 600 K | 900 K | In the fit |
| --- | --- | --- | --- | --- | --- | --- | --- | --- | --- | --- |
| −3.5 | 28.750 | 2.20 | 0.704 | 0.10 | 3.861 | 23.95 | −53.88 | −217.87 | −421.88 | yes |
| −2.0 | 29.197 | 0.69 | 0.382 | 0.10 | 3.800 | 23.58 | −55.37 | −220.79 | −426.23 | yes |
| −1.0 | 29.495 | 0.17 | 0.184 | 0.09 | 3.762 | 23.33 | −56.37 | −222.76 | −429.17 | yes |
| 0.0 | 29.793 | 0.00 | 0.000 | 0.09 | 3.724 | 23.10 | −57.34 | −224.65 | −432.00 | yes |
| 1.0 | 30.091 | 0.16 | −0.171 | 0.09 | 3.688 | 22.88 | −58.34 | −226.61 | −434.92 | yes |
| 2.0 | 30.389 | 0.63 | −0.330 | 0.09 | 3.652 | 22.65 | −59.39 | −228.68 | −438.02 | yes |
| 3.5 | 30.835 | 1.85 | −0.544 | 0.08 | 3.603 | 22.35 | −60.77 | −231.38 | −442.06 | yes |
| 5.0 | 31.282 | 3.64 | −0.730 | 0.08 | 3.559 | 22.08 | −62.04 | −233.87 | −445.78 | yes |
| 7.0 | 31.878 | 6.77 | −0.947 | 0.08 | 3.508 | 21.76 | −63.46 | −236.67 | −449.97 | yes |
| 9.5 | 32.623 | 11.72 | −1.172 | 0.08 | 3.445 | 21.37 | −65.61 | −240.91 | −456.30 | no |

Modes that are imaginary or under 0.1 THz are left out of the sums, and take their entropy with them. So the fit uses the longest run of volumes round the static one in which a real lowest mode keeps a third of its frequency, the share that is left out changes by under 0.05%, the cell relaxed, and the results lie on smooth curves.

The static energy is fitted by a third-order Birch–Murnaghan curve, which gives the calculated pressures within 0.01 GPa, and the phonons' free energy by a parabola, which misses it at 300 K by at most 0.091 meV per atom. Their sum F is least at the equilibrium volume. There B = V·∂²F/∂V², α = (∂s/∂V)/B with s the entropy, and Cp = Cv + T·V·B·α².

| T (K) | Volume (Å³/atom) | B (GPa) | α volume (10⁻⁶/K) | The same to first order | Cp (J/(K mol of atoms)) |
| --- | --- | --- | --- | --- | --- |
| 0 | 29.9958 | 17.4 | 0.0 | 0.0 | 0.000 |
| 50 | 30.0372 | 17.3 | 57.5 | 56.6 | 12.437 |
| 75 | 30.0865 | 17.2 | 72.1 | 71.4 | 16.461 |
| 100 | 30.1444 | 17.0 | 80.3 | 79.6 | 19.061 |
| 125 | 30.2069 | 16.9 | 85.3 | 84.5 | 20.787 |
| 150 | 30.2726 | 16.8 | 88.4 | 87.7 | 21.967 |
| 200 | 30.4103 | 16.5 | 92.0 | 91.2 | 23.414 |
| 250 | 30.5518 | 16.3 | 93.7 | 93.1 | 24.242 |
| 300 | 30.6957 | 16.0 | 94.5 | 94.1 | 24.776 |
| 350 | 30.8412 | 15.8 | 94.8 | 94.8 | 25.155 |
| 400 | 30.9882 | 15.6 | 94.8 | 95.2 | 25.443 |
| 450 | 31.1353 | 15.4 | 94.6 | 95.5 | 25.674 |
| 500 | 31.2823 | 15.3 | 94.1 | 95.7 | 25.865 |
| 600 | 31.5763 | 15.0 | 92.7 | none | 26.168 |
| 700 | 31.8673 | 14.7 | 90.7 | none | 26.397 |

By 800 K the least free energy has left the volumes in the fit, and no value is given.

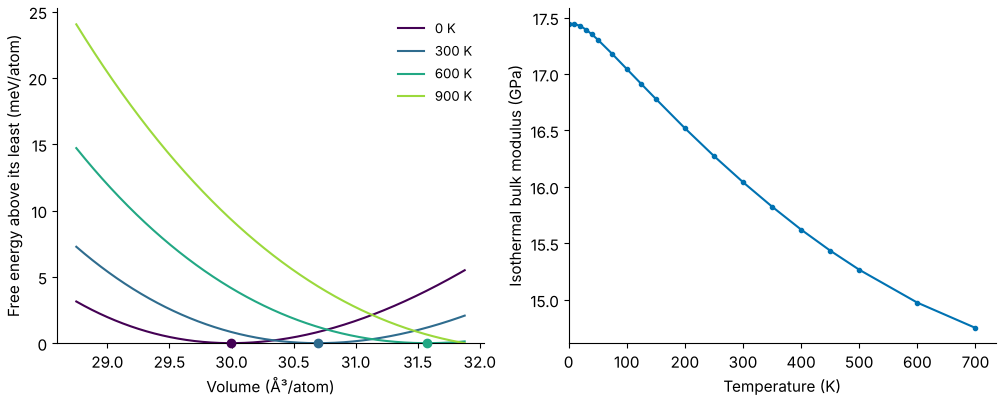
The fitted quasi-harmonic free energy of ordering F3-1 against volume, each curve measured from its own lowest value, with a dot on each minimum that lies inside the range (left). The bulk modulus is the curvature at the minimum (right).

#### Error bars

The first-order calculation was repeated with a supercell of 640 atoms, a mesh of 8×4×4 and strains of ±1.0%. Its lowest mode is 0.14 THz. At 300 K the two runs give the following.

| Run | α along a (10⁻⁶/K) | along b | along c | α volume | γ = αBV/Cv | Static B (GPa) | Cp (J/(K mol of atoms)) | Entropy (J/(K mol of atoms)) |
| --- | --- | --- | --- | --- | --- | --- | --- | --- |
| Main | 39.54 | 27.98 | 35.55 | 94.11 | 1.25 | 17.79 | 24.91 | 44.43 |
| Repeated | 39.98 | 29.36 | 29.57 | 91.65 | 1.22 | 17.78 | 24.88 | 44.44 |

The fit over volume was repeated without an outer volume.

| Fit | B (GPa) | α volume (10⁻⁶/K) |
| --- | --- | --- |
| All volumes | 16.04 | 94.50 |
| Without the smallest | 16.57 | 91.60 |
| Without the largest | 15.20 | 104.37 |

| Value | Source | Arithmetic | Change |
| --- | --- | --- | --- |
| Volume expansion, first order (10⁻⁶/K) | supercell, mesh and strain | 91.65 − 94.11 | −2.46 |
| Volume expansion, first order (10⁻⁶/K) | the two theories | 94.50 − 94.11 | 0.39 |
| Volume expansion, quasi-harmonic over volume (10⁻⁶/K) | the two theories | 94.11 − 94.50 | −0.39 |
| Volume expansion, quasi-harmonic over volume (10⁻⁶/K) | the fit's range | 104.37 − 94.50 | 9.87 |
| Grüneisen parameter, αBV/Cv | supercell, mesh and strain | 1.22 − 1.25 | −0.03 |
| Grüneisen parameter, αBV/Cv | the two theories | 0.39 × 0.0133, which is BV/Cv in 10⁶ K | 0.01 |
| Cp (J/(K mol of atoms)) | supercell, mesh and strain | 24.88 − 24.91 | −0.03 |
| Cp (J/(K mol of atoms)) | the expansion's bar | 2 × 2.49/94.11 × 0.97, which is Cp − Cv | 0.05 |
| Vibrational entropy (J/(K mol of atoms)) | supercell, mesh and strain | 44.44 − 44.43 | 0.01 |
| Static bulk modulus (GPa) | supercell, mesh and strain | 17.78 − 17.79 | −0.01 |
| Bulk modulus, quasi-harmonic over volume (GPa) | the fit's range | 15.20 − 16.04 | −0.84 |

A value's bar is the root of the sum of the squares of its changes, and at least one in the last place that is printed.

### Ordering F3-6

The ordering (P1, 40 atoms) was taken from DFT and relaxed again in the learned potential, since phonons need a structure at rest in the forces that are used. Its volume went from 30.073 to 29.883 Å³ per atom, a change of −0.6%, and the furthest that an atom moved within the cell was 0.162 Å. The conventional cell is then a = 7.244, b = 12.751 and c = 13.598 Å, with α = 72.3°, β = 87.3° and γ = 89.5°.

The force constants come from moving each of the 40 atoms of the primitive cell by ±0.02 Å along three axes, in a supercell of 240 atoms whose shortest repeat is 19.4 Å. On a mesh of 10×6×6 wave vectors, which avoids Γ, the frequencies reach 10.03 THz and average 3.73 THz. As interpolated, the lowest is imaginary, at 0.09i THz, and the 0.01% of the modes that are imaginary or under 0.1 THz are left out of every sum.

The softest interpolated modes were calculated again in supercells that hold their wave vectors, which are given in the conventional cell's reciprocal axes.

| q | Atoms in the supercell | Lowest mode as interpolated (THz) | Calculated directly (THz) |
| --- | --- | --- | --- |
| (0, 0, −1/4) | 160 | 0.10i | 0.22 |

The mesh's modes are spread as follows, per atom of the crystal. Each mode is divided among the elements by their shares of its kinetic energy.

| Frequency (THz) | All | Cl | Co | Rb | Cs | Tl |
| --- | --- | --- | --- | --- | --- | --- |
| 0.00 to 0.33 | 0.0083 | 0.0025 | 0.0006 | 0.0010 | 0.0016 | 0.0026 |
| 0.33 to 0.67 | 0.0776 | 0.0217 | 0.0040 | 0.0087 | 0.0213 | 0.0219 |
| 0.67 to 1.00 | 0.1854 | 0.0411 | 0.0080 | 0.0150 | 0.0597 | 0.0618 |
| 1.00 to 1.34 | 0.2261 | 0.0487 | 0.0098 | 0.0235 | 0.0826 | 0.0615 |
| 1.34 to 1.67 | 0.2296 | 0.0662 | 0.0107 | 0.0430 | 0.0693 | 0.0404 |
| 1.67 to 2.01 | 0.1961 | 0.0805 | 0.0170 | 0.0414 | 0.0341 | 0.0231 |
| 2.01 to 2.34 | 0.1796 | 0.0906 | 0.0200 | 0.0405 | 0.0139 | 0.0145 |
| 2.34 to 2.68 | 0.2174 | 0.1240 | 0.0188 | 0.0496 | 0.0075 | 0.0174 |
| 2.68 to 3.01 | 0.1811 | 0.1239 | 0.0131 | 0.0270 | 0.0045 | 0.0126 |
| 3.01 to 3.34 | 0.1286 | 0.0955 | 0.0107 | 0.0137 | 0.0017 | 0.0069 |
| 3.34 to 3.68 | 0.1526 | 0.1172 | 0.0145 | 0.0129 | 0.0018 | 0.0063 |
| 3.68 to 4.01 | 0.1194 | 0.0904 | 0.0165 | 0.0094 | 0.0007 | 0.0025 |
| 4.01 to 4.35 | 0.0974 | 0.0809 | 0.0087 | 0.0039 | 0.0004 | 0.0034 |
| 4.35 to 4.68 | 0.1468 | 0.1266 | 0.0121 | 0.0049 | 0.0003 | 0.0030 |
| 4.68 to 5.02 | 0.0990 | 0.0812 | 0.0135 | 0.0028 | 0.0001 | 0.0013 |
| 5.02 to 5.35 | 0.0656 | 0.0563 | 0.0077 | 0.0010 | 0.0001 | 0.0004 |
| 5.35 to 5.68 | 0.0610 | 0.0559 | 0.0041 | 0.0004 | 0.0001 | 0.0004 |
| 5.68 to 6.02 | 0.0697 | 0.0597 | 0.0086 | 0.0004 | 0.0001 | 0.0010 |
| 6.02 to 6.35 | 0.0085 | 0.0072 | 0.0012 | 0.0000 | 0.0000 | 0.0000 |
| 6.35 to 6.69 | 0.0500 | 0.0410 | 0.0064 | 0.0001 | 0.0000 | 0.0025 |
| 6.69 to 7.02 | 0.0476 | 0.0347 | 0.0121 | 0.0001 | 0.0000 | 0.0007 |
| 7.02 to 7.36 | 0.0468 | 0.0357 | 0.0091 | 0.0001 | 0.0000 | 0.0019 |
| 7.36 to 7.69 | 0.0556 | 0.0454 | 0.0078 | 0.0001 | 0.0000 | 0.0022 |
| 7.69 to 8.03 | 0.0654 | 0.0572 | 0.0051 | 0.0001 | 0.0000 | 0.0030 |
| 8.03 to 8.36 | 0.0321 | 0.0266 | 0.0031 | 0.0000 | 0.0000 | 0.0024 |
| 8.36 to 8.69 | 0.0833 | 0.0760 | 0.0050 | 0.0003 | 0.0000 | 0.0020 |
| 8.69 to 9.03 | 0.0442 | 0.0376 | 0.0030 | 0.0000 | 0.0000 | 0.0035 |
| 9.03 to 9.36 | 0.0750 | 0.0481 | 0.0261 | 0.0000 | 0.0000 | 0.0007 |
| 9.70 to 10.03 | 0.0500 | 0.0274 | 0.0224 | 0.0000 | 0.0000 | 0.0001 |

#### Heat capacity and entropy

With x = hν/kT, a mode adds k·x²eˣ/(eˣ − 1)² to the heat capacity, k[x/(eˣ − 1) − ln(1 − e⁻ˣ)] to the entropy, and hν/2 + kT ln(1 − e⁻ˣ) to the free energy. These are averaged over the mesh, and given per atom. The mean square frequency is 20.20 THz², which corresponds to a Debye temperature of (h/k)·√(5⟨ν²⟩/3) = 278 K.

| T (K) | Free energy (meV) | Energy (meV) | Entropy (k) | Cv (k) | Cv (J/(g K)) |
| --- | --- | --- | --- | --- | --- |
| 0 | 23.12 | 23.12 | 0.0000 | 0.0000 | 0.0000 |
| 30 | 22.62 | 24.06 | 0.5578 | 0.8988 | 0.1076 |
| 40 | 22.01 | 24.98 | 0.8611 | 1.2151 | 0.1455 |
| 50 | 21.14 | 26.14 | 1.1613 | 1.4768 | 0.1768 |
| 75 | 17.87 | 29.87 | 1.8571 | 1.9512 | 0.2336 |
| 100 | 13.20 | 34.43 | 2.4632 | 2.2551 | 0.2700 |
| 125 | 7.32 | 39.52 | 2.9893 | 2.4541 | 0.2939 |
| 150 | 0.37 | 44.96 | 3.4493 | 2.5878 | 0.3099 |
| 200 | −16.21 | 56.48 | 4.2179 | 2.7456 | 0.3287 |
| 250 | −35.77 | 68.51 | 4.8405 | 2.8293 | 0.3388 |
| 300 | −57.78 | 80.82 | 5.3610 | 2.8782 | 0.3446 |
| 350 | −81.86 | 93.29 | 5.8072 | 2.9090 | 0.3483 |
| 400 | −107.74 | 105.87 | 6.1970 | 2.9295 | 0.3508 |
| 450 | −135.20 | 118.52 | 6.5430 | 2.9438 | 0.3525 |
| 500 | −164.07 | 131.23 | 6.8537 | 2.9541 | 0.3537 |
| 600 | −225.53 | 156.75 | 7.3936 | 2.9678 | 0.3554 |
| 700 | −291.26 | 182.36 | 7.8518 | 2.9761 | 0.3564 |
| 800 | −360.68 | 208.04 | 8.2495 | 2.9816 | 0.3570 |
| 900 | −433.31 | 233.75 | 8.6010 | 2.9853 | 0.3575 |
| 1000 | −508.81 | 259.48 | 8.9156 | 2.9880 | 0.3578 |

#### Stiffness

The cell was strained by ±0.6% in each of the six Voigt directions, with shears as engineering strains, and its atoms were relaxed each time. x, y and z are the Cartesian axes in which the conventional cell's unit vectors are a = (1.000, −0.001, 0.003), b = (0.010, 1.000, −0.003), c = (0.044, 0.306, 0.951). Stresses are in GPa, and positive in tension.

| Strain | xx | yy | zz | yz | xz | xy | Energy (meV/atom) | Largest shift (Å) |
| --- | --- | --- | --- | --- | --- | --- | --- | --- |
| +xx | 0.140 | 0.082 | 0.070 | 0.008 | −0.008 | −0.003 | 0.079 | 0.024 |
| −xx | −0.147 | −0.086 | −0.073 | −0.008 | 0.008 | 0.003 | 0.084 | 0.024 |
| +yy | 0.081 | 0.153 | 0.083 | 0.001 | −0.001 | −0.003 | 0.089 | 0.034 |
| −yy | −0.086 | −0.160 | −0.087 | −0.001 | 0.000 | 0.002 | 0.092 | 0.028 |
| +zz | 0.070 | 0.082 | 0.167 | −0.004 | 0.004 | 0.002 | 0.097 | 0.030 |
| −zz | −0.073 | −0.088 | −0.172 | 0.005 | −0.005 | −0.003 | 0.098 | 0.035 |
| +yz | 0.008 | 0.001 | −0.005 | 0.036 | 0.008 | 0.001 | 0.023 | 0.027 |
| −yz | −0.008 | −0.002 | 0.004 | −0.037 | −0.007 | −0.001 | 0.023 | 0.025 |
| +xz | −0.008 | −0.001 | 0.004 | 0.007 | 0.045 | 0.006 | 0.028 | 0.014 |
| −xz | 0.007 | 0.000 | −0.005 | −0.007 | −0.045 | −0.006 | 0.028 | 0.014 |
| +xy | −0.003 | −0.004 | 0.002 | 0.001 | 0.006 | 0.053 | 0.032 | 0.014 |
| −xy | 0.002 | 0.002 | −0.003 | −0.001 | −0.006 | −0.053 | 0.032 | 0.013 |

Each column of the stiffness is the difference between two such stresses over 0.012. So C₁₁ = (0.140 − (−0.147))/0.012 = 23.8 GPa. Making the matrix symmetric and giving it the relaxed structure's symmetry changes no entry by more than 0.1 GPa.

| C (GPa) | xx | yy | zz | yz | xz | xy |
| --- | --- | --- | --- | --- | --- | --- |
| xx | 23.8 | 14.0 | 11.9 | 1.3 | −1.3 | −0.5 |
| yy | 14.0 | 26.1 | 14.2 | 0.2 | −0.1 | −0.4 |
| zz | 11.9 | 14.2 | 28.3 | −0.8 | 0.7 | 0.4 |
| yz | 1.3 | 0.2 | −0.8 | 6.1 | 1.2 | 0.2 |
| xz | −1.3 | −0.1 | 0.7 | 1.2 | 7.6 | 1.0 |
| xy | −0.5 | −0.4 | 0.4 | 0.2 | 1.0 | 8.8 |

Its least eigenvalue is 4.9 GPa, so it resists every strain. Its inverse is the compliance S, and one over the sum of S's upper left nine entries is the static bulk modulus under even pressure, 17.4 GPa.

#### Grüneisen parameters

The force constants were calculated again in each of the twelve strained cells. A mode with eigenvector e and angular frequency ω then has γᵢ = −⟨e|∂D/∂εᵢ|e⟩/(2ω²) = −∂ln ω/∂εᵢ, where D is the dynamical matrix, and its volume parameter is the mean of γ along x, y and z. The optical modes at Γ are these. Modes within 0.005 THz share their mean. No separate long-range electric term is added to the phonons, so the splitting of longitudinal from transverse optical modes is missing at Γ and rough near it.

| Mode | THz | Mostly | γ xx | γ yy | γ zz | γ volume |
| --- | --- | --- | --- | --- | --- | --- |
| 4 | 0.53 | Cl 32% | −1.78 | 0.52 | −0.56 | −0.61 |
| 5 | 0.70 | Cs 51% | −0.78 | 1.80 | 3.83 | 1.62 |
| 6 | 0.76 | Cs 44% | 0.53 | 10.46 | −1.77 | 3.07 |
| 7 | 0.79 | Tl 36% | −0.61 | 1.42 | 1.75 | 0.85 |
| 8 | 0.84 | Tl 45% | −0.60 | 1.56 | 0.52 | 0.50 |
| 9 | 0.86 | Tl 46% | −0.03 | 1.20 | −0.39 | 0.26 |
| 10 | 0.94 | Tl 34% | −1.21 | 0.74 | 0.11 | −0.12 |
| 11 | 0.95 | Cl 35% | −1.06 | 0.53 | −0.93 | −0.49 |
| 12 | 0.99 | Cs 59% | 1.54 | 3.33 | 2.38 | 2.41 |
| 13 | 1.01 | Cs 36% | 1.17 | 2.86 | 1.81 | 1.95 |
| 14 | 1.06 | Cs 50% | 1.26 | 2.69 | 1.19 | 1.71 |
| 15 | 1.08 | Cs 34% | 1.01 | 1.55 | 0.48 | 1.01 |
| 16 | 1.16 | Tl 45% | 1.68 | 2.77 | 1.46 | 1.97 |
| 17 | 1.21 | Cs 42% | 1.38 | 2.76 | 1.47 | 1.87 |
| 18 | 1.22 | Tl 35% | 0.57 | 1.46 | 0.92 | 0.98 |
| 19 | 1.26 | Cs 32% | 1.76 | 3.36 | 2.48 | 2.53 |
| 20 | 1.32 | Cs 30% | 0.88 | 1.40 | 0.69 | 0.99 |
| 21 | 1.34 | Tl 36% | 1.75 | 2.51 | 2.30 | 2.19 |
| 22 | 1.38 | Cl 38% | 0.84 | 1.21 | 0.04 | 0.70 |
| 23 | 1.40 | Cs 53% | 0.91 | 2.01 | 1.50 | 1.47 |
| 24 | 1.44 | Cs 40% | 1.41 | 2.33 | 1.50 | 1.75 |
| 25 | 1.47 | Cl 33% | 1.49 | 1.93 | 0.79 | 1.40 |
| 26 | 1.50 | Cs 37% | 1.03 | 1.94 | 1.84 | 1.61 |
| 27 | 1.56 | Cs 43% | 1.23 | 2.18 | 1.15 | 1.52 |
| 28 | 1.62 | Cl 43% | 1.21 | 1.09 | 1.64 | 1.31 |
| 29 | 1.65 | Cl 39% | 1.03 | 1.24 | 1.41 | 1.22 |
| 30 | 1.69 | Rb 33% | 1.24 | 0.64 | 1.88 | 1.26 |
| 31 | 1.73 | Cl 30% | 2.06 | 1.51 | 1.71 | 1.76 |
| 32 | 1.77 | Cl 33% | 1.73 | 1.67 | 2.50 | 1.97 |
| 33 | 1.81 | Cl 43% | 1.61 | 1.77 | 2.39 | 1.93 |
| 34 | 1.87 | Cl 46% | 1.93 | 1.28 | 1.23 | 1.48 |
| 35 | 1.89 | Cl 42% | 1.56 | 0.62 | 2.28 | 1.49 |
| 36 | 1.96 | Cl 38% | 2.20 | 1.82 | 1.38 | 1.80 |
| 37 | 1.98 | Cl 46% | 2.36 | 1.59 | 1.22 | 1.72 |
| 38 | 2.04 | Cl 44% | 2.57 | 1.19 | 1.66 | 1.81 |
| 39 | 2.04 | Rb 44% | 1.33 | 1.59 | 1.58 | 1.50 |
| 40 | 2.14 | Cl 61% | 3.04 | 2.26 | 1.65 | 2.32 |
| 41 | 2.18 | Cl 51% | 2.68 | 1.70 | 1.29 | 1.89 |
| 42 | 2.24 | Cl 40% | 1.36 | 2.02 | 1.21 | 1.53 |
| 43 | 2.31 | Cl 50% | 1.10 | 0.89 | 1.10 | 1.03 |
| 44 | 2.32 | Cl 48% | 2.47 | 1.25 | 1.30 | 1.67 |
| 45 | 2.33 | Cl 55% | 1.92 | 1.68 | 2.29 | 1.96 |
| 46 | 2.39 | Cl 60% | 1.29 | 1.20 | 1.27 | 1.25 |
| 47 | 2.43 | Cl 57% | 1.42 | 1.56 | 1.90 | 1.62 |
| 48 | 2.43 | Cl 54% | 1.46 | 1.78 | 1.25 | 1.50 |
| 49 | 2.48 | Cl 63% | 2.47 | 0.73 | 1.73 | 1.64 |
| 50 | 2.52 | Cl 50% | 1.41 | 1.00 | 0.86 | 1.09 |
| 51 | 2.54 | Cl 65% | 1.37 | 1.28 | 0.85 | 1.17 |
| 52 | 2.61 | Cl 57% | 1.69 | 1.41 | 1.27 | 1.46 |
| 53 | 2.65 | Cl 49% | 1.17 | 1.16 | 1.23 | 1.19 |
| 54 | 2.69 | Cl 54% | 1.92 | 1.45 | 1.11 | 1.50 |
| 55 | 2.74 | Cl 64% | 1.00 | 1.33 | 1.47 | 1.27 |
| 56 | 2.76 | Cl 67% | 1.07 | 1.18 | 1.27 | 1.17 |
| 57 | 2.78 | Cl 80% | 2.82 | 1.37 | 1.35 | 1.85 |
| 58 | 2.81 | Cl 60% | 1.32 | 0.92 | 2.26 | 1.50 |
| 59 | 2.91 | Cl 74% | 1.34 | 1.52 | 1.24 | 1.37 |
| 60 | 2.95 | Cl 83% | 1.27 | 1.47 | 1.30 | 1.35 |
| 61 | 3.01 | Cl 80% | 1.07 | 1.27 | 0.95 | 1.10 |
| 62 | 3.04 | Cl 69% | 0.45 | 0.71 | 1.96 | 1.04 |
| 63 | 3.14 | Cl 74% | 2.58 | 0.84 | 0.55 | 1.32 |
| 64 | 3.27 | Cl 81% | 1.09 | 1.47 | 1.71 | 1.42 |
| 65 | 3.32 | Cl 74% | 1.35 | 1.20 | 1.41 | 1.32 |
| 66 | 3.34 | Cl 74% | 1.01 | 1.15 | 1.89 | 1.35 |
| 67 | 3.39 | Cl 79% | 1.08 | 0.71 | 0.67 | 0.82 |
| 68 | 3.43 | Cl 73% | 1.50 | 2.08 | 2.33 | 1.97 |
| 69 | 3.51 | Cl 82% | 0.68 | 1.08 | 0.86 | 0.87 |
| 70 | 3.59 | Cl 79% | 1.44 | 1.52 | 0.70 | 1.22 |
| 71 | 3.62 | Cl 64% | 1.09 | 1.28 | 1.38 | 1.25 |
| 72 | 3.66 | Cl 89% | 1.01 | 0.55 | 1.09 | 0.88 |
| 73 | 3.73 | Cl 64% | 1.08 | 1.36 | 1.00 | 1.15 |
| 74 | 3.80 | Cl 69% | 1.23 | 1.50 | 1.53 | 1.42 |
| 75 | 3.83 | Cl 80% | 1.51 | 1.32 | 2.02 | 1.62 |
| 76 | 3.96 | Cl 84% | 0.71 | 0.64 | 0.95 | 0.77 |
| 77 | 4.05 | Cl 80% | 0.68 | 0.28 | 0.90 | 0.62 |
| 78 | 4.12 | Cl 84% | 1.12 | 0.57 | 1.09 | 0.93 |
| 79 | 4.15 | Cl 84% | 1.27 | 0.73 | 0.95 | 0.99 |
| 80 | 4.30 | Cl 80% | 0.82 | 1.13 | 0.79 | 0.91 |
| 81 | 4.36 | Cl 88% | 0.68 | 0.69 | 0.91 | 0.76 |
| 82 | 4.45 | Cl 84% | 0.64 | 0.68 | 0.91 | 0.74 |
| 83 | 4.50 | Cl 88% | 1.05 | 1.40 | 0.72 | 1.06 |
| 84 | 4.55 | Cl 87% | 1.02 | 1.72 | 0.95 | 1.23 |
| 85 | 4.60 | Cl 81% | 1.07 | 1.03 | 1.26 | 1.12 |
| 86 | 4.62 | Cl 89% | 0.89 | 1.17 | 0.81 | 0.96 |
| 87 | 4.68 | Cl 78% | 0.65 | 0.63 | 0.41 | 0.56 |
| 88 | 4.75 | Cl 95% | 0.87 | 1.36 | 0.88 | 1.04 |
| 89 | 4.97 | Cl 74% | 0.48 | 0.85 | 0.98 | 0.77 |
| 90 | 5.00 | Cl 83% | 0.63 | 0.81 | 0.73 | 0.72 |
| 91 | 5.03 | Cl 81% | 0.80 | 0.59 | 0.83 | 0.74 |
| 92 | 5.25 | Cl 89% | 0.43 | 0.58 | 1.30 | 0.77 |
| 93 | 5.30 | Cl 85% | 0.51 | 0.94 | 0.82 | 0.76 |
| 94 | 5.49 | Cl 91% | 0.71 | 0.84 | 0.79 | 0.78 |
| 95 | 5.66 | Cl 96% | 0.73 | 0.79 | 0.78 | 0.77 |
| 96 | 5.79 | Cl 89% | 0.46 | 1.02 | 0.31 | 0.60 |
| 97 | 5.81 | Cl 93% | 0.65 | 1.02 | 0.38 | 0.68 |
| 98 | 5.96 | Cl 72% | 0.82 | 0.45 | 0.68 | 0.65 |
| 99 | 6.44 | Cl 86% | 0.48 | 0.16 | 2.05 | 0.90 |
| 100 | 6.44 | Cl 81% | 0.74 | 0.44 | 1.75 | 0.98 |
| 101 | 6.78 | Cl 78% | 0.67 | 0.52 | 0.89 | 0.70 |
| 102 | 6.94 | Cl 62% | 0.68 | 0.58 | 0.91 | 0.73 |
| 103 | 7.06 | Cl 71% | 0.59 | 0.64 | 0.74 | 0.66 |
| 104 | 7.26 | Cl 88% | 0.75 | 0.36 | 0.81 | 0.64 |
| 105 | 7.60 | Cl 73% | 0.80 | 0.82 | 1.20 | 0.94 |
| 106 | 7.61 | Cl 91% | 0.45 | 0.69 | 0.32 | 0.49 |
| 107 | 7.89 | Cl 86% | 0.88 | 0.75 | 1.15 | 0.93 |
| 108 | 7.92 | Cl 95% | 0.48 | 0.81 | −0.03 | 0.42 |
| 109 | 8.03 | Cl 78% | 0.47 | 0.46 | 0.41 | 0.45 |
| 110 | 8.17 | Cl 87% | 0.57 | 0.68 | 1.21 | 0.82 |
| 111 | 8.45 | Cl 97% | 0.50 | 0.73 | 0.35 | 0.53 |
| 112 | 8.49 | Cl 89% | 0.51 | 0.94 | 0.88 | 0.78 |
| 113 | 8.54 | Cl 90% | 0.53 | 0.96 | 0.80 | 0.76 |
| 114 | 8.70 | Cl 80% | 0.87 | 1.88 | −0.12 | 0.87 |
| 115 | 8.91 | Cl 86% | 0.67 | 0.52 | 0.77 | 0.65 |
| 116 | 9.16 | Cl 62% | 0.25 | 0.78 | 0.04 | 0.36 |
| 117 | 9.20 | Cl 63% | 0.14 | 0.55 | 0.58 | 0.42 |
| 118 | 9.23 | Cl 69% | 0.50 | 0.59 | 0.43 | 0.51 |
| 119 | 9.81 | Cl 56% | 0.40 | 0.43 | 0.53 | 0.45 |
| 120 | 9.94 | Cl 54% | 0.37 | 0.93 | −0.04 | 0.42 |

Over the whole mesh, with the branches numbered by frequency at each wave vector:

| Branch | Range (THz) | Mean γ | Its standard deviation | Heat capacity at 300 K (k) | Mostly |
| --- | --- | --- | --- | --- | --- |
| 1 | 0.09i to 0.58 | −0.49 | 1.11 | 0.983 | Cl 31% |
| 2 | 0.12 to 0.63 | 0.25 | 0.74 | 0.999 | Tl 29% |
| 3 | 0.28 to 0.71 | 0.35 | 0.69 | 0.999 | Cs 30% |
| 4 | 0.48 to 0.75 | 0.52 | 0.69 | 0.999 | Cs 30% |
| 5 | 0.61 to 0.79 | 0.98 | 0.72 | 0.999 | Cs 39% |
| 6 | 0.69 to 0.84 | 1.19 | 0.62 | 0.999 | Cs 37% |
| 7 | 0.75 to 0.88 | 0.95 | 0.61 | 0.999 | Tl 33% |
| 8 | 0.79 to 0.92 | 1.01 | 0.54 | 0.998 | Tl 34% |
| 9 | 0.84 to 0.97 | 0.79 | 0.71 | 0.998 | Tl 36% |
| 10 | 0.89 to 1.01 | 0.58 | 0.74 | 0.998 | Tl 37% |
| 11 | 0.94 to 1.05 | 1.05 | 0.63 | 0.998 | Tl 34% |
| 12 | 0.98 to 1.09 | 1.61 | 0.55 | 0.998 | Cs 37% |
| 13 | 1.01 to 1.12 | 1.68 | 0.56 | 0.998 | Cs 40% |
| 14 | 1.05 to 1.16 | 1.51 | 0.46 | 0.997 | Cs 37% |
| 15 | 1.09 to 1.21 | 1.60 | 0.35 | 0.997 | Cs 37% |
| 16 | 1.13 to 1.24 | 1.76 | 0.33 | 0.997 | Cs 39% |
| 17 | 1.17 to 1.27 | 1.67 | 0.31 | 0.997 | Cs 36% |
| 18 | 1.22 to 1.30 | 1.74 | 0.23 | 0.997 | Cs 35% |
| 19 | 1.25 to 1.33 | 1.61 | 0.29 | 0.996 | Cs 36% |
| 20 | 1.28 to 1.36 | 1.52 | 0.26 | 0.996 | Cs 34% |
| 21 | 1.32 to 1.40 | 1.52 | 0.28 | 0.996 | Cs 36% |
| 22 | 1.36 to 1.44 | 1.58 | 0.25 | 0.996 | Cs 36% |
| 23 | 1.39 to 1.47 | 1.53 | 0.29 | 0.996 | Cs 35% |
| 24 | 1.42 to 1.52 | 1.60 | 0.21 | 0.995 | Cs 33% |
| 25 | 1.46 to 1.53 | 1.60 | 0.26 | 0.995 | Cs 32% |
| 26 | 1.49 to 1.57 | 1.53 | 0.21 | 0.995 | Cs 30% |
| 27 | 1.52 to 1.60 | 1.52 | 0.25 | 0.995 | Cl 31% |
| 28 | 1.58 to 1.63 | 1.45 | 0.19 | 0.995 | Cl 32% |
| 29 | 1.62 to 1.69 | 1.51 | 0.17 | 0.994 | Cl 39% |
| 30 | 1.65 to 1.73 | 1.66 | 0.19 | 0.994 | Cl 38% |
| 31 | 1.68 to 1.77 | 1.68 | 0.19 | 0.994 | Cl 36% |
| 32 | 1.72 to 1.82 | 1.75 | 0.23 | 0.993 | Cl 38% |
| 33 | 1.77 to 1.86 | 1.70 | 0.23 | 0.993 | Cl 39% |
| 34 | 1.82 to 1.90 | 1.71 | 0.22 | 0.993 | Cl 41% |
| 35 | 1.88 to 1.94 | 1.64 | 0.18 | 0.992 | Cl 42% |
| 36 | 1.91 to 2.01 | 1.72 | 0.20 | 0.992 | Cl 46% |
| 37 | 1.94 to 2.03 | 1.79 | 0.16 | 0.992 | Cl 47% |
| 38 | 1.98 to 2.08 | 1.82 | 0.20 | 0.991 | Cl 48% |
| 39 | 2.04 to 2.11 | 1.78 | 0.22 | 0.991 | Cl 48% |
| 40 | 2.08 to 2.17 | 1.86 | 0.22 | 0.990 | Cl 47% |
| 41 | 2.11 to 2.23 | 1.97 | 0.20 | 0.990 | Cl 53% |
| 42 | 2.17 to 2.27 | 1.70 | 0.23 | 0.990 | Cl 52% |
| 43 | 2.21 to 2.31 | 1.61 | 0.29 | 0.989 | Cl 51% |
| 44 | 2.27 to 2.35 | 1.56 | 0.23 | 0.989 | Cl 53% |
| 45 | 2.31 to 2.40 | 1.45 | 0.18 | 0.988 | Cl 54% |
| 46 | 2.36 to 2.44 | 1.51 | 0.19 | 0.988 | Cl 56% |
| 47 | 2.38 to 2.47 | 1.59 | 0.20 | 0.987 | Cl 58% |
| 48 | 2.42 to 2.52 | 1.43 | 0.22 | 0.987 | Cl 57% |
| 49 | 2.46 to 2.56 | 1.47 | 0.21 | 0.987 | Cl 57% |
| 50 | 2.50 to 2.59 | 1.40 | 0.15 | 0.986 | Cl 57% |
| 51 | 2.55 to 2.64 | 1.36 | 0.15 | 0.986 | Cl 58% |
| 52 | 2.59 to 2.67 | 1.31 | 0.15 | 0.985 | Cl 57% |
| 53 | 2.63 to 2.70 | 1.29 | 0.13 | 0.985 | Cl 60% |
| 54 | 2.67 to 2.75 | 1.37 | 0.17 | 0.985 | Cl 63% |
| 55 | 2.71 to 2.78 | 1.37 | 0.14 | 0.984 | Cl 66% |
| 56 | 2.75 to 2.81 | 1.41 | 0.15 | 0.984 | Cl 71% |
| 57 | 2.78 to 2.85 | 1.40 | 0.12 | 0.983 | Cl 70% |
| 58 | 2.82 to 2.94 | 1.38 | 0.14 | 0.983 | Cl 62% |
| 59 | 2.91 to 3.00 | 1.31 | 0.10 | 0.982 | Cl 73% |
| 60 | 2.95 to 3.02 | 1.22 | 0.15 | 0.981 | Cl 75% |
| 61 | 2.99 to 3.05 | 1.22 | 0.15 | 0.981 | Cl 75% |
| 62 | 3.03 to 3.10 | 1.20 | 0.19 | 0.980 | Cl 71% |
| 63 | 3.13 to 3.21 | 1.27 | 0.06 | 0.979 | Cl 70% |
| 64 | 3.20 to 3.29 | 1.43 | 0.11 | 0.978 | Cl 77% |
| 65 | 3.28 to 3.32 | 1.24 | 0.19 | 0.977 | Cl 78% |
| 66 | 3.33 to 3.39 | 1.23 | 0.18 | 0.976 | Cl 75% |
| 67 | 3.37 to 3.44 | 1.16 | 0.23 | 0.976 | Cl 78% |
| 68 | 3.42 to 3.50 | 1.37 | 0.23 | 0.975 | Cl 76% |
| 69 | 3.46 to 3.55 | 1.17 | 0.29 | 0.974 | Cl 77% |
| 70 | 3.54 to 3.60 | 1.08 | 0.08 | 0.973 | Cl 78% |
| 71 | 3.59 to 3.66 | 1.21 | 0.06 | 0.972 | Cl 75% |
| 72 | 3.64 to 3.74 | 1.10 | 0.11 | 0.971 | Cl 73% |
| 73 | 3.73 to 3.81 | 1.19 | 0.07 | 0.970 | Cl 73% |
| 74 | 3.78 to 3.84 | 1.47 | 0.06 | 0.970 | Cl 76% |
| 75 | 3.83 to 3.88 | 1.41 | 0.13 | 0.969 | Cl 74% |
| 76 | 3.94 to 3.99 | 0.75 | 0.04 | 0.967 | Cl 83% |
| 77 | 3.98 to 4.09 | 0.71 | 0.06 | 0.966 | Cl 78% |
| 78 | 4.07 to 4.16 | 0.81 | 0.08 | 0.964 | Cl 83% |
| 79 | 4.14 to 4.22 | 1.10 | 0.10 | 0.963 | Cl 88% |
| 80 | 4.28 to 4.35 | 0.98 | 0.07 | 0.961 | Cl 83% |
| 81 | 4.36 to 4.42 | 0.79 | 0.06 | 0.960 | Cl 87% |
| 82 | 4.43 to 4.48 | 0.88 | 0.15 | 0.959 | Cl 86% |
| 83 | 4.46 to 4.55 | 1.17 | 0.15 | 0.958 | Cl 88% |
| 84 | 4.55 to 4.60 | 1.04 | 0.10 | 0.957 | Cl 88% |
| 85 | 4.57 to 4.66 | 1.00 | 0.10 | 0.956 | Cl 84% |
| 86 | 4.62 to 4.72 | 0.91 | 0.13 | 0.955 | Cl 85% |
| 87 | 4.67 to 4.76 | 0.59 | 0.09 | 0.954 | Cl 83% |
| 88 | 4.73 to 4.79 | 0.94 | 0.08 | 0.953 | Cl 89% |
| 89 | 4.90 to 5.00 | 0.71 | 0.07 | 0.950 | Cl 76% |
| 90 | 4.95 to 5.05 | 0.78 | 0.06 | 0.949 | Cl 78% |
| 91 | 5.03 to 5.08 | 0.71 | 0.04 | 0.947 | Cl 85% |
| 92 | 5.24 to 5.33 | 0.81 | 0.05 | 0.943 | Cl 88% |
| 93 | 5.30 to 5.44 | 0.69 | 0.07 | 0.941 | Cl 88% |
| 94 | 5.47 to 5.52 | 0.82 | 0.04 | 0.938 | Cl 92% |
| 95 | 5.61 to 5.70 | 0.60 | 0.12 | 0.935 | Cl 92% |
| 96 | 5.74 to 5.86 | 0.73 | 0.05 | 0.931 | Cl 86% |
| 97 | 5.81 to 5.93 | 0.71 | 0.04 | 0.929 | Cl 86% |
| 98 | 5.92 to 6.10 | 0.76 | 0.11 | 0.927 | Cl 83% |
| 99 | 6.42 to 6.45 | 0.78 | 0.07 | 0.916 | Cl 88% |
| 100 | 6.45 to 6.65 | 0.79 | 0.15 | 0.913 | Cl 76% |
| 101 | 6.70 to 6.84 | 0.91 | 0.14 | 0.908 | Cl 78% |
| 102 | 6.93 to 7.04 | 0.65 | 0.04 | 0.902 | Cl 68% |
| 103 | 7.06 to 7.31 | 0.73 | 0.04 | 0.897 | Cl 71% |
| 104 | 7.25 to 7.46 | 0.67 | 0.05 | 0.893 | Cl 81% |
| 105 | 7.48 to 7.61 | 0.75 | 0.10 | 0.887 | Cl 80% |
| 106 | 7.55 to 7.69 | 0.63 | 0.08 | 0.885 | Cl 86% |
| 107 | 7.89 to 7.92 | 0.50 | 0.13 | 0.877 | Cl 93% |
| 108 | 7.92 to 7.98 | 0.65 | 0.11 | 0.876 | Cl 86% |
| 109 | 7.96 to 8.04 | 0.54 | 0.10 | 0.874 | Cl 80% |
| 110 | 8.17 to 8.41 | 0.84 | 0.03 | 0.866 | Cl 85% |
| 111 | 8.43 to 8.47 | 0.59 | 0.06 | 0.861 | Cl 95% |
| 112 | 8.48 to 8.53 | 0.85 | 0.15 | 0.859 | Cl 88% |
| 113 | 8.53 to 8.59 | 0.69 | 0.15 | 0.858 | Cl 93% |
| 114 | 8.68 to 8.73 | 0.83 | 0.02 | 0.853 | Cl 81% |
| 115 | 8.84 to 8.93 | 0.67 | 0.01 | 0.847 | Cl 88% |
| 116 | 9.12 to 9.17 | 0.43 | 0.05 | 0.839 | Cl 64% |
| 117 | 9.17 to 9.22 | 0.44 | 0.04 | 0.838 | Cl 65% |
| 118 | 9.23 to 9.32 | 0.39 | 0.07 | 0.835 | Cl 63% |
| 119 | 9.82 to 9.88 | 0.45 | 0.00 | 0.816 | Cl 56% |
| 120 | 9.94 to 10.03 | 0.42 | 0.00 | 0.812 | Cl 54% |

#### Expansion to first order

Warming at a fixed cell builds up a thermal pressure, positive in compression, whose slope with temperature is Σ c·γᵢ/V over the modes, where c is a mode's heat capacity. Letting the cell yield turns that into α = S·Σ c·γ/V. At 300 K, Cv = 2.8782 k per atom and V = 29.883 Å³ per atom, so Cv/V = 1.3298 MPa/K.

| Direction | γ, weighted by heat capacity | Thermal pressure's slope (MPa/K) | α (10⁻⁶/K) |
| --- | --- | --- | --- |
| xx | 1.103 | 1.467 | 18.90 |
| yy | 1.233 | 1.640 | 36.81 |
| zz | 1.103 | 1.467 | 28.60 |
| yz | 0.232 | 0.308 | 61.31 |
| xz | −0.324 | −0.431 | −68.56 |
| xy | 0.095 | 0.126 | 22.60 |

The first three add up to a volume coefficient of 84.3×10⁻⁶/K, and the shears are engineering strains. The tensor's principal values are −24.8, 39.7, 69.4×10⁻⁶/K. Zero-point motion alone swells the static cell by 0.66% in volume. The heat capacity at constant pressure adds T·V·α·C·α, which is 0.1177 k per atom at 300 K.

| T (K) | γ = αBV/Cv | α along a (10⁻⁶/K) | along b | along c | α volume | Volume over the static one (%) | Cp (J/(K mol of atoms)) |
| --- | --- | --- | --- | --- | --- | --- | --- |
| 30 | 1.204 | −1.21 | 19.75 | 22.90 | 28.73 | 0.694 | 7.497 |
| 40 | 1.236 | 2.98 | 23.10 | 27.85 | 39.87 | 0.729 | 10.150 |
| 50 | 1.235 | 6.25 | 25.51 | 31.48 | 48.42 | 0.773 | 12.355 |
| 75 | 1.203 | 11.37 | 29.44 | 37.07 | 62.29 | 0.913 | 16.383 |
| 100 | 1.172 | 14.10 | 31.84 | 39.99 | 70.14 | 1.080 | 19.002 |
| 125 | 1.150 | 15.70 | 33.41 | 41.65 | 74.91 | 1.261 | 20.750 |
| 150 | 1.135 | 16.69 | 34.48 | 42.67 | 77.97 | 1.453 | 21.954 |
| 200 | 1.118 | 17.79 | 35.77 | 43.77 | 81.47 | 1.852 | 23.450 |
| 250 | 1.109 | 18.35 | 36.46 | 44.32 | 83.27 | 2.265 | 24.326 |
| 300 | 1.104 | 18.67 | 36.87 | 44.63 | 84.31 | 2.684 | 24.910 |
| 350 | 1.100 | 18.87 | 37.13 | 44.82 | 84.96 | 3.107 | 25.341 |
| 400 | 1.098 | 19.00 | 37.30 | 44.95 | 85.38 | 3.533 | 25.686 |
| 450 | 1.097 | 19.09 | 37.42 | 45.03 | 85.68 | 3.961 | 25.978 |

Under 30 K the mesh is too coarse for the few modes that count. By 500 K the strain from warming has passed 1.7% in the mean or 3% in one direction, and a theory of first order gives no value.

#### The quasi-harmonic approximation over volume

At each of these volumes the cell's shape and the atoms were relaxed in the static potential, and the phonons were calculated again. Energies are in meV per atom, the static one being measured from the static minimum.

| Change (%) | Volume (Å³/atom) | Static energy | Static pressure (GPa) | Lowest mode (THz) | Mean (THz) | Phonons' free energy at 0 K | 300 K | 600 K | 900 K | In the fit |
| --- | --- | --- | --- | --- | --- | --- | --- | --- | --- | --- |
| −3.5 | 28.837 | 2.17 | 0.694 | 0.09i | 3.862 | 23.96 | −54.42 | −218.95 | −423.49 | yes |
| −2.0 | 29.285 | 0.68 | 0.375 | 0.09i | 3.801 | 23.58 | −55.99 | −222.04 | −428.11 | yes |
| −1.0 | 29.584 | 0.17 | 0.181 | 0.10i | 3.763 | 23.34 | −56.93 | −223.87 | −430.83 | yes |
| 0.0 | 29.883 | 0.00 | 0.000 | 0.09i | 3.727 | 23.12 | −57.76 | −225.49 | −433.26 | yes |
| 1.0 | 30.182 | 0.16 | −0.168 | 0.08i | 3.693 | 22.91 | −58.69 | −227.32 | −435.99 | yes |
| 2.0 | 30.481 | 0.62 | −0.322 | 0.10i | 3.659 | 22.70 | −59.55 | −228.99 | −438.47 | yes |
| 3.5 | 30.929 | 1.82 | −0.533 | 0.10i | 3.608 | 22.38 | −61.17 | −232.19 | −443.26 | yes |
| 5.0 | 31.377 | 3.57 | −0.716 | 0.11i | 3.566 | 22.12 | −62.33 | −234.46 | −446.66 | yes |
| 7.0 | 31.975 | 6.64 | −0.920 | 0.12i | 3.514 | 21.80 | −63.91 | −237.57 | −451.31 | no |
| 9.5 | 32.722 | 11.44 | −1.133 | 0.14i | 3.453 | 21.42 | −66.05 | −241.77 | −457.59 | no |

Modes that are imaginary or under 0.1 THz are left out of the sums, and take their entropy with them. So the fit uses the longest run of volumes round the static one in which a real lowest mode keeps a third of its frequency, the share that is left out changes by under 0.05%, the cell relaxed, and the results lie on smooth curves.

The static energy is fitted by a third-order Birch–Murnaghan curve, which gives the calculated pressures within 0.01 GPa, and the phonons' free energy by a parabola, which misses it at 300 K by at most 0.148 meV per atom. Their sum F is least at the equilibrium volume. There B = V·∂²F/∂V², α = (∂s/∂V)/B with s the entropy, and Cp = Cv + T·V·B·α².

| T (K) | Volume (Å³/atom) | B (GPa) | α volume (10⁻⁶/K) | The same to first order | Cp (J/(K mol of atoms)) |
| --- | --- | --- | --- | --- | --- |
| 0 | 30.0873 | 17.1 | 0.0 | 0.0 | 0.000 |
| 50 | 30.1286 | 16.8 | 57.0 | 48.4 | 12.428 |
| 75 | 30.1775 | 16.6 | 72.3 | 62.3 | 16.436 |
| 100 | 30.2359 | 16.4 | 81.4 | 70.1 | 19.036 |
| 125 | 30.3001 | 16.1 | 87.5 | 74.9 | 20.768 |
| 150 | 30.3680 | 15.9 | 91.8 | 78.0 | 21.957 |
| 200 | 30.5128 | 15.4 | 98.0 | 81.5 | 23.434 |
| 250 | 30.6665 | 15.0 | 102.6 | 83.3 | 24.303 |
| 300 | 30.8271 | 14.5 | 106.6 | 84.3 | 24.891 |
| 350 | 30.9948 | 14.0 | 110.3 | 85.0 | 25.340 |
| 400 | 31.1694 | 13.5 | 114.1 | 85.4 | 25.715 |
| 450 | 31.3504 | 13.1 | 117.9 | 85.7 | 26.050 |

By 500 K the least free energy has left the volumes in the fit, and no value is given.

#### Error bars

The first-order calculation was repeated with a supercell of 80 atoms, a mesh of 8×4×4 and strains of ±1.0%. Its lowest mode is 0.25i THz. At 300 K the two runs give the following.

| Run | α along a (10⁻⁶/K) | along b | along c | α volume | γ = αBV/Cv | Static B (GPa) | Cp (J/(K mol of atoms)) | Entropy (J/(K mol of atoms)) |
| --- | --- | --- | --- | --- | --- | --- | --- | --- |
| Main | 18.67 | 36.87 | 44.63 | 84.31 | 1.10 | 17.41 | 24.91 | 44.57 |
| Repeated | 23.77 | 47.39 | 33.82 | 89.88 | 1.18 | 17.42 | 24.89 | 44.67 |

The fit over volume was repeated without an outer volume.

| Fit | B (GPa) | α volume (10⁻⁶/K) |
| --- | --- | --- |
| All volumes | 14.50 | 106.57 |
| Without the largest | 13.88 | 116.20 |

The potential was tested against r²SCAN+rVV10 (with parallel spins, and U = 2.20 eV on Co, from the calculation of U) in a cell of 40 atoms of ordering F3-6, at rest and with every atom moved at random by about 0.06 Å along each axis, one way and then the opposite way. The part of the forces that changes sign is harmonic, and the part that keeps its sign is anharmonic.

| Part | DFT's rms force (eV/Å) | The potential's over DFT's, by least squares | Rms miss |
| --- | --- | --- | --- |
| Harmonic | 0.3965 | 0.99 | 6% |
| Anharmonic | 0.1029 | 1.01 | 4% |

Scaling each set of constants to match DFT gives a further row. The expansion goes as the cubic constants over the square of the harmonic ones, γ as their plain ratio, B as the harmonic ones, and the entropy as −1.5R times their logarithm.

| Value | Source | Arithmetic | Change |
| --- | --- | --- | --- |
| Volume expansion, first order (10⁻⁶/K) | supercell, mesh and strain | 89.88 − 84.31 | 5.57 |
| Volume expansion, first order (10⁻⁶/K) | the two theories | 106.57 − 84.31 | 22.26 |
| Volume expansion, first order (10⁻⁶/K) | the overall force ratio to DFT | 84.31 × (0.99²/1.01 − 1) | −2.50 |
| Volume expansion, quasi-harmonic over volume (10⁻⁶/K) | the two theories | 84.31 − 106.57 | −22.26 |
| Volume expansion, quasi-harmonic over volume (10⁻⁶/K) | the fit's range | 116.20 − 106.57 | 9.63 |
| Volume expansion, quasi-harmonic over volume (10⁻⁶/K) | the overall force ratio to DFT | 106.57 × (0.99²/1.01 − 1) | −3.15 |
| Grüneisen parameter, αBV/Cv | supercell, mesh and strain | 1.18 − 1.10 | 0.08 |
| Grüneisen parameter, αBV/Cv | the two theories | 22.26 × 0.0131, which is BV/Cv in 10⁶ K | 0.29 |
| Grüneisen parameter, αBV/Cv | the overall force ratio to DFT | 1.10 × (0.99/1.01 − 1) | −0.02 |
| Cp (J/(K mol of atoms)) | supercell, mesh and strain | 24.89 − 24.91 | −0.02 |
| Cp (J/(K mol of atoms)) | the expansion's bar | 2 × 23.08/134.00 × 0.98, which is Cp − Cv; 134.00 is the sum of the principal expansions without their signs | 0.34 |
| Vibrational entropy (J/(K mol of atoms)) | supercell, mesh and strain | 44.67 − 44.57 | 0.10 |
| Vibrational entropy (J/(K mol of atoms)) | the overall force ratio to DFT | 1.5R × ln 0.99 | −0.13 |
| Static bulk modulus (GPa) | supercell, mesh and strain | 17.42 − 17.41 | 0.01 |
| Static bulk modulus (GPa) | the overall force ratio to DFT | 17.41 × (1/0.99 − 1) | 0.18 |
| Bulk modulus, quasi-harmonic over volume (GPa) | the fit's range | 13.88 − 14.50 | −0.62 |
| Bulk modulus, quasi-harmonic over volume (GPa) | the overall force ratio to DFT | 14.50 × (1/0.99 − 1) | 0.15 |

A value's bar is the root of the sum of the squares of its changes, and at least one in the last place that is printed.

### The polymorph's values

| At 300 K | Value | Error bar | The bar covers | Spread among orderings |
| --- | --- | --- | --- | --- |
| Volume expansion, first order (10⁻⁶/K) | 91.4 | ±8.1 | supercell, mesh and strain; the two theories; the overall force ratio to DFT (for some orderings) | 4.4 |
| Volume expansion, quasi-harmonic over volume (10⁻⁶/K) | 97.8 | ±13.9 | the two theories; the fit's range; the overall force ratio to DFT (for some orderings) | 5.4 |
| Grüneisen parameter, αBV/Cv | 1.21 | ±0.11 | supercell, mesh and strain; the two theories; the overall force ratio to DFT (for some orderings) | 0.07 |
| Cp (J/(K mol of atoms)) | 24.91 | ±0.14 | supercell, mesh and strain; the expansion's bar | 0.00 |
| Vibrational entropy (J/(K mol of atoms)) | 44.47 | ±0.05 | supercell, mesh and strain; the overall force ratio to DFT (for some orderings) | 0.06 |
| Static bulk modulus (GPa) | 17.7 | ±0.1 | supercell, mesh and strain; the overall force ratio to DFT (for some orderings) | 0.2 |
| Bulk modulus, quasi-harmonic over volume (GPa) | 15.6 | ±0.8 | the fit's range; the overall force ratio to DFT (for some orderings) | 0.7 |
| Cp (J/(g K)) | 0.359 | ±0.002 | supercell, mesh and strain; the expansion's bar | 0.000 |
| Debye temperature of the hot limit, from the mean square frequency (K) | 278 | not calculated | nothing | 0 |

The linear expansion of ordering F3-1 at 300 K, to first order and in 10⁻⁶/K, is:

| Run | Along a | Along b | Along c | Least principal value | Middle | Greatest |
| --- | --- | --- | --- | --- | --- | --- |
| Main | 39.5 | 28.0 | 35.6 | 7.8 | 24.5 | 61.7 |
| Repeated with other settings | 40.0 | 29.4 | 29.6 | 4.1 | 26.3 | 61.2 |

As a test, six supercells were drawn from the harmonic phonons' own distribution of displacements, with zero-point motion. This is the rms force that the harmonic constants miss in them, as a share of the whole, at the first of 100, 300 and 600 K where it passes 40%. A large share need not shift an element's mean frequency much.

| T (K) | All atoms of ordering F3-1 | Cl | Co | Rb | Cs | Tl |
| --- | --- | --- | --- | --- | --- | --- |
| 300 | 40% | 40% | 37% | 50% | 54% | 35% |

| T (K) | All atoms of ordering F3-6 | Cl | Co | Rb | Cs | Tl |
| --- | --- | --- | --- | --- | --- | --- |
| 300 | 48% | 47% | 47% | 63% | 58% | 37% |

Each error bar is the weighted mean of the orderings' own. No bar covers anharmonicity beyond the quasi-harmonic level or the functional's error. The test against DFT enters only as overall ratios of the forces in a fixed cell, and strains nothing, so the potential's error can be far over these bars, most of all in the bulk modulus. The potential has no spins, so magnetic order, its heat capacity and its coupling to the lattice are left out. With the force constants interpolated between the supercell's own wave vectors, ordering F3-6 has imaginary modes down to 0.10i THz, which are left out of any sum that meets them. At q = (0, 0, −1/4) in the conventional cell's reciprocal axes, interpolation gives 0.10i THz, and a supercell that holds that wave vector gives 0.22 THz. So that mode is an artefact of the interpolation. In ordering F3-1 40% of the rms force at 300 K isn't harmonic, so its values at that temperature and above are rough. In ordering F3-6 48% of the rms force at 300 K isn't harmonic, so its values at that temperature and above are rough. No separate long-range electric term is added to the phonons, so the splitting of longitudinal from transverse optical modes is missing at Γ and rough near it. Values above room temperature assume that the phase survives.

## Thermal conductivity of the lattice of polymorph F3

The phonons here are calculated in the learned interatomic potential that was used for the structure search.

Phonons carry heat in two ways. Each mode travels as a particle until it is scattered, which gives κ = Σ c·v·v·τ/V from its heat capacity c, group velocity v and lifetime τ. Where branches lie closer together than their widths, heat also passes between them like a wave. That second part, the coherence, comes from the terms of the Green–Kubo formula that join two different branches at one wave vector, each weighted by a Lorentzian of their difference in frequency with the sum of their widths. It is negligible in simple crystals, but its share grows with temperature, and it can dominate in large or soft cells. Both need the modes' widths, and so the cubic part of the energy.

Polymorph F3 is an ensemble of orderings. The values are for ordering F3-1 (P1, 40 atoms) and ordering F3-6 (P1, 40 atoms), which stand for 71% and 27% of its weight at 300 K, each for itself and for any uncalculated orderings that are assigned to it. Its values are their averages with those weights, scaled to add up to one, at every temperature, and a spread is their weighted standard deviation. Each is a periodic ordering, so disorder within a crystal isn't included.

### Ordering F3-1

The structure (40 atoms in the primitive cell) is at rest in the potential, and its harmonic constants come from a supercell of 1600 atoms.

#### How anharmonic it is

Six supercells were drawn at each temperature from the harmonic phonons' own distribution of displacements, with zero-point motion and without modes under 0.3 THz. The measure is the rms of the force that the harmonic constants miss, over the rms of the whole force. The test's supercell is smaller than the phonons', and has harmonic constants of its own. Perturbation theory is taken here to be rough where that passes 0.4.

| T (K) | All atoms | Cl | Co | Rb | Cs | Tl |
| --- | --- | --- | --- | --- | --- | --- |
| 100 | 0.229 | 0.225 | 0.232 | 0.279 | 0.320 | 0.210 |
| 300 | 0.403 | 0.397 | 0.374 | 0.499 | 0.538 | 0.354 |
| 600 | 0.571 | 0.554 | 0.539 | 0.704 | 0.684 | 0.507 |

#### Third-order force constants

Each atom of the primitive cell was moved by ±0.03 Å along each axis, together with each atom within 6.74 Å of it, in a supercell of 80 atoms. That took 63,720 supercells. From the force F on a third atom, Φ = −[F(+,+) − F(+,−) − F(−,+) + F(−,−)]/(4h²), where h is the step. The constants were kept for the 46,888 ordered sets of three atoms, the first in the primitive cell, that all lie within that range of one another. They should not depend on the order of the three, and averaging over the orders changed them by 1.80%. They should also sum to zero over any one atom, since moving the whole crystal costs nothing. The cut-off breaks that rule slightly, and restoring it changed them by 0.88%.

#### Widths

A mode decays into two others, or merges with one, at a rate given by the golden rule, and its width is that rate over 2π. The sum runs over a mesh of 112 wave vectors, of which 58 are distinct, with tetrahedra for the conservation of energy. Natural isotopes add a width that doesn't depend on temperature. Widths here are full widths in THz, and a lifetime is τ = 1/(2π × width). These are the optical modes at Γ. The rule fails for a mode that is wider than its frequency, and overstates the isotopes' width in a flat branch. No separate long-range electric term is added to the phonons, so the splitting of longitudinal from transverse optical modes is missing at Γ and rough near it.

| Mode | THz | Width at 100 K | 300 K | 600 K | From isotopes | Lifetime at 300 K (ps) |
| --- | --- | --- | --- | --- | --- | --- |
| 4 | 0.55 | 0.0373 | 0.1166 | 0.2343 | 0.0000 | 1.36 |
| 5 | 0.75 | 0.0523 | 0.1643 | 0.3301 | 0.0000 | 0.969 |
| 6 | 0.77 | 0.0484 | 0.1525 | 0.3064 | 0.0000 | 1.04 |
| 7 | 0.81 | 0.0670 | 0.2105 | 0.4229 | 0.0000 | 0.756 |
| 8 | 0.88 | 0.0886 | 0.2767 | 0.5556 | 0.0001 | 0.575 |
| 9 | 0.92 | 0.0486 | 0.1559 | 0.3140 | 0.0000 | 1.02 |
| 10 | 0.96 | 0.0342 | 0.1089 | 0.2192 | 0.0000 | 1.46 |
| 11 | 1.00 | 0.0448 | 0.1413 | 0.2841 | 0.0000 | 1.13 |
| 12 | 1.02 | 0.0530 | 0.1705 | 0.3435 | 0.0001 | 0.933 |
| 13 | 1.04 | 0.0497 | 0.1572 | 0.3161 | 0.0000 | 1.01 |
| 14 | 1.09 | 0.0767 | 0.2413 | 0.4849 | 0.0001 | 0.659 |
| 15 | 1.15 | 0.0519 | 0.1658 | 0.3337 | 0.0001 | 0.960 |
| 16 | 1.20 | 0.0411 | 0.1325 | 0.2670 | 0.0001 | 1.20 |
| 17 | 1.23 | 0.0764 | 0.2407 | 0.4838 | 0.0001 | 0.661 |
| 18 | 1.28 | 0.0994 | 0.3129 | 0.6289 | 0.0001 | 0.508 |
| 19 | 1.31 | 0.0864 | 0.2743 | 0.5519 | 0.0001 | 0.580 |
| 20 | 1.32 | 0.0940 | 0.2954 | 0.5936 | 0.0003 | 0.538 |
| 21 | 1.35 | 0.0515 | 0.1647 | 0.3316 | 0.0001 | 0.966 |
| 22 | 1.39 | 0.0498 | 0.1578 | 0.3174 | 0.0002 | 1.01 |
| 23 | 1.41 | 0.0539 | 0.1724 | 0.3471 | 0.0001 | 0.922 |
| 24 | 1.46 | 0.0650 | 0.2043 | 0.4106 | 0.0003 | 0.778 |
| 25 | 1.48 | 0.0836 | 0.2636 | 0.5300 | 0.0002 | 0.603 |
| 26 | 1.49 | 0.0697 | 0.2183 | 0.4386 | 0.0002 | 0.729 |
| 27 | 1.55 | 0.1028 | 0.3220 | 0.6468 | 0.0005 | 0.494 |
| 28 | 1.61 | 0.0997 | 0.3143 | 0.6320 | 0.0004 | 0.506 |
| 29 | 1.62 | 0.1098 | 0.3451 | 0.6938 | 0.0002 | 0.461 |
| 30 | 1.69 | 0.0652 | 0.2045 | 0.4109 | 0.0002 | 0.778 |
| 31 | 1.72 | 0.0934 | 0.2907 | 0.5837 | 0.0003 | 0.547 |
| 32 | 1.78 | 0.0841 | 0.2620 | 0.5262 | 0.0002 | 0.607 |
| 33 | 1.82 | 0.1553 | 0.4772 | 0.9569 | 0.0004 | 0.333 |
| 34 | 1.88 | 0.1113 | 0.3494 | 0.7023 | 0.0002 | 0.455 |
| 35 | 1.91 | 0.1161 | 0.3692 | 0.7430 | 0.0005 | 0.430 |
| 36 | 1.91 | 0.0891 | 0.2813 | 0.5656 | 0.0004 | 0.565 |
| 37 | 1.98 | 0.0957 | 0.2969 | 0.5961 | 0.0017 | 0.533 |
| 38 | 2.02 | 0.1400 | 0.4294 | 0.8609 | 0.0010 | 0.370 |
| 39 | 2.06 | 0.1113 | 0.3459 | 0.6945 | 0.0007 | 0.459 |
| 40 | 2.10 | 0.0791 | 0.2497 | 0.5022 | 0.0002 | 0.637 |
| 41 | 2.18 | 0.1101 | 0.3405 | 0.6832 | 0.0026 | 0.464 |
| 42 | 2.23 | 0.1348 | 0.4163 | 0.8353 | 0.0024 | 0.380 |
| 43 | 2.28 | 0.1144 | 0.3576 | 0.7185 | 0.0018 | 0.443 |
| 44 | 2.35 | 0.1016 | 0.3153 | 0.6330 | 0.0008 | 0.504 |
| 45 | 2.37 | 0.1215 | 0.3797 | 0.7630 | 0.0021 | 0.417 |
| 46 | 2.40 | 0.1008 | 0.3183 | 0.6405 | 0.0023 | 0.496 |
| 47 | 2.45 | 0.1486 | 0.4526 | 0.9070 | 0.0046 | 0.348 |
| 48 | 2.47 | 0.1041 | 0.3227 | 0.6478 | 0.0009 | 0.492 |
| 49 | 2.50 | 0.1008 | 0.3098 | 0.6215 | 0.0021 | 0.510 |
| 50 | 2.51 | 0.1829 | 0.5546 | 1.1108 | 0.0025 | 0.286 |
| 51 | 2.54 | 0.1099 | 0.3424 | 0.6878 | 0.0023 | 0.462 |
| 52 | 2.60 | 0.1282 | 0.3971 | 0.7973 | 0.0027 | 0.398 |
| 53 | 2.64 | 0.1400 | 0.4324 | 0.8679 | 0.0021 | 0.366 |
| 54 | 2.68 | 0.1269 | 0.3956 | 0.7946 | 0.0012 | 0.401 |
| 55 | 2.72 | 0.1165 | 0.3589 | 0.7202 | 0.0019 | 0.441 |
| 56 | 2.75 | 0.1404 | 0.4374 | 0.8792 | 0.0021 | 0.362 |
| 57 | 2.80 | 0.1992 | 0.5976 | 1.1957 | 0.0055 | 0.264 |
| 58 | 2.87 | 0.1443 | 0.4429 | 0.8883 | 0.0022 | 0.358 |
| 59 | 2.92 | 0.2054 | 0.6183 | 1.2376 | 0.0000 | 0.257 |
| 60 | 2.96 | 0.1197 | 0.3703 | 0.7435 | 0.0001 | 0.430 |
| 61 | 2.96 | 0.1705 | 0.5161 | 1.0339 | 0.0064 | 0.305 |
| 62 | 3.05 | 0.1500 | 0.4583 | 0.9190 | 0.0156 | 0.336 |
| 63 | 3.12 | 0.1151 | 0.3608 | 0.7255 | 0.0031 | 0.437 |
| 64 | 3.18 | 0.1172 | 0.3594 | 0.7211 | 0.0268 | 0.412 |
| 65 | 3.29 | 0.1468 | 0.4426 | 0.8863 | 0.0131 | 0.349 |
| 66 | 3.33 | 0.1479 | 0.4514 | 0.9048 | 0.0053 | 0.349 |
| 67 | 3.38 | 0.1267 | 0.3812 | 0.7632 | 0.0015 | 0.416 |
| 68 | 3.42 | 0.1454 | 0.4511 | 0.9061 | 0.0096 | 0.345 |
| 69 | 3.51 | 0.1567 | 0.4813 | 0.9658 | 0.0121 | 0.323 |
| 70 | 3.54 | 0.1665 | 0.5040 | 1.0098 | 0.0081 | 0.311 |
| 71 | 3.64 | 0.1161 | 0.3722 | 0.7509 | 0.0104 | 0.416 |
| 72 | 3.68 | 0.1381 | 0.4147 | 0.8301 | 0.0086 | 0.376 |
| 73 | 3.69 | 0.1300 | 0.4046 | 0.8133 | 0.0061 | 0.388 |
| 74 | 3.73 | 0.1465 | 0.4635 | 0.9336 | 0.0031 | 0.341 |
| 75 | 3.79 | 0.1483 | 0.4346 | 0.8676 | 0.0430 | 0.333 |
| 76 | 3.97 | 0.2222 | 0.6510 | 1.2997 | 0.0083 | 0.241 |
| 77 | 4.07 | 0.1616 | 0.4741 | 0.9466 | 0.0054 | 0.332 |
| 78 | 4.08 | 0.2026 | 0.5857 | 1.1675 | 0.0241 | 0.261 |
| 79 | 4.13 | 0.1536 | 0.4524 | 0.9038 | 0.0000 | 0.352 |
| 80 | 4.21 | 0.1501 | 0.4377 | 0.8736 | 0.0744 | 0.311 |
| 81 | 4.32 | 0.1098 | 0.3355 | 0.6735 | 0.0275 | 0.438 |
| 82 | 4.37 | 0.1240 | 0.3777 | 0.7577 | 0.0004 | 0.421 |
| 83 | 4.45 | 0.1143 | 0.3490 | 0.7004 | 0.0112 | 0.442 |
| 84 | 4.52 | 0.1318 | 0.4081 | 0.8203 | 0.0000 | 0.390 |
| 85 | 4.57 | 0.2316 | 0.6879 | 1.3762 | 0.0089 | 0.228 |
| 86 | 4.65 | 0.1064 | 0.3138 | 0.6273 | 0.0384 | 0.452 |
| 87 | 4.68 | 0.1184 | 0.3491 | 0.6980 | 0.0290 | 0.421 |
| 88 | 4.75 | 0.1548 | 0.4653 | 0.9320 | 0.0490 | 0.309 |
| 89 | 4.94 | 0.0846 | 0.2524 | 0.5050 | 0.0279 | 0.568 |
| 90 | 4.98 | 0.1168 | 0.3425 | 0.6841 | 0.0191 | 0.440 |
| 91 | 5.05 | 0.1049 | 0.3161 | 0.6332 | 0.0347 | 0.454 |
| 92 | 5.26 | 0.1734 | 0.5093 | 1.0175 | 0.0558 | 0.282 |
| 93 | 5.37 | 0.1297 | 0.3789 | 0.7565 | 0.0598 | 0.363 |
| 94 | 5.55 | 0.1657 | 0.5053 | 1.0139 | 0.1112 | 0.258 |
| 95 | 5.62 | 0.1759 | 0.5159 | 1.0307 | 0.0330 | 0.290 |
| 96 | 5.80 | 0.1486 | 0.4281 | 0.8534 | 0.0759 | 0.316 |
| 97 | 5.91 | 0.2386 | 0.6663 | 1.3236 | 0.0080 | 0.236 |
| 98 | 5.96 | 0.2173 | 0.6210 | 1.2370 | 0.0056 | 0.254 |
| 99 | 6.47 | 0.1995 | 0.5573 | 1.1070 | 0.1117 | 0.238 |
| 100 | 6.48 | 0.1476 | 0.4281 | 0.8541 | 0.0167 | 0.358 |
| 101 | 6.75 | 0.2153 | 0.5946 | 1.1794 | 0.0323 | 0.254 |
| 102 | 6.85 | 0.1584 | 0.4352 | 0.8631 | 0.0719 | 0.314 |
| 103 | 6.95 | 0.2105 | 0.5635 | 1.1138 | 0.0059 | 0.280 |
| 104 | 6.96 | 0.1867 | 0.5107 | 1.0122 | 0.0060 | 0.308 |
| 105 | 7.41 | 0.2161 | 0.5701 | 1.1247 | 0.0099 | 0.274 |
| 106 | 7.57 | 0.1906 | 0.4876 | 0.9585 | 0.0820 | 0.279 |
| 107 | 7.89 | 0.0976 | 0.2660 | 0.5268 | 0.1794 | 0.357 |
| 108 | 7.96 | 0.0912 | 0.2488 | 0.4930 | 0.0753 | 0.491 |
| 109 | 8.00 | 0.1163 | 0.3061 | 0.6038 | 0.0693 | 0.424 |
| 110 | 8.10 | 0.1429 | 0.3769 | 0.7435 | 0.0000 | 0.422 |
| 111 | 8.32 | 0.1710 | 0.4388 | 0.8623 | 0.0709 | 0.312 |
| 112 | 8.41 | 0.0642 | 0.1656 | 0.3259 | 0.0030 | 0.944 |
| 113 | 8.50 | 0.0556 | 0.1526 | 0.3027 | the rule fails | none |
| 114 | 8.86 | 0.0576 | 0.1449 | 0.2842 | 0.2572 | 0.396 |
| 115 | 8.89 | 0.0672 | 0.1788 | 0.3529 | 0.1323 | 0.512 |
| 116 | 8.96 | 0.0689 | 0.1766 | 0.3473 | 0.0000 | 0.901 |
| 117 | 9.22 | 0.0671 | 0.1800 | 0.3556 | 0.2389 | 0.380 |
| 118 | 9.25 | 0.0595 | 0.1574 | 0.3104 | 0.0659 | 0.713 |
| 119 | 9.83 | 0.0471 | 0.1233 | 0.2426 | 0.0000 | 1.29 |
| 120 | 9.95 | 0.0520 | 0.1297 | 0.2537 | 0.0000 | 1.23 |

Over the whole mesh at 300 K, with the branches numbered by frequency and the means weighted by heat capacity:

| Branch | Mean THz | Heat capacity (kJ/(m³ K)) | Mean speed (km/s) | Mean width (THz) | Particle conductivity (mW/(m K)) |
| --- | --- | --- | --- | --- | --- |
| 1 | 0.45 | 11.5 | 0.629 | 0.0861 | 7.1 |
| 2 | 0.52 | 11.5 | 0.640 | 0.0828 | 10.2 |
| 3 | 0.64 | 11.5 | 0.527 | 0.0963 | 4.2 |
| 4 | 0.70 | 11.6 | 0.430 | 0.1166 | 1.7 |
| 5 | 0.77 | 11.6 | 0.301 | 0.1272 | 0.7 |
| 6 | 0.81 | 11.6 | 0.317 | 0.1371 | 0.7 |
| 7 | 0.86 | 11.6 | 0.245 | 0.1630 | 0.3 |
| 8 | 0.90 | 11.6 | 0.251 | 0.1695 | 0.3 |
| 9 | 0.95 | 11.6 | 0.280 | 0.1586 | 0.4 |
| 10 | 1.00 | 11.6 | 0.244 | 0.1600 | 0.3 |
| 11 | 1.04 | 11.6 | 0.207 | 0.1632 | 0.2 |
| 12 | 1.08 | 11.6 | 0.220 | 0.1669 | 0.2 |
| 13 | 1.11 | 11.6 | 0.180 | 0.1963 | 0.2 |
| 14 | 1.15 | 11.6 | 0.192 | 0.1915 | 0.2 |
| 15 | 1.19 | 11.6 | 0.195 | 0.1924 | 0.2 |
| 16 | 1.22 | 11.5 | 0.189 | 0.1850 | 0.2 |
| 17 | 1.25 | 11.5 | 0.189 | 0.1956 | 0.2 |
| 18 | 1.28 | 11.5 | 0.163 | 0.1974 | 0.1 |
| 19 | 1.31 | 11.5 | 0.177 | 0.1952 | 0.1 |
| 20 | 1.35 | 11.5 | 0.150 | 0.2086 | 0.1 |
| 21 | 1.38 | 11.5 | 0.161 | 0.2025 | 0.1 |
| 22 | 1.41 | 11.5 | 0.172 | 0.2111 | 0.1 |
| 23 | 1.44 | 11.5 | 0.186 | 0.2283 | 0.1 |
| 24 | 1.47 | 11.5 | 0.205 | 0.2453 | 0.1 |
| 25 | 1.50 | 11.5 | 0.177 | 0.2607 | 0.1 |
| 26 | 1.53 | 11.5 | 0.185 | 0.2678 | 0.1 |
| 27 | 1.56 | 11.5 | 0.204 | 0.2535 | 0.1 |
| 28 | 1.60 | 11.5 | 0.191 | 0.2782 | 0.1 |
| 29 | 1.64 | 11.5 | 0.206 | 0.2628 | 0.1 |
| 30 | 1.68 | 11.5 | 0.191 | 0.2625 | 0.1 |
| 31 | 1.72 | 11.5 | 0.220 | 0.2758 | 0.1 |
| 32 | 1.77 | 11.5 | 0.228 | 0.2993 | 0.1 |
| 33 | 1.82 | 11.5 | 0.200 | 0.3181 | 0.1 |
| 34 | 1.86 | 11.5 | 0.181 | 0.3295 | 0.1 |
| 35 | 1.91 | 11.5 | 0.170 | 0.3244 | 0.1 |
| 36 | 1.95 | 11.5 | 0.182 | 0.3282 | 0.1 |
| 37 | 1.99 | 11.5 | 0.160 | 0.3362 | 0.1 |
| 38 | 2.03 | 11.5 | 0.169 | 0.3692 | 0.1 |
| 39 | 2.07 | 11.5 | 0.185 | 0.3746 | 0.1 |
| 40 | 2.12 | 11.5 | 0.179 | 0.3757 | 0.1 |
| 41 | 2.18 | 11.5 | 0.141 | 0.3694 | 0.0 |
| 42 | 2.22 | 11.5 | 0.167 | 0.4142 | 0.0 |
| 43 | 2.28 | 11.5 | 0.156 | 0.4607 | 0.0 |
| 44 | 2.32 | 11.5 | 0.163 | 0.5267 | 0.0 |
| 45 | 2.36 | 11.4 | 0.134 | 0.4794 | 0.0 |
| 46 | 2.41 | 11.4 | 0.174 | 0.4271 | 0.1 |
| 47 | 2.44 | 11.4 | 0.146 | 0.4457 | 0.0 |
| 48 | 2.49 | 11.4 | 0.175 | 0.3793 | 0.1 |
| 49 | 2.53 | 11.4 | 0.164 | 0.3748 | 0.1 |
| 50 | 2.56 | 11.4 | 0.151 | 0.3901 | 0.0 |
| 51 | 2.60 | 11.4 | 0.139 | 0.3933 | 0.0 |
| 52 | 2.63 | 11.4 | 0.141 | 0.3887 | 0.0 |
| 53 | 2.66 | 11.4 | 0.157 | 0.3722 | 0.0 |
| 54 | 2.71 | 11.4 | 0.144 | 0.3895 | 0.0 |
| 55 | 2.74 | 11.4 | 0.143 | 0.4115 | 0.0 |
| 56 | 2.77 | 11.4 | 0.132 | 0.4203 | 0.0 |
| 57 | 2.81 | 11.4 | 0.089 | 0.4836 | 0.0 |
| 58 | 2.85 | 11.4 | 0.146 | 0.4492 | 0.0 |
| 59 | 2.94 | 11.4 | 0.107 | 0.5207 | 0.0 |
| 60 | 2.97 | 11.4 | 0.104 | 0.4957 | 0.0 |
| 61 | 3.01 | 11.4 | 0.140 | 0.4353 | 0.0 |
| 62 | 3.06 | 11.4 | 0.136 | 0.4703 | 0.0 |
| 63 | 3.13 | 11.3 | 0.096 | 0.3923 | 0.0 |
| 64 | 3.19 | 11.3 | 0.098 | 0.4232 | 0.0 |
| 65 | 3.29 | 11.3 | 0.143 | 0.4308 | 0.0 |
| 66 | 3.35 | 11.3 | 0.151 | 0.4489 | 0.0 |
| 67 | 3.41 | 11.3 | 0.136 | 0.4305 | 0.0 |
| 68 | 3.44 | 11.3 | 0.152 | 0.4390 | 0.0 |
| 69 | 3.50 | 11.3 | 0.117 | 0.4887 | 0.0 |
| 70 | 3.54 | 11.3 | 0.178 | 0.4402 | 0.1 |
| 71 | 3.63 | 11.3 | 0.114 | 0.4185 | 0.0 |
| 72 | 3.68 | 11.3 | 0.108 | 0.4210 | 0.0 |
| 73 | 3.73 | 11.2 | 0.147 | 0.4680 | 0.0 |
| 74 | 3.78 | 11.2 | 0.115 | 0.4452 | 0.0 |
| 75 | 3.82 | 11.2 | 0.152 | 0.4637 | 0.0 |
| 76 | 3.97 | 11.2 | 0.055 | 0.5332 | 0.0 |
| 77 | 4.03 | 11.2 | 0.118 | 0.5036 | 0.0 |
| 78 | 4.09 | 11.2 | 0.098 | 0.4778 | 0.0 |
| 79 | 4.16 | 11.2 | 0.145 | 0.4889 | 0.0 |
| 80 | 4.22 | 11.2 | 0.169 | 0.5031 | 0.0 |
| 81 | 4.33 | 11.1 | 0.136 | 0.4084 | 0.0 |
| 82 | 4.39 | 11.1 | 0.141 | 0.4024 | 0.0 |
| 83 | 4.47 | 11.1 | 0.166 | 0.4059 | 0.0 |
| 84 | 4.57 | 11.1 | 0.141 | 0.4745 | 0.0 |
| 85 | 4.61 | 11.1 | 0.154 | 0.5442 | 0.0 |
| 86 | 4.67 | 11.1 | 0.104 | 0.4089 | 0.0 |
| 87 | 4.71 | 11.1 | 0.134 | 0.3593 | 0.0 |
| 88 | 4.76 | 11.0 | 0.077 | 0.4838 | 0.0 |
| 89 | 4.92 | 11.0 | 0.129 | 0.3007 | 0.0 |
| 90 | 4.98 | 11.0 | 0.127 | 0.3673 | 0.0 |
| 91 | 5.08 | 11.0 | 0.120 | 0.3877 | 0.0 |
| 92 | 5.30 | 10.9 | 0.158 | 0.5539 | 0.0 |
| 93 | 5.40 | 10.9 | 0.121 | 0.4243 | 0.0 |
| 94 | 5.55 | 10.9 | 0.078 | 0.5878 | 0.0 |
| 95 | 5.64 | 10.8 | 0.148 | 0.5006 | 0.0 |
| 96 | 5.83 | 10.8 | 0.175 | 0.5488 | 0.0 |
| 97 | 5.94 | 10.8 | 0.178 | 0.6319 | 0.0 |
| 98 | 6.04 | 10.7 | 0.439 | 0.5887 | 0.2 |
| 99 | 6.46 | 10.6 | 0.075 | 0.8252 | 0.0 |
| 100 | 6.56 | 10.6 | 0.300 | 0.5882 | 0.1 |
| 101 | 6.75 | 10.5 | 0.237 | 0.5431 | 0.1 |
| 102 | 6.87 | 10.5 | 0.143 | 0.5538 | 0.0 |
| 103 | 7.02 | 10.4 | 0.274 | 0.5462 | 0.1 |
| 104 | 7.19 | 10.4 | 0.486 | 0.6472 | 0.3 |
| 105 | 7.39 | 10.3 | 0.449 | 0.6598 | 0.2 |
| 106 | 7.56 | 10.3 | 0.235 | 0.5943 | 0.1 |
| 107 | 7.89 | 10.2 | 0.172 | 0.4084 | 0.0 |
| 108 | 7.95 | 10.1 | 0.116 | 0.4334 | 0.0 |
| 109 | 7.99 | 10.1 | 0.103 | 0.5997 | 0.0 |
| 110 | 8.17 | 10.1 | 0.185 | 0.4410 | 0.1 |
| 111 | 8.35 | 10.0 | 0.132 | 0.4144 | 0.0 |
| 112 | 8.42 | 10.0 | 0.074 | 0.5363 | 0.0 |
| 113 | 8.50 | 10.0 | 0.046 | the rule fails | 0.0 |
| 114 | 8.85 | 9.8 | 0.106 | 0.5881 | 0.0 |
| 115 | 8.89 | 9.8 | 0.098 | 0.5705 | 0.0 |
| 116 | 9.04 | 9.8 | 0.159 | 0.2639 | 0.1 |
| 117 | 9.20 | 9.7 | 0.145 | 0.2860 | 0.1 |
| 118 | 9.24 | 9.7 | 0.129 | 0.3727 | 0.1 |
| 119 | 9.86 | 9.5 | 0.120 | 0.3377 | 0.0 |
| 120 | 10.01 | 9.4 | 0.163 | 0.2711 | 0.1 |

The heat capacity comes to 1.33 MJ/(m³ K), and the last column to 0.0329 W/(m K). The mean mode moves at 0.18 km/s and has a width of 0.38 THz, against a mean spacing between branches of 10.05/120 = 0.084 THz. Weighted by the particle conductivity, the median speed is 1.07 km/s, the median lifetime 2.7 ps and the median mean free path 2.7 nm.

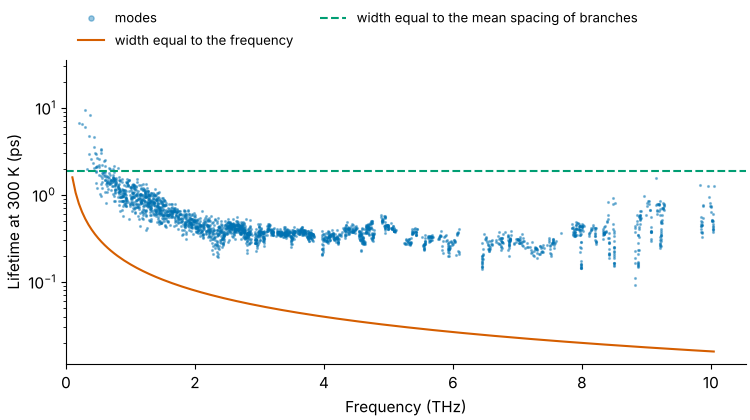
The lifetimes at 300 K of 2,500 modes of ordering F3-1, picked at random from the mesh's distinct wave vectors. Modes below the dashed line overlap their neighbours, as do some above it where branches crowd. Below the solid line a mode would hardly oscillate, and none of those drawn lies there. The short lifetimes in flat branches from 8.5 THz up are probably artefacts of the rule for isotopes, which fails there.

#### The conductivity

Conductivities are in W/(m K). x, y and z are the Cartesian axes in which the conventional cell's unit vectors are a = (1.000, 0.000, 0.001), b = (0.011, 1.000, −0.002), c = (0.044, 0.315, 0.948).

| T (K) | xx | yy | zz | yz | xz | xy | Mean as particles | Mean between branches | Mean in total | Width ÷ frequency, capped at 100%, mean by heat capacity |
| --- | --- | --- | --- | --- | --- | --- | --- | --- | --- | --- |
| 50 | 0.346 | 0.271 | 0.251 | −0.004 | 0.000 | −0.012 | 0.208 | 0.081 | 0.289 | 2.3% |
| 100 | 0.252 | 0.220 | 0.227 | −0.004 | 0.002 | −0.006 | 0.098 | 0.136 | 0.233 | 4.5% |
| 150 | 0.233 | 0.213 | 0.232 | −0.004 | 0.003 | −0.004 | 0.065 | 0.161 | 0.226 | 6.6% |
| 200 | 0.224 | 0.211 | 0.237 | −0.004 | 0.004 | −0.004 | 0.049 | 0.175 | 0.224 | 8.6% |
| 300 | 0.217 | 0.211 | 0.244 | −0.002 | 0.004 | −0.003 | 0.033 | 0.191 | 0.224 | 12.7% |
| 400 | 0.214 | 0.212 | 0.249 | −0.002 | 0.004 | −0.002 | 0.025 | 0.200 | 0.225 | 16.8% |
| 500 | 0.213 | 0.213 | 0.251 | −0.001 | 0.005 | −0.002 | 0.020 | 0.206 | 0.226 | 20.9% |
| 600 | 0.212 | 0.214 | 0.252 | 0.000 | 0.005 | −0.002 | 0.017 | 0.209 | 0.226 | 25.1% |
| 750 | 0.211 | 0.215 | 0.251 | 0.001 | 0.005 | −0.002 | 0.013 | 0.212 | 0.226 | 31.3% |
| 900 | 0.210 | 0.215 | 0.249 | 0.001 | 0.005 | −0.002 | 0.011 | 0.214 | 0.225 | 37.5% |

At 300 K the principal values are 0.210, 0.217 and 0.245, and the terms between branches give 85% of the mean. From 300 to 600 K the mean goes as T to the power 0.01, where particles with a classical heat capacity would give −1. The value at 50 K hangs on few modes, and is the least sure.

With the heat capacity C, the mean conductivity gives the diffusivity κ/C, which sets how fast a change of temperature spreads, and the effusivity √(κC), which sets how much heat a surface takes up.

| T (K) | κ (W/(m K)) | C (MJ/(m³ K)) | Diffusivity (mm²/s) | Effusivity (W √s/(m² K)) |
| --- | --- | --- | --- | --- |
| 100 | 0.233 | 1.05 | 0.223 | 490 |
| 300 | 0.224 | 1.33 | 0.168 | 550 |
| 600 | 0.226 | 1.38 | 0.164 | 560 |

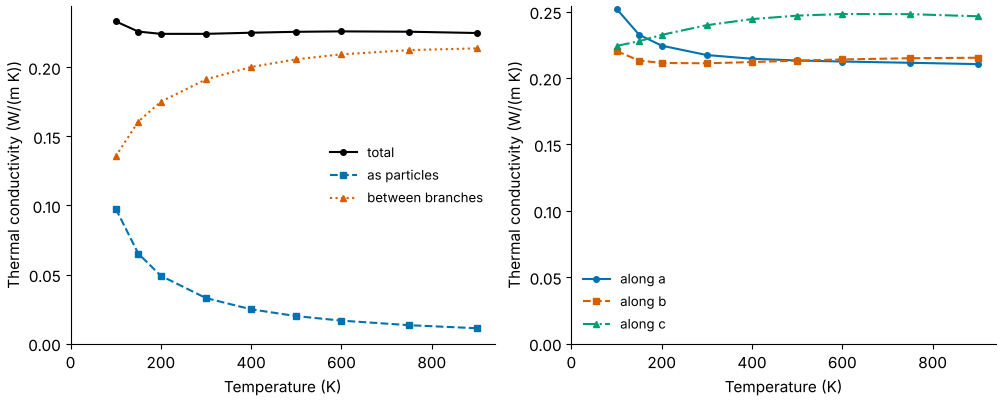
The lattice's thermal conductivity of ordering F3-1, from the first run (on a mesh, with Lorentzian lines), as the mean over directions with its two parts (left), and in total along the conventional cell's axes (right).

#### Which phonons carry it

| Frequency (THz) | Particle conductivity at 300 K (mW/(m K)) |
| --- | --- |
| 0.00 to 0.50 | 17.6 |
| 0.50 to 1.01 | 8.1 |
| 1.01 to 1.51 | 2.3 |
| 1.51 to 2.01 | 1.3 |
| 2.01 to 2.51 | 0.6 |
| 2.51 to 3.02 | 0.4 |
| 3.02 to 3.52 | 0.2 |
| 3.52 to 4.02 | 0.2 |
| 4.02 to 4.52 | 0.2 |
| 4.52 to 5.03 | 0.2 |
| 5.03 to 5.53 | 0.1 |
| 5.53 to 6.03 | 0.2 |
| 6.03 to 6.53 | 0.2 |
| 6.53 to 7.04 | 0.3 |
| 7.04 to 7.54 | 0.5 |
| 7.54 to 8.04 | 0.2 |
| 8.04 to 8.54 | 0.1 |
| 8.54 to 9.05 | 0.1 |
| 9.05 to 9.55 | 0.1 |
| 9.55 to 10.05 | 0.1 |

| Mean free path up to (nm) | Share of the particle conductivity |
| --- | --- |
| 0.030 | 0.3% |
| 0.060 | 2.4% |
| 0.12 | 9.1% |
| 0.24 | 18.3% |
| 0.48 | 25.9% |
| 0.96 | 34.0% |
| 1.9 | 45.1% |
| 3.9 | 55.8% |
| 7.7 | 76.3% |

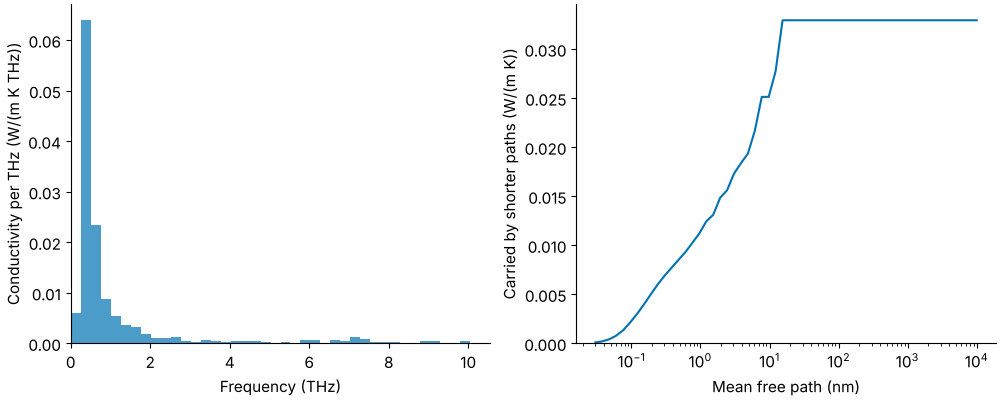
Which phonons of ordering F3-1 carry the particle part of the conductivity at 300 K, by frequency (left) and accumulated over mean free path (right). Half of it comes from under 0.5 THz, and half from paths shorter than 2.7 nm.

Walls a distance L apart add a rate of about v/L to each mode. This is the mean conductivity with them, taking the terms between branches as unchanged, beside that of an isotopically pure crystal.

| T (K) | Large crystal | L = 10 nm | L = 30 nm | L = 100 nm | L = 1,000 nm | No isotopes |
| --- | --- | --- | --- | --- | --- | --- |
| 100 | 0.233 | 0.189 | 0.206 | 0.221 | 0.232 | 0.234 |
| 300 | 0.224 | 0.216 | 0.220 | 0.223 | 0.224 | 0.225 |
| 600 | 0.226 | 0.223 | 0.225 | 0.226 | 0.226 | 0.226 |

#### Convergence

At 300 K, as means over directions in W/(m K):

| Run | Wave vectors | Range of the constants (Å) | As particles | Between branches | Total |
| --- | --- | --- | --- | --- | --- |
| Main | 112 | 6.74 | 0.033 | 0.191 | 0.224 |
| Coarser mesh | 45 | 6.74 | 0.028 | 0.191 | 0.219 |
| Coarser mesh and shorter range | 45 | 5.53 | 0.029 | 0.190 | 0.219 |

The runs' differences give an error bar on the mean at 300 K. Where the finer mesh gives more, what a mesh misses is taken to go as its spacing.

| Source | Arithmetic | Change (W/(m K)) |
| --- | --- | --- |
| Mesh, carried on to an endless one | (0.224 − 0.219)/(∛(112/45) − 1) | 0.014 |
| Range of the constants | 0.219 − 0.219 | 0.000 |

The root of the sum of their squares is 0.014 W/(m K).

A finite mesh misses the longest sound waves, and relaxation times treat collisions that keep the crystal momentum as if they resisted the flow. Both tend to make the value too low, and leaving out four-phonon scattering and defects makes it too high.

### Ordering F3-6

The structure (40 atoms in the primitive cell) is at rest in the potential, and its harmonic constants come from a supercell of 240 atoms.

#### How anharmonic it is

Six supercells were drawn at each temperature from the harmonic phonons' own distribution of displacements, with zero-point motion and without modes under 0.3 THz. The measure is the rms of the force that the harmonic constants miss, over the rms of the whole force. Perturbation theory is taken here to be rough where that passes 0.4.

| T (K) | All atoms | Cl | Co | Rb | Cs | Tl |
| --- | --- | --- | --- | --- | --- | --- |
| 100 | 0.234 | 0.224 | 0.243 | 0.291 | 0.310 | 0.227 |
| 300 | 0.481 | 0.474 | 0.466 | 0.626 | 0.576 | 0.372 |
| 600 | 0.575 | 0.562 | 0.549 | 0.662 | 0.681 | 0.562 |

#### Third-order force constants

Each atom of the primitive cell was moved by ±0.03 Å along each axis, together with each atom within 6.62 Å of it, in a supercell of 80 atoms. That took 59,472 supercells. From the force F on a third atom, Φ = −[F(+,+) − F(+,−) − F(−,+) + F(−,−)]/(4h²), where h is the step. The constants were kept for the 39,262 ordered sets of three atoms, the first in the primitive cell, that all lie within that range of one another. They should not depend on the order of the three, and averaging over the orders changed them by 1.50%. They should also sum to zero over any one atom, since moving the whole crystal costs nothing. The cut-off breaks that rule slightly, and restoring it changed them by 0.83%.

#### Widths

A mode decays into two others, or merges with one, at a rate given by the golden rule, and its width is that rate over 2π. The sum runs over a mesh of 112 wave vectors, of which 58 are distinct, with tetrahedra for the conservation of energy. Natural isotopes add a width that doesn't depend on temperature. Widths here are full widths in THz, and a lifetime is τ = 1/(2π × width). These are the optical modes at Γ. The rule fails for a mode that is wider than its frequency, and overstates the isotopes' width in a flat branch. No separate long-range electric term is added to the phonons, so the splitting of longitudinal from transverse optical modes is missing at Γ and rough near it.

| Mode | THz | Width at 100 K | 300 K | 600 K | From isotopes | Lifetime at 300 K (ps) |
| --- | --- | --- | --- | --- | --- | --- |
| 4 | 0.53 | 0.0420 | 0.1306 | 0.2621 | 0.0000 | 1.22 |
| 5 | 0.70 | 0.0522 | 0.1621 | 0.3254 | 0.0000 | 0.982 |
| 6 | 0.76 | 0.0617 | 0.1934 | 0.3885 | 0.0000 | 0.823 |
| 7 | 0.79 | 0.0474 | 0.1496 | 0.3007 | 0.0000 | 1.06 |
| 8 | 0.84 | 0.0375 | 0.1169 | 0.2347 | 0.0000 | 1.36 |
| 9 | 0.86 | 0.0518 | 0.1630 | 0.3276 | 0.0000 | 0.976 |
| 10 | 0.94 | 0.0806 | 0.2548 | 0.5126 | 0.0000 | 0.624 |
| 11 | 0.95 | 0.0597 | 0.1890 | 0.3803 | 0.0001 | 0.842 |
| 12 | 0.99 | 0.0393 | 0.1238 | 0.2488 | 0.0000 | 1.29 |
| 13 | 1.01 | 0.0670 | 0.2136 | 0.4300 | 0.0000 | 0.745 |
| 14 | 1.06 | 0.0418 | 0.1317 | 0.2648 | 0.0000 | 1.21 |
| 15 | 1.08 | 0.0509 | 0.1613 | 0.3244 | 0.0000 | 0.987 |
| 16 | 1.16 | 0.0527 | 0.1672 | 0.3365 | 0.0001 | 0.951 |
| 17 | 1.21 | 0.0643 | 0.2033 | 0.4089 | 0.0000 | 0.783 |
| 18 | 1.22 | 0.0669 | 0.2091 | 0.4200 | 0.0001 | 0.761 |
| 19 | 1.26 | 0.0501 | 0.1593 | 0.3207 | 0.0001 | 0.998 |
| 20 | 1.32 | 0.0639 | 0.2001 | 0.4020 | 0.0001 | 0.795 |
| 21 | 1.34 | 0.0764 | 0.2395 | 0.4811 | 0.0001 | 0.664 |
| 22 | 1.38 | 0.0771 | 0.2429 | 0.4883 | 0.0004 | 0.654 |
| 23 | 1.40 | 0.0655 | 0.2049 | 0.4116 | 0.0001 | 0.776 |
| 24 | 1.44 | 0.0757 | 0.2387 | 0.4798 | 0.0003 | 0.666 |
| 25 | 1.47 | 0.1039 | 0.3208 | 0.6435 | 0.0001 | 0.496 |
| 26 | 1.50 | 0.0882 | 0.2750 | 0.5523 | 0.0001 | 0.578 |
| 27 | 1.56 | 0.0661 | 0.2058 | 0.4133 | 0.0002 | 0.773 |
| 28 | 1.62 | 0.1048 | 0.3269 | 0.6565 | 0.0000 | 0.487 |
| 29 | 1.65 | 0.1008 | 0.3161 | 0.6351 | 0.0008 | 0.502 |
| 30 | 1.69 | 0.0887 | 0.2782 | 0.5590 | 0.0004 | 0.571 |
| 31 | 1.73 | 0.0952 | 0.2978 | 0.5981 | 0.0003 | 0.534 |
| 32 | 1.77 | 0.0846 | 0.2654 | 0.5334 | 0.0003 | 0.599 |
| 33 | 1.81 | 0.1041 | 0.3241 | 0.6507 | 0.0004 | 0.491 |
| 34 | 1.87 | 0.0953 | 0.2992 | 0.6015 | 0.0007 | 0.531 |
| 35 | 1.89 | 0.2171 | 0.6840 | 1.3752 | 0.0001 | 0.233 |
| 36 | 1.96 | 0.1082 | 0.3360 | 0.6745 | 0.0009 | 0.472 |
| 37 | 1.98 | 0.1492 | 0.4754 | 0.9568 | 0.0009 | 0.334 |
| 38 | 2.04 | 0.1144 | 0.3532 | 0.7087 | 0.0006 | 0.450 |
| 39 | 2.04 | 0.1247 | 0.3920 | 0.7881 | 0.0004 | 0.406 |
| 40 | 2.14 | 0.1149 | 0.3568 | 0.7164 | 0.0050 | 0.440 |
| 41 | 2.18 | 0.1214 | 0.3729 | 0.7478 | 0.0008 | 0.426 |
| 42 | 2.24 | 0.1021 | 0.3231 | 0.6499 | 0.0006 | 0.492 |
| 43 | 2.31 | 0.1244 | 0.3882 | 0.7799 | 0.0013 | 0.409 |
| 44 | 2.32 | 0.1112 | 0.3459 | 0.6945 | 0.0009 | 0.459 |
| 45 | 2.33 | 0.1458 | 0.4555 | 0.9151 | 0.0013 | 0.348 |
| 46 | 2.39 | 0.1173 | 0.3632 | 0.7290 | 0.0020 | 0.436 |
| 47 | 2.43 | 0.1063 | 0.3311 | 0.6651 | 0.0010 | 0.479 |
| 48 | 2.43 | 0.0951 | 0.2956 | 0.5937 | 0.0008 | 0.537 |
| 49 | 2.48 | 0.1085 | 0.3351 | 0.6724 | 0.0012 | 0.473 |
| 50 | 2.52 | 0.1078 | 0.3375 | 0.6787 | 0.0014 | 0.470 |
| 51 | 2.54 | 0.1327 | 0.4119 | 0.8270 | 0.0010 | 0.385 |
| 52 | 2.61 | 0.1279 | 0.3988 | 0.8014 | 0.0016 | 0.398 |
| 53 | 2.65 | 0.1158 | 0.3651 | 0.7345 | 0.0027 | 0.433 |
| 54 | 2.69 | 0.1271 | 0.3957 | 0.7948 | 0.0011 | 0.401 |
| 55 | 2.74 | 0.1574 | 0.4814 | 0.9651 | 0.0025 | 0.329 |
| 56 | 2.76 | 0.1218 | 0.3748 | 0.7519 | 0.0018 | 0.423 |
| 57 | 2.78 | 0.1570 | 0.4756 | 0.9526 | 0.0074 | 0.330 |
| 58 | 2.81 | 0.1538 | 0.4745 | 0.9521 | 0.0028 | 0.333 |
| 59 | 2.91 | 0.1236 | 0.3766 | 0.7547 | 0.0008 | 0.422 |
| 60 | 2.95 | 0.1177 | 0.3645 | 0.7319 | 0.0062 | 0.429 |
| 61 | 3.01 | 0.1742 | 0.5320 | 1.0667 | 0.0030 | 0.297 |
| 62 | 3.04 | 0.1707 | 0.5188 | 1.0397 | 0.0091 | 0.301 |
| 63 | 3.14 | 0.1288 | 0.3994 | 0.8024 | 0.0005 | 0.398 |
| 64 | 3.27 | 0.1515 | 0.4630 | 0.9283 | 0.0049 | 0.340 |
| 65 | 3.32 | 0.1506 | 0.4580 | 0.9178 | 0.0018 | 0.346 |
| 66 | 3.34 | 0.1475 | 0.4432 | 0.8871 | 0.0021 | 0.357 |
| 67 | 3.39 | 0.1820 | 0.5530 | 1.1084 | 0.0051 | 0.285 |
| 68 | 3.43 | 0.1188 | 0.3584 | 0.7177 | 0.0129 | 0.429 |
| 69 | 3.51 | 0.1317 | 0.3980 | 0.7974 | 0.0070 | 0.393 |
| 70 | 3.59 | 0.1630 | 0.4852 | 0.9702 | 0.0065 | 0.324 |
| 71 | 3.62 | 0.1391 | 0.4315 | 0.8669 | 0.0128 | 0.358 |
| 72 | 3.66 | 0.1566 | 0.4876 | 0.9800 | 0.0090 | 0.321 |
| 73 | 3.73 | 0.2409 | 0.7330 | 1.4692 | 0.0085 | 0.215 |
| 74 | 3.80 | 0.1443 | 0.4715 | 0.9531 | 0.0037 | 0.335 |
| 75 | 3.83 | 0.1658 | 0.4826 | 0.9627 | 0.0130 | 0.321 |
| 76 | 3.96 | 0.1858 | 0.5478 | 1.0947 | 0.0282 | 0.276 |
| 77 | 4.05 | 0.1865 | 0.5480 | 1.0946 | 0.0091 | 0.286 |
| 78 | 4.12 | 0.2266 | 0.6588 | 1.3143 | 0.0188 | 0.235 |
| 79 | 4.15 | 0.1465 | 0.4348 | 0.8696 | 0.0174 | 0.352 |
| 80 | 4.30 | 0.1547 | 0.4582 | 0.9159 | 0.0402 | 0.319 |
| 81 | 4.36 | 0.1363 | 0.4136 | 0.8294 | 0.0000 | 0.385 |
| 82 | 4.45 | 0.1201 | 0.3710 | 0.7453 | 0.0259 | 0.401 |
| 83 | 4.50 | 0.1241 | 0.3841 | 0.7721 | 0.0238 | 0.390 |
| 84 | 4.55 | 0.1408 | 0.4191 | 0.8386 | 0.0111 | 0.370 |
| 85 | 4.60 | 0.1936 | 0.5850 | 1.1729 | 0.0169 | 0.264 |
| 86 | 4.62 | 0.1738 | 0.4979 | 0.9917 | 0.0122 | 0.312 |
| 87 | 4.68 | 0.1054 | 0.3132 | 0.6265 | 0.0158 | 0.484 |
| 88 | 4.75 | 0.1768 | 0.5349 | 1.0722 | 0.0510 | 0.272 |
| 89 | 4.97 | 0.0805 | 0.2434 | 0.4880 | 0.0213 | 0.601 |
| 90 | 5.00 | 0.1153 | 0.3356 | 0.6698 | 0.0183 | 0.450 |
| 91 | 5.03 | 0.1211 | 0.3612 | 0.7228 | 0.0073 | 0.432 |
| 92 | 5.25 | 0.2284 | 0.6896 | 1.3819 | 0.0728 | 0.209 |
| 93 | 5.30 | 0.1688 | 0.4929 | 0.9839 | 0.0201 | 0.310 |
| 94 | 5.49 | 0.2195 | 0.6582 | 1.3180 | 0.1181 | 0.205 |
| 95 | 5.66 | 0.1795 | 0.5276 | 1.0544 | 0.0471 | 0.277 |
| 96 | 5.79 | 0.2417 | 0.6871 | 1.3678 | 0.0286 | 0.222 |
| 97 | 5.81 | 0.2663 | 0.7480 | 1.4869 | 0.0441 | 0.201 |
| 98 | 5.96 | 0.2376 | 0.6728 | 1.3387 | 0.0098 | 0.233 |
| 99 | 6.44 | 0.2414 | 0.6745 | 1.3396 | 0.2617 | 0.170 |
| 100 | 6.44 | 0.2043 | 0.5776 | 1.1488 | 0.0085 | 0.272 |
| 101 | 6.78 | 0.2416 | 0.6595 | 1.3064 | 0.0426 | 0.227 |
| 102 | 6.94 | 0.1701 | 0.4659 | 0.9233 | 0.0051 | 0.338 |
| 103 | 7.06 | 0.1993 | 0.5380 | 1.0646 | 0.0000 | 0.296 |
| 104 | 7.26 | 0.2014 | 0.5539 | 1.0986 | 0.0334 | 0.271 |
| 105 | 7.60 | 0.1996 | 0.5385 | 1.0655 | 0.0234 | 0.283 |
| 106 | 7.61 | 0.1643 | 0.4261 | 0.8388 | 0.0974 | 0.304 |
| 107 | 7.89 | 0.0900 | 0.2519 | 0.5005 | 0.0000 | 0.632 |
| 108 | 7.92 | 0.1172 | 0.3288 | 0.6539 | 0.0912 | 0.379 |
| 109 | 8.03 | 0.1346 | 0.3472 | 0.6830 | 0.1775 | 0.303 |
| 110 | 8.17 | 0.1359 | 0.3664 | 0.7246 | 0.0000 | 0.434 |
| 111 | 8.45 | 0.0683 | 0.1758 | 0.3458 | 0.3024 | 0.333 |
| 112 | 8.49 | 0.1076 | 0.2789 | 0.5490 | 0.2003 | 0.332 |
| 113 | 8.54 | 0.1098 | 0.2866 | 0.5645 | 0.1789 | 0.342 |
| 114 | 8.70 | 0.1159 | 0.2867 | 0.5610 | the rule fails | none |
| 115 | 8.91 | 0.0726 | 0.1977 | 0.3913 | 0.1700 | 0.433 |
| 116 | 9.16 | 0.0634 | 0.1807 | 0.3597 | 0.2033 | 0.414 |
| 117 | 9.20 | 0.0540 | 0.1473 | 0.2917 | 0.1346 | 0.565 |
| 118 | 9.23 | 0.0562 | 0.1452 | 0.2856 | 0.0041 | 1.07 |
| 119 | 9.81 | 0.0598 | 0.1569 | 0.3088 | 0.0000 | 1.01 |
| 120 | 9.94 | 0.0693 | 0.1781 | 0.3498 | 0.0000 | 0.893 |

Over the whole mesh at 300 K, with the branches numbered by frequency and the means weighted by heat capacity:

| Branch | Mean THz | Heat capacity (kJ/(m³ K)) | Mean speed (km/s) | Mean width (THz) | Particle conductivity (mW/(m K)) |
| --- | --- | --- | --- | --- | --- |
| 1 | 0.42 | 11.2 | 0.722 | 0.0969 | 8.1 |
| 2 | 0.50 | 11.4 | 0.666 | 0.0830 | 9.3 |
| 3 | 0.60 | 11.4 | 0.527 | 0.1088 | 3.8 |
| 4 | 0.66 | 11.5 | 0.424 | 0.1176 | 2.0 |
| 5 | 0.72 | 11.5 | 0.295 | 0.1285 | 0.7 |
| 6 | 0.77 | 11.5 | 0.286 | 0.1291 | 0.5 |
| 7 | 0.81 | 11.5 | 0.257 | 0.1301 | 0.4 |
| 8 | 0.86 | 11.5 | 0.251 | 0.1372 | 0.4 |
| 9 | 0.91 | 11.5 | 0.271 | 0.1560 | 0.4 |
| 10 | 0.95 | 11.5 | 0.239 | 0.1735 | 0.3 |
| 11 | 0.99 | 11.5 | 0.230 | 0.1724 | 0.2 |
| 12 | 1.03 | 11.5 | 0.233 | 0.1683 | 0.2 |
| 13 | 1.07 | 11.5 | 0.220 | 0.1685 | 0.2 |
| 14 | 1.11 | 11.5 | 0.234 | 0.1630 | 0.3 |
| 15 | 1.15 | 11.5 | 0.221 | 0.1715 | 0.2 |
| 16 | 1.19 | 11.5 | 0.220 | 0.1747 | 0.2 |
| 17 | 1.22 | 11.5 | 0.215 | 0.1870 | 0.2 |
| 18 | 1.26 | 11.5 | 0.204 | 0.1810 | 0.2 |
| 19 | 1.29 | 11.5 | 0.193 | 0.2015 | 0.1 |
| 20 | 1.32 | 11.5 | 0.191 | 0.2083 | 0.1 |
| 21 | 1.36 | 11.5 | 0.183 | 0.2200 | 0.1 |
| 22 | 1.39 | 11.5 | 0.184 | 0.2216 | 0.1 |
| 23 | 1.43 | 11.5 | 0.179 | 0.2284 | 0.1 |
| 24 | 1.46 | 11.5 | 0.207 | 0.2353 | 0.1 |
| 25 | 1.49 | 11.5 | 0.177 | 0.2447 | 0.1 |
| 26 | 1.53 | 11.5 | 0.184 | 0.2596 | 0.1 |
| 27 | 1.57 | 11.5 | 0.178 | 0.2671 | 0.1 |
| 28 | 1.61 | 11.5 | 0.183 | 0.2700 | 0.1 |
| 29 | 1.65 | 11.5 | 0.183 | 0.3086 | 0.1 |
| 30 | 1.69 | 11.5 | 0.203 | 0.2999 | 0.1 |
| 31 | 1.73 | 11.5 | 0.215 | 0.2985 | 0.1 |
| 32 | 1.77 | 11.5 | 0.219 | 0.2945 | 0.1 |
| 33 | 1.82 | 11.5 | 0.213 | 0.3167 | 0.1 |
| 34 | 1.86 | 11.5 | 0.205 | 0.3421 | 0.1 |
| 35 | 1.90 | 11.5 | 0.195 | 0.3455 | 0.1 |
| 36 | 1.95 | 11.5 | 0.211 | 0.3721 | 0.1 |
| 37 | 1.98 | 11.5 | 0.209 | 0.4065 | 0.1 |
| 38 | 2.03 | 11.4 | 0.209 | 0.4104 | 0.1 |
| 39 | 2.08 | 11.4 | 0.192 | 0.4063 | 0.1 |
| 40 | 2.13 | 11.4 | 0.165 | 0.4045 | 0.1 |
| 41 | 2.17 | 11.4 | 0.221 | 0.4003 | 0.1 |
| 42 | 2.21 | 11.4 | 0.192 | 0.3936 | 0.1 |
| 43 | 2.26 | 11.4 | 0.233 | 0.4193 | 0.1 |
| 44 | 2.31 | 11.4 | 0.219 | 0.3996 | 0.1 |
| 45 | 2.35 | 11.4 | 0.210 | 0.3770 | 0.1 |
| 46 | 2.39 | 11.4 | 0.214 | 0.3938 | 0.1 |
| 47 | 2.43 | 11.4 | 0.184 | 0.3995 | 0.1 |
| 48 | 2.46 | 11.4 | 0.205 | 0.4042 | 0.1 |
| 49 | 2.51 | 11.4 | 0.198 | 0.3830 | 0.1 |
| 50 | 2.55 | 11.4 | 0.190 | 0.3747 | 0.1 |
| 51 | 2.59 | 11.4 | 0.189 | 0.3884 | 0.1 |
| 52 | 2.63 | 11.4 | 0.170 | 0.3926 | 0.1 |
| 53 | 2.66 | 11.4 | 0.162 | 0.3890 | 0.1 |
| 54 | 2.70 | 11.4 | 0.194 | 0.4078 | 0.1 |
| 55 | 2.75 | 11.4 | 0.173 | 0.4224 | 0.1 |
| 56 | 2.78 | 11.4 | 0.156 | 0.4434 | 0.1 |
| 57 | 2.81 | 11.4 | 0.135 | 0.4370 | 0.0 |
| 58 | 2.88 | 11.3 | 0.267 | 0.4441 | 0.1 |
| 59 | 2.95 | 11.3 | 0.153 | 0.4098 | 0.0 |
| 60 | 2.98 | 11.3 | 0.146 | 0.4627 | 0.0 |
| 61 | 3.03 | 11.3 | 0.113 | 0.4982 | 0.0 |
| 62 | 3.06 | 11.3 | 0.123 | 0.5237 | 0.0 |
| 63 | 3.17 | 11.3 | 0.140 | 0.4255 | 0.0 |
| 64 | 3.25 | 11.3 | 0.172 | 0.4504 | 0.0 |
| 65 | 3.30 | 11.3 | 0.115 | 0.4313 | 0.0 |
| 66 | 3.35 | 11.3 | 0.118 | 0.4303 | 0.0 |
| 67 | 3.41 | 11.3 | 0.143 | 0.4544 | 0.0 |
| 68 | 3.45 | 11.3 | 0.148 | 0.4708 | 0.0 |
| 69 | 3.50 | 11.3 | 0.154 | 0.4385 | 0.0 |
| 70 | 3.57 | 11.2 | 0.115 | 0.4422 | 0.0 |
| 71 | 3.63 | 11.2 | 0.125 | 0.4522 | 0.0 |
| 72 | 3.69 | 11.2 | 0.146 | 0.5253 | 0.0 |
| 73 | 3.76 | 11.2 | 0.167 | 0.7289 | 0.0 |
| 74 | 3.81 | 11.2 | 0.114 | 0.5033 | 0.0 |
| 75 | 3.85 | 11.2 | 0.117 | 0.4971 | 0.0 |
| 76 | 3.97 | 11.2 | 0.088 | 0.4912 | 0.0 |
| 77 | 4.05 | 11.2 | 0.165 | 0.5233 | 0.0 |
| 78 | 4.13 | 11.1 | 0.136 | 0.6257 | 0.0 |
| 79 | 4.18 | 11.1 | 0.130 | 0.5389 | 0.0 |
| 80 | 4.31 | 11.1 | 0.118 | 0.4108 | 0.0 |
| 81 | 4.38 | 11.1 | 0.103 | 0.4864 | 0.0 |
| 82 | 4.45 | 11.1 | 0.112 | 0.4096 | 0.0 |
| 83 | 4.51 | 11.1 | 0.171 | 0.4121 | 0.1 |
| 84 | 4.57 | 11.0 | 0.115 | 0.4724 | 0.0 |
| 85 | 4.62 | 11.0 | 0.132 | 0.6068 | 0.0 |
| 86 | 4.66 | 11.0 | 0.151 | 0.5059 | 0.0 |
| 87 | 4.71 | 11.0 | 0.128 | 0.3641 | 0.0 |
| 88 | 4.76 | 11.0 | 0.089 | 0.5228 | 0.0 |
| 89 | 4.94 | 11.0 | 0.154 | 0.3281 | 0.1 |
| 90 | 4.99 | 11.0 | 0.165 | 0.4003 | 0.0 |
| 91 | 5.06 | 10.9 | 0.090 | 0.3961 | 0.0 |
| 92 | 5.28 | 10.9 | 0.125 | 0.7349 | 0.0 |
| 93 | 5.36 | 10.9 | 0.183 | 0.4960 | 0.0 |
| 94 | 5.49 | 10.8 | 0.104 | 0.7219 | 0.0 |
| 95 | 5.66 | 10.8 | 0.156 | 0.5728 | 0.0 |
| 96 | 5.80 | 10.8 | 0.195 | 0.7574 | 0.0 |
| 97 | 5.88 | 10.7 | 0.191 | 0.8337 | 0.0 |
| 98 | 6.00 | 10.7 | 0.356 | 0.6272 | 0.1 |
| 99 | 6.43 | 10.6 | 0.056 | 0.9853 | 0.0 |
| 100 | 6.56 | 10.5 | 0.331 | 0.6479 | 0.1 |
| 101 | 6.76 | 10.5 | 0.249 | 0.5759 | 0.1 |
| 102 | 6.99 | 10.4 | 0.191 | 0.6050 | 0.0 |
| 103 | 7.17 | 10.4 | 0.315 | 0.6319 | 0.1 |
| 104 | 7.33 | 10.3 | 0.255 | 0.6739 | 0.1 |
| 105 | 7.54 | 10.2 | 0.224 | 0.6283 | 0.1 |
| 106 | 7.61 | 10.2 | 0.189 | 0.5546 | 0.0 |
| 107 | 7.90 | 10.1 | 0.062 | 0.6948 | 0.0 |
| 108 | 7.94 | 10.1 | 0.127 | 0.4122 | 0.0 |
| 109 | 8.01 | 10.1 | 0.114 | 0.4893 | 0.0 |
| 110 | 8.27 | 10.0 | 0.311 | 0.3902 | 0.2 |
| 111 | 8.45 | 9.9 | 0.088 | 0.3914 | 0.0 |
| 112 | 8.50 | 9.9 | 0.109 | 0.4535 | 0.0 |
| 113 | 8.55 | 9.9 | 0.104 | 0.4070 | 0.0 |
| 114 | 8.70 | 9.9 | 0.086 | the rule fails | 0.0 |
| 115 | 8.88 | 9.8 | 0.121 | 0.3667 | 0.0 |
| 116 | 9.15 | 9.7 | 0.095 | 0.3161 | 0.0 |
| 117 | 9.19 | 9.7 | 0.102 | 0.2723 | 0.0 |
| 118 | 9.27 | 9.6 | 0.137 | 0.2527 | 0.0 |
| 119 | 9.85 | 9.4 | 0.098 | 0.3308 | 0.0 |
| 120 | 9.99 | 9.4 | 0.135 | 0.2715 | 0.0 |

The heat capacity comes to 1.33 MJ/(m³ K), and the last column to 0.0335 W/(m K). The mean mode moves at 0.19 km/s and has a width of 0.40 THz, against a mean spacing between branches of 10.03/120 = 0.084 THz. Weighted by the particle conductivity, the median speed is 1.02 km/s, the median lifetime 2.5 ps and the median mean free path 2.5 nm.

#### The conductivity

Conductivities are in W/(m K). x, y and z are the Cartesian axes in which the conventional cell's unit vectors are a = (1.000, −0.001, 0.003), b = (0.010, 1.000, −0.003), c = (0.044, 0.306, 0.951).

| T (K) | xx | yy | zz | yz | xz | xy | Mean as particles | Mean between branches | Mean in total | Width ÷ frequency, capped at 100%, mean by heat capacity |
| --- | --- | --- | --- | --- | --- | --- | --- | --- | --- | --- |
| 50 | 0.349 | 0.333 | 0.219 | 0.002 | 0.007 | −0.054 | 0.211 | 0.089 | 0.300 | 2.4% |
| 100 | 0.258 | 0.253 | 0.228 | −0.001 | 0.006 | −0.025 | 0.100 | 0.146 | 0.246 | 4.7% |
| 150 | 0.239 | 0.236 | 0.239 | −0.001 | 0.006 | −0.018 | 0.067 | 0.171 | 0.238 | 6.8% |
| 200 | 0.231 | 0.230 | 0.246 | 0.000 | 0.006 | −0.014 | 0.050 | 0.186 | 0.236 | 8.9% |
| 300 | 0.225 | 0.225 | 0.254 | 0.000 | 0.005 | −0.010 | 0.033 | 0.201 | 0.235 | 13.2% |
| 400 | 0.223 | 0.224 | 0.258 | 0.000 | 0.005 | −0.008 | 0.025 | 0.210 | 0.235 | 17.4% |
| 500 | 0.222 | 0.224 | 0.259 | 0.001 | 0.005 | −0.007 | 0.020 | 0.215 | 0.235 | 21.7% |
| 600 | 0.221 | 0.224 | 0.259 | 0.001 | 0.005 | −0.006 | 0.017 | 0.218 | 0.235 | 26.0% |
| 750 | 0.220 | 0.225 | 0.257 | 0.001 | 0.004 | −0.006 | 0.013 | 0.220 | 0.234 | 32.5% |
| 900 | 0.219 | 0.225 | 0.254 | 0.001 | 0.004 | −0.005 | 0.011 | 0.221 | 0.233 | 39.0% |

At 300 K the principal values are 0.214, 0.235 and 0.255, and the terms between branches give 86% of the mean. From 300 to 600 K the mean goes as T to the power 0.00, where particles with a classical heat capacity would give −1. The value at 50 K hangs on few modes, and is the least sure.

With the heat capacity C, the mean conductivity gives the diffusivity κ/C, which sets how fast a change of temperature spreads, and the effusivity √(κC), which sets how much heat a surface takes up.

| T (K) | κ (W/(m K)) | C (MJ/(m³ K)) | Diffusivity (mm²/s) | Effusivity (W √s/(m² K)) |
| --- | --- | --- | --- | --- |
| 100 | 0.246 | 1.04 | 0.237 | 510 |
| 300 | 0.235 | 1.33 | 0.177 | 560 |
| 600 | 0.235 | 1.37 | 0.171 | 570 |

#### Which phonons carry it

| Frequency (THz) | Particle conductivity at 300 K (mW/(m K)) |
| --- | --- |
| 0.00 to 0.50 | 18.4 |
| 0.50 to 1.00 | 7.6 |
| 1.00 to 1.50 | 2.5 |
| 1.50 to 2.01 | 1.3 |
| 2.01 to 2.51 | 0.9 |
| 2.51 to 3.01 | 0.7 |
| 3.01 to 3.51 | 0.3 |
| 3.51 to 4.01 | 0.2 |
| 4.01 to 4.51 | 0.2 |
| 4.51 to 5.01 | 0.2 |
| 5.01 to 5.52 | 0.1 |
| 5.52 to 6.02 | 0.2 |
| 6.02 to 6.52 | 0.1 |
| 6.52 to 7.02 | 0.2 |
| 7.02 to 7.52 | 0.2 |
| 7.52 to 8.02 | 0.1 |
| 8.02 to 8.52 | 0.2 |
| 8.52 to 9.02 | 0.1 |
| 9.02 to 9.53 | 0.1 |
| 9.53 to 10.03 | 0.1 |

| Mean free path up to (nm) | Share of the particle conductivity |
| --- | --- |
| 0.030 | 0.3% |
| 0.060 | 2.4% |
| 0.12 | 9.4% |
| 0.24 | 18.8% |
| 0.48 | 27.2% |
| 0.96 | 35.3% |
| 1.9 | 44.8% |
| 3.9 | 56.8% |
| 7.7 | 75.2% |

Walls a distance L apart add a rate of about v/L to each mode. This is the mean conductivity with them, taking the terms between branches as unchanged, beside that of an isotopically pure crystal.

| T (K) | Large crystal | L = 10 nm | L = 30 nm | L = 100 nm | L = 1,000 nm | No isotopes |
| --- | --- | --- | --- | --- | --- | --- |
| 100 | 0.246 | 0.203 | 0.221 | 0.236 | 0.245 | 0.247 |
| 300 | 0.235 | 0.227 | 0.231 | 0.233 | 0.235 | 0.235 |
| 600 | 0.235 | 0.232 | 0.234 | 0.234 | 0.235 | 0.235 |

#### Convergence

At 300 K, as means over directions in W/(m K):

| Run | Wave vectors | Range of the constants (Å) | As particles | Between branches | Total |
| --- | --- | --- | --- | --- | --- |
| Main | 112 | 6.62 | 0.033 | 0.201 | 0.235 |
| Coarser mesh | 45 | 6.62 | 0.027 | 0.200 | 0.227 |
| Coarser mesh and shorter range | 45 | 5.43 | 0.027 | 0.199 | 0.226 |

The bar below also uses the test against r²SCAN+rVV10 that was made for the thermal expansion, in which the potential's harmonic forces were 0.99 times DFT's, and its anharmonic ones 1.01 times.

The runs' differences give an error bar on the mean at 300 K. Where the finer mesh gives more, what a mesh misses is taken to go as its spacing. The particle part goes as the harmonic constants to the power 3.5, over the square of the cubic ones, and the coherence roughly as the root of the harmonic ones. Scaling each set to match DFT's forces gives the last two rows.

| Source | Arithmetic | Change (W/(m K)) |
| --- | --- | --- |
| Mesh, carried on to an endless one | (0.235 − 0.227)/(∛(112/45) − 1) | 0.023 |
| Range of the constants | 0.226 − 0.227 | −0.001 |
| The potential against DFT, in the particle part | 0.033 × (1.01²/0.99^3.5 − 1) | 0.002 |
| The potential against DFT, in the coherence | 0.201 × (1/√0.99 − 1) | 0.001 |

The root of the sum of their squares is 0.023 W/(m K).

A finite mesh misses the longest sound waves, and relaxation times treat collisions that keep the crystal momentum as if they resisted the flow. Both tend to make the value too low, and leaving out four-phonon scattering and defects makes it too high.

### The polymorph's values

| T (K) | Mean over directions (W/(m K)) | Share from coherence between branches | Spread among orderings |
| --- | --- | --- | --- |
| 100 | 0.237 | 58% | 0.0058 |
| 200 | 0.227 | 78% | 0.0051 |
| 300 | 0.227 | 85% | 0.0047 |
| 600 | 0.228 | 93% | 0.0039 |
| 900 | 0.227 | 95% | 0.0034 |

At 300 K the mean is 0.227 ± 0.016 W/(m K). That bar is the mean's alone, and covers the mesh and the range of the third-order constants, but those constants weren't tested against DFT for ordering F3-1. It doesn't cover the harmonic supercell's size, four-phonon scattering, the shift of frequencies with temperature or defects, which may matter more.

At 300 K ordering F3-1 conducts 0.217, 0.211 and 0.240 W/(m K) along its conventional axes a, b and c. Half of its particle part comes from mean free paths under 2.7 nm, and grains of 30 nm would bring the average over the orderings down to 0.223 W/(m K).

The error bar is the weighted mean of the orderings' own, which are 0.014 for ordering F3-1 and 0.023 for ordering F3-6. In ordering F3-1 the modes' widths at 300 K average 13% of their frequencies, counting none as over 100%, and modes wider than their frequency hold 0.0% of the heat capacity. The theory takes the widths to be small, so the value is far rougher than its bar. In ordering F3-6 the modes' widths at 300 K average 13% of their frequencies, counting none as over 100%, and modes wider than their frequency hold 0.0% of the heat capacity. The theory takes the widths to be small, so the value is far rougher than its bar. The potential has no spins, so magnetic order, its heat capacity and its coupling to the lattice are left out. With the force constants interpolated between the supercell's own wave vectors, ordering F3-6 has imaginary modes down to 0.10i THz, which are left out of any sum that meets them. At q = (0, 0, −1/4) in the conventional cell's reciprocal axes, interpolation gives 0.10i THz, and a supercell that holds that wave vector gives 0.22 THz. So that mode is an artefact of the interpolation. In ordering F3-1 40% of the rms force at 300 K isn't harmonic, so its values at that temperature and above are rough. In ordering F3-6 48% of the rms force at 300 K isn't harmonic, so its values at that temperature and above are rough. No separate long-range electric term is added to the phonons, so the splitting of longitudinal from transverse optical modes is missing at Γ and rough near it. The values are for a perfect crystal, and assume that the phase survives at each temperature.

The terms between branches here have Lorentzian lines, which overstate the pairs of modes that lie far apart in frequency. A rough test took the modes as damped oscillators instead, with 16 wave vectors, a small supercell and the widths found before. At 300 K it lowers the mean conductivity of ordering F3-1 by 10%, or 11% in the worst direction; and the mean conductivity of ordering F3-6 by 10%, or 11% in the worst direction. So the values with Lorentzians are probably too high by about that much, which their bars don't cover.

Further known sources of error: the Lorentzian lines, which overstate the terms between branches.

## Inelastic neutron scattering of polymorph F3

The phonons here are calculated in the learned interatomic potential that was used for the structure search.

A neutron that creates a phonon loses that phonon's energy, so the scattering at each momentum transfer Q maps the spectrum. For one mode of angular frequency ω and eigenvector e, the strength is |Σ b·exp(−Q·U·Q/2)·(Q·e)/√m|²·(n + 1)·ħ/(2ω). Σ runs over the primitive cell's N atoms, b is the natural element's coherent scattering length in pymatgen's table, U the atom's mean square displacement, m its mass and n the mode's occupation. The dynamical matrix is taken at Q with the atoms' positions in its phases, so e already holds the phase factor through which the atoms interfere. S(Q, E) is the sum of the strengths in an energy bin, averaged over the directions of Q, and divided by N and by the bin's width. Modes under 0.1 THz are left out.

Polymorph F3 is an ensemble of orderings. This covers ordering F3-1 (P1, 40 atoms) and ordering F3-6 (P1, 40 atoms), which stand for 71% and 27% of its weight at 300 K, each for itself and for any uncalculated orderings that are assigned to it.

### Ordering F3-1

The phonons are the learned potential's, from a supercell of 1600 atoms. In each of 40 shells of Q, 0.25 1/Å thick, 100 vectors were drawn at random. The table gives S(Q, E) in thousandths of fm² per meV and atom, averaged over ranges of Q in 1/Å. Empty rows are skipped. Below the optical modes the scattering comes from few of the vectors, and is the least sure. Warming fills the low modes, but its thermal factor also weakens every one-phonon line, so the warm spectrum can lie under the cold one at high energies.

| Energy (meV) | 20 K, Q 0 to 2 | 20 K, Q 2 to 4 | 20 K, Q 4 to 6 | 20 K, Q 6 to 8 | 20 K, Q 8 to 10 | 300 K, Q 2 to 10 |
| --- | --- | --- | --- | --- | --- | --- |
| 0.0 to 1.1 | 3.0 | 41.9 | 93.1 | 194.4 | 175.6 | 454.3 |
| 1.1 to 2.2 | 11.0 | 155.7 | 425.8 | 683.1 | 931.1 | 1369.0 |
| 2.2 to 3.2 | 18.0 | 243.7 | 554.7 | 953.7 | 1342.1 | 1454.5 |
| 3.2 to 4.3 | 20.5 | 223.3 | 542.5 | 913.2 | 1293.7 | 1161.7 |
| 4.3 to 5.4 | 21.7 | 204.3 | 491.0 | 845.9 | 1183.5 | 874.7 |
| 5.4 to 6.5 | 21.3 | 187.5 | 450.7 | 759.3 | 1078.6 | 683.6 |
| 6.5 to 7.6 | 16.8 | 140.8 | 345.5 | 595.5 | 799.3 | 470.5 |
| 7.6 to 8.6 | 18.7 | 148.1 | 360.9 | 578.3 | 806.4 | 431.1 |
| 8.6 to 9.7 | 16.8 | 123.0 | 297.5 | 515.4 | 731.1 | 336.1 |
| 9.7 to 10.8 | 21.9 | 165.4 | 396.6 | 683.6 | 933.3 | 397.9 |
| 10.8 to 11.9 | 21.0 | 157.2 | 393.6 | 666.3 | 919.1 | 364.0 |
| 11.9 to 13.0 | 15.5 | 109.1 | 268.8 | 452.7 | 632.7 | 223.8 |
| 13.0 to 14.0 | 10.6 | 78.4 | 192.7 | 328.1 | 453.5 | 160.0 |
| 14.0 to 15.1 | 14.7 | 100.2 | 249.7 | 433.3 | 594.6 | 203.1 |
| 15.1 to 16.2 | 11.1 | 77.0 | 193.7 | 335.3 | 459.6 | 155.5 |
| 16.2 to 17.3 | 11.2 | 71.4 | 177.1 | 310.7 | 416.2 | 132.1 |
| 17.3 to 18.4 | 9.3 | 59.4 | 144.1 | 254.1 | 353.1 | 108.1 |
| 18.4 to 19.4 | 10.9 | 69.0 | 176.2 | 308.4 | 416.2 | 128.5 |
| 19.4 to 20.5 | 7.5 | 45.5 | 111.1 | 203.5 | 288.9 | 88.7 |
| 20.5 to 21.6 | 4.1 | 26.8 | 65.5 | 108.6 | 176.5 | 53.8 |
| 21.6 to 22.7 | 4.6 | 31.5 | 75.3 | 126.4 | 188.1 | 56.6 |
| 22.7 to 23.8 | 4.2 | 29.5 | 75.4 | 127.6 | 182.1 | 55.8 |
| 23.8 to 24.8 | 4.5 | 28.5 | 73.6 | 123.9 | 177.9 | 54.7 |
| 24.8 to 25.9 | 1.5 | 8.9 | 23.1 | 41.7 | 57.5 | 17.4 |
| 25.9 to 27.0 | 2.5 | 12.7 | 34.2 | 62.1 | 88.9 | 23.0 |
| 27.0 to 28.1 | 3.1 | 18.0 | 44.8 | 85.4 | 120.3 | 33.2 |
| 28.1 to 29.2 | 3.5 | 18.5 | 49.6 | 88.6 | 137.3 | 34.0 |
| 29.2 to 30.2 | 1.8 | 9.6 | 26.2 | 41.8 | 58.4 | 17.2 |
| 30.2 to 31.3 | 3.1 | 15.2 | 39.3 | 70.6 | 95.6 | 27.7 |
| 31.3 to 32.4 | 0.5 | 2.6 | 6.8 | 12.1 | 16.3 | 4.7 |
| 32.4 to 33.5 | 5.7 | 28.2 | 76.1 | 132.3 | 183.5 | 46.2 |
| 33.5 to 34.6 | 3.1 | 14.5 | 39.8 | 64.8 | 96.3 | 22.9 |
| 34.6 to 35.6 | 4.2 | 22.8 | 57.4 | 105.6 | 153.1 | 32.2 |
| 35.6 to 36.7 | 2.1 | 11.1 | 28.0 | 48.4 | 64.7 | 13.7 |
| 36.7 to 37.8 | 2.4 | 12.1 | 32.9 | 55.0 | 75.7 | 15.3 |
| 37.8 to 38.9 | 2.5 | 12.2 | 33.8 | 56.2 | 80.3 | 17.6 |
| 40.0 to 41.0 | 1.0 | 4.9 | 13.9 | 23.6 | 33.8 | 6.9 |
| 41.0 to 42.1 | 0.9 | 5.2 | 13.5 | 21.1 | 31.7 | 6.8 |

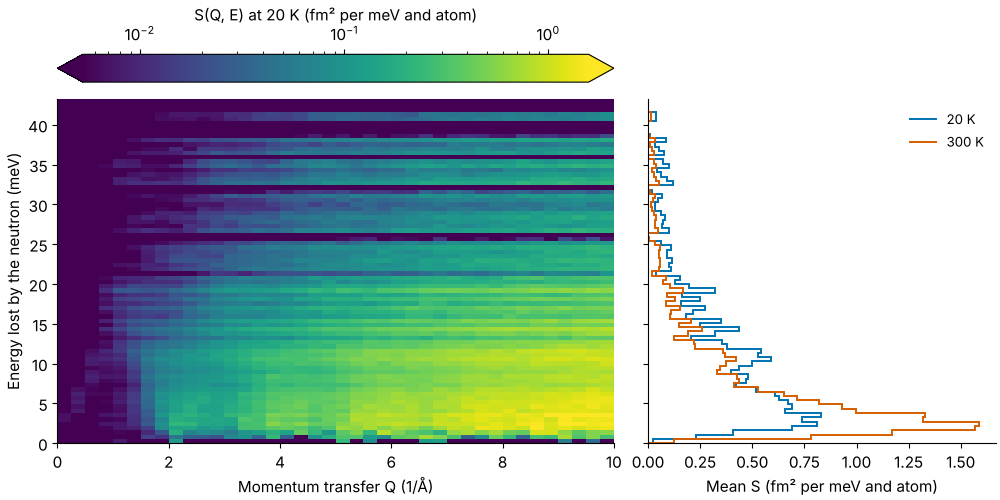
The coherent one-phonon scattering by a powder of ordering F3-1 at 20 K (left, on a logarithmic scale), and its mean over Q from 2 to 10 1/Å at two temperatures (right). The speckle comes from sampling 100 vectors in each shell of Q.

These are the peaks of the mean spectrum at 20 K. A peak is a bin, 0.54 meV wide, that stands over three combined standard errors above the dip between it and any higher one. The search starts after the first bin that lies wholly above 0.1 THz, and at most the ten highest are listed.

| Energy (meV) | THz | S (fm² per meV and atom) | Standard error of S over ten batches of directions |
| --- | --- | --- | --- |
| 2.4 | 0.59 | 0.8107 | ±0.0116 |
| 3.5 | 0.85 | 0.8285 | ±0.0157 |
| 8.4 | 2.02 | 0.4775 | ±0.0049 |
| 10.5 | 2.55 | 0.5886 | ±0.0066 |
| 14.3 | 3.46 | 0.4386 | ±0.0068 |
| 15.4 | 3.72 | 0.3497 | ±0.0038 |
| 17.0 | 4.11 | 0.2739 | ±0.0030 |
| 18.1 | 4.37 | 0.2481 | ±0.0040 |
| 19.2 | 4.64 | 0.3204 | ±0.0037 |
| 20.8 | 5.03 | 0.1526 | ±0.0031 |

### Ordering F3-6

The phonons are the learned potential's, from a supercell of 240 atoms. In each of 40 shells of Q, 0.25 1/Å thick, 100 vectors were drawn at random. The table gives S(Q, E) in thousandths of fm² per meV and atom, averaged over ranges of Q in 1/Å. Empty rows are skipped. Below the optical modes the scattering comes from few of the vectors, and is the least sure. Warming fills the low modes, but its thermal factor also weakens every one-phonon line, so the warm spectrum can lie under the cold one at high energies.

| Energy (meV) | 20 K, Q 0 to 2 | 20 K, Q 2 to 4 | 20 K, Q 4 to 6 | 20 K, Q 6 to 8 | 20 K, Q 8 to 10 | 300 K, Q 2 to 10 |
| --- | --- | --- | --- | --- | --- | --- |
| 0.0 to 1.1 | 5.2 | 76.4 | 188.9 | 396.5 | 399.4 | 848.1 |
| 1.1 to 2.2 | 14.7 | 191.4 | 484.5 | 837.4 | 1142.2 | 1486.5 |
| 2.2 to 3.2 | 21.2 | 267.7 | 619.2 | 1043.3 | 1428.4 | 1444.5 |
| 3.2 to 4.3 | 20.3 | 218.3 | 519.1 | 884.9 | 1246.1 | 1022.1 |
| 4.3 to 5.4 | 19.5 | 179.8 | 438.3 | 731.4 | 1016.8 | 728.4 |
| 5.4 to 6.5 | 20.4 | 178.4 | 429.2 | 744.0 | 1024.6 | 613.0 |
| 6.5 to 7.5 | 19.1 | 156.6 | 384.1 | 634.4 | 876.2 | 475.9 |
| 7.5 to 8.6 | 18.8 | 153.1 | 369.4 | 599.9 | 856.3 | 416.2 |
| 8.6 to 9.7 | 18.0 | 134.4 | 315.4 | 564.0 | 765.0 | 336.5 |
| 9.7 to 10.8 | 20.3 | 152.3 | 369.4 | 623.2 | 876.0 | 344.0 |
| 10.8 to 11.9 | 19.9 | 149.5 | 385.8 | 629.9 | 870.9 | 325.6 |
| 11.9 to 12.9 | 15.1 | 107.2 | 251.8 | 433.5 | 596.4 | 201.4 |
| 12.9 to 14.0 | 12.3 | 90.9 | 226.8 | 384.5 | 521.5 | 174.2 |
| 14.0 to 15.1 | 14.2 | 97.0 | 243.8 | 418.0 | 569.5 | 182.4 |
| 15.1 to 16.2 | 10.6 | 73.6 | 178.4 | 318.7 | 430.9 | 136.4 |
| 16.2 to 17.3 | 9.5 | 60.7 | 152.2 | 262.7 | 342.4 | 102.5 |
| 17.3 to 18.3 | 8.1 | 50.5 | 119.6 | 206.9 | 298.9 | 81.0 |
| 18.3 to 19.4 | 13.4 | 84.7 | 216.0 | 375.8 | 514.6 | 151.3 |
| 19.4 to 20.5 | 6.7 | 40.4 | 99.2 | 178.3 | 248.5 | 72.7 |
| 20.5 to 21.6 | 5.4 | 33.7 | 81.2 | 138.6 | 214.5 | 62.5 |
| 21.6 to 22.6 | 4.8 | 33.3 | 80.0 | 134.5 | 200.2 | 56.2 |
| 22.6 to 23.7 | 4.0 | 27.8 | 70.5 | 121.6 | 170.1 | 50.4 |
| 23.7 to 24.8 | 5.2 | 33.1 | 84.7 | 142.1 | 200.7 | 58.8 |
| 24.8 to 25.9 | 0.9 | 5.7 | 14.6 | 28.9 | 39.3 | 11.4 |
| 25.9 to 27.0 | 2.6 | 13.3 | 36.3 | 65.0 | 91.3 | 23.1 |
| 27.0 to 28.0 | 2.8 | 15.6 | 40.2 | 76.2 | 111.1 | 28.4 |
| 28.0 to 29.1 | 2.0 | 10.5 | 28.1 | 45.7 | 74.9 | 19.2 |
| 29.1 to 30.2 | 2.2 | 11.8 | 31.7 | 55.6 | 74.9 | 19.6 |
| 30.2 to 31.3 | 2.6 | 14.2 | 35.6 | 66.3 | 88.9 | 22.1 |
| 31.3 to 32.4 | 2.4 | 11.7 | 30.0 | 52.4 | 73.1 | 19.4 |
| 32.4 to 33.4 | 5.6 | 27.6 | 74.5 | 128.5 | 177.4 | 42.3 |
| 33.4 to 34.5 | 1.5 | 7.4 | 19.6 | 30.7 | 49.2 | 10.1 |
| 34.5 to 35.6 | 5.9 | 29.4 | 76.9 | 136.9 | 195.8 | 39.9 |
| 35.6 to 36.7 | 2.3 | 11.2 | 29.0 | 46.6 | 67.9 | 13.6 |
| 36.7 to 37.7 | 1.1 | 6.2 | 16.4 | 32.8 | 38.6 | 8.0 |
| 37.7 to 38.8 | 3.4 | 17.8 | 49.0 | 79.4 | 111.9 | 22.1 |
| 39.9 to 41.0 | 1.0 | 5.0 | 14.0 | 23.6 | 33.2 | 6.3 |
| 41.0 to 42.1 | 1.0 | 5.1 | 13.3 | 20.5 | 31.4 | 6.1 |

These are the peaks of the mean spectrum at 20 K. A peak is a bin, 0.54 meV wide, that stands over three combined standard errors above the dip between it and any higher one. The search starts after the first bin that lies wholly above 0.1 THz, and at most the ten highest are listed.

| Energy (meV) | THz | S (fm² per meV and atom) | Standard error of S over ten batches of directions |
| --- | --- | --- | --- |
| 3.0 | 0.72 | 0.8827 | ±0.0139 |
| 10.0 | 2.41 | 0.5430 | ±0.0065 |
| 11.1 | 2.67 | 0.5200 | ±0.0058 |
| 14.3 | 3.46 | 0.3735 | ±0.0045 |
| 15.9 | 3.85 | 0.2744 | ±0.0043 |
| 17.0 | 4.11 | 0.2479 | ±0.0036 |
| 19.1 | 4.63 | 0.3298 | ±0.0037 |
| 20.8 | 5.02 | 0.2340 | ±0.0036 |
| 21.8 | 5.28 | 0.1433 | ±0.0022 |
| 35.3 | 8.54 | 0.1345 | ±0.0008 |

### Limits

As a test, six supercells were drawn from the harmonic phonons' own distribution of displacements, with zero-point motion. This is the rms force that the harmonic constants miss in them, as a share of the whole, at the first of 100, 300 and 600 K where it passes 40%. A large share need not shift an element's mean frequency much.

| T (K) | All atoms of ordering F3-1 | Cl | Co | Rb | Cs | Tl |
| --- | --- | --- | --- | --- | --- | --- |
| 300 | 40% | 40% | 37% | 50% | 54% | 35% |

| T (K) | All atoms of ordering F3-6 | Cl | Co | Rb | Cs | Tl |
| --- | --- | --- | --- | --- | --- | --- |
| 300 | 48% | 47% | 47% | 63% | 58% | 37% |

The bars cover the sampling alone. Incoherent scattering, absorption, scattering by several phonons and the modes' widths are left out, as is which Q and E an instrument can reach. With the force constants interpolated between the supercell's own wave vectors, ordering F3-6 has imaginary modes down to 0.10i THz, which are left out of any sum that meets them. At q = (0, 0, −1/4) in the conventional cell's reciprocal axes, interpolation gives 0.10i THz, and a supercell that holds that wave vector gives 0.22 THz. So that mode is an artefact of the interpolation. In ordering F3-1 40% of the rms force at 300 K isn't harmonic, so its values at that temperature and above are rough. In ordering F3-6 48% of the rms force at 300 K isn't harmonic, so its values at that temperature and above are rough. No separate long-range electric term is added to the phonons, so the splitting of longitudinal from transverse optical modes is missing at Γ and rough near it. The potential has no spins, and magnetic scattering is left out.

## Powder patterns and thermal motion of polymorph F3

DFT here is VASP in r²SCAN+rVV10.

The phonons here are calculated in the learned interatomic potential that was used for the structure search.

A powder pattern is how a laboratory would recognise the phase. The lines' places follow from the cell by Bragg's law, λ = 2d sin θ, and their strengths from the structure factor F = Σ f·exp(−2π² g·U·g)·exp(2πi g·r), summed over the atoms. Here g is the reciprocal vector of length 1/d, r an atom's place, U its tensor of mean square displacements, and f its scattering strength. For X-rays f starts at the atomic number and falls with sin θ/λ, and for neutrons it's a fixed length, which doesn't grow with the atomic number. Both come from standard tables for neutral, natural atoms. The wavelength is set to λ = 1.5406 Å (copper Kα₁) throughout.

Polymorph F3 is an ensemble of orderings. Patterns were simulated for ordering F3-1 (P1, 40 atoms) and ordering F3-6 (P1, 40 atoms), which stand for 71% and 27% of its weight at 300 K, each for itself and for any uncalculated orderings that are assigned to it. The drawn pattern is their sum with those weights. Each is a periodic ordering, so disorder within a crystal isn't included.

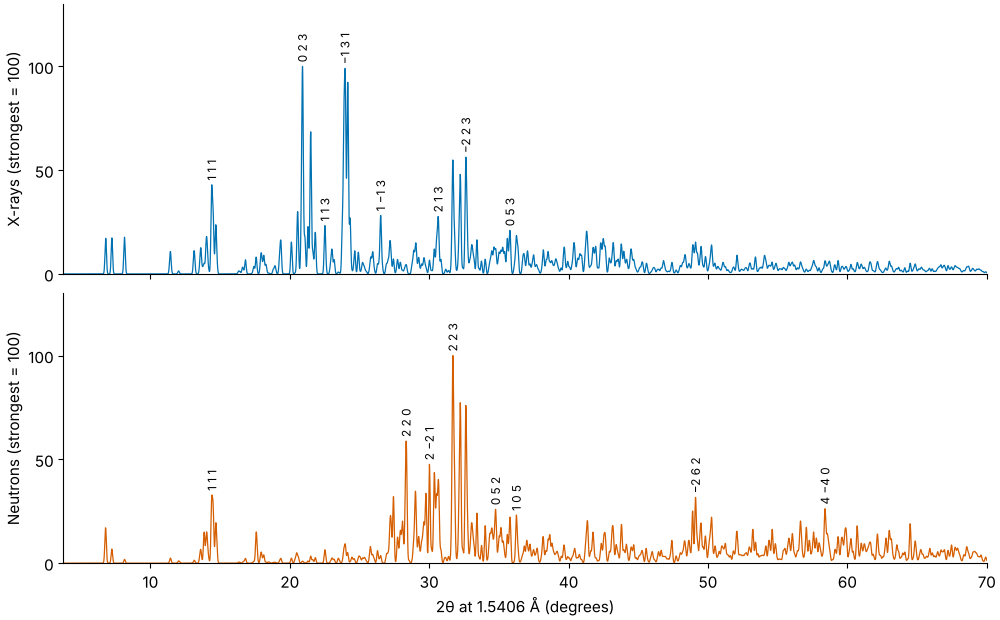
The calculated powder pattern of ordering F3-1 and ordering F3-6, added by their weights as separate crystallites, for X-rays (top) and neutrons (bottom). Lines are given a full width of 0.12°, and some strong peaks are labelled, in the conventional cell of ordering F3-1, by the reflection that adds the most at their top.

### Ordering F3-1

DFT's static cell, in P1, has a = 7.273, b = 12.796 and c = 13.605 Å, with α = 71.5°, β = 87.5° and γ = 89.4°. The thermal strain comes from the learned potential's phonons in twelve strained cells. To first order it is the elastic compliance times Σ E·γ/V, where E is a mode's energy with its zero-point part, γ its Grüneisen tensor and V the volume. At 300 K that gives 1.24%, 0.90% and 1.11% along a, b and c. The cell then has a = 7.363, b = 12.912 and c = 13.757 Å, with α = 70.9°, β = 88.1° and γ = 89.7°, which is 3.0% larger in volume. The fractional coordinates are left as DFT's.

#### Thermal motion

An atom of mass m has U = Σ E·e·e*/(m·ω²), averaged over the mesh's wave vectors and summed over the branches, where E is a mode's energy with its zero-point part and e the atom's part of its eigenvector. These come from the learned potential's harmonic phonons, on a mesh of 10×6×6. A finite mesh misses a little of the longest waves' motion. At 300 K the distinct sites have the following, in Å², with B = 8π²U for the mean.

| Element and Wyckoff letter | x | y | z | Least U | Middle | Greatest | Mean U | B |
| --- | --- | --- | --- | --- | --- | --- | --- | --- |
| Cl a | 0.1751 | 0.6066 | 0.3212 | 0.0258 | 0.0336 | 0.0462 | 0.0352 | 2.78 |
| Cl a | 0.9732 | 0.3426 | 0.4268 | 0.0202 | 0.0366 | 0.0399 | 0.0322 | 2.54 |
| Cl a | 0.2576 | 0.1009 | 0.4095 | 0.0170 | 0.0235 | 0.0442 | 0.0282 | 2.23 |
| Cl a | 0.2760 | 0.8730 | 0.6469 | 0.0190 | 0.0296 | 0.0376 | 0.0288 | 2.27 |
| Cl a | 0.5104 | 0.1027 | 0.6263 | 0.0207 | 0.0228 | 0.0384 | 0.0273 | 2.16 |
| Cl a | 0.1360 | 0.2282 | 0.7450 | 0.0211 | 0.0348 | 0.0491 | 0.0350 | 2.76 |
| Cl a | 0.7857 | 0.9706 | 0.8324 | 0.0199 | 0.0348 | 0.0434 | 0.0327 | 2.58 |
| Cl a | 0.5297 | 0.7284 | 0.8632 | 0.0168 | 0.0343 | 0.0725 | 0.0412 | 3.25 |
| Cl a | 0.3230 | 0.9583 | 0.8776 | 0.0188 | 0.0256 | 0.0513 | 0.0319 | 2.52 |
| Cl a | 0.7419 | 0.5274 | 0.1919 | 0.0226 | 0.0336 | 0.0446 | 0.0336 | 2.65 |
| Cl a | 0.9768 | 0.7956 | 0.1019 | 0.0209 | 0.0373 | 0.0524 | 0.0369 | 2.91 |
| Cl a | 0.2009 | 0.5452 | 0.0774 | 0.0236 | 0.0384 | 0.0905 | 0.0508 | 4.01 |
| Cl a | 0.7284 | 0.0986 | 0.3951 | 0.0177 | 0.0244 | 0.0418 | 0.0280 | 2.21 |
| Cl a | 0.4779 | 0.8699 | 0.4066 | 0.0198 | 0.0297 | 0.0365 | 0.0287 | 2.26 |
| Cl a | 0.7190 | 0.6147 | 0.4227 | 0.0225 | 0.0370 | 0.0431 | 0.0342 | 2.70 |
| Cl a | 0.7441 | 0.3930 | 0.6442 | 0.0229 | 0.0281 | 0.0457 | 0.0323 | 2.55 |
| Cl a | 0.1729 | 0.5165 | 0.5756 | 0.0190 | 0.0249 | 0.0949 | 0.0463 | 3.65 |
| Cl a | 0.7371 | 0.8729 | 0.6206 | 0.0200 | 0.0233 | 0.0278 | 0.0237 | 1.87 |
| Cl a | 0.3390 | 0.4291 | 0.8447 | 0.0210 | 0.0421 | 0.0552 | 0.0395 | 3.12 |
| Cl a | 0.8507 | 0.2995 | 0.9414 | 0.0231 | 0.0298 | 0.0406 | 0.0312 | 2.46 |
| Cl a | 0.8871 | 0.5842 | 0.7751 | 0.0225 | 0.0365 | 0.0784 | 0.0458 | 3.62 |
| Cl a | 0.2277 | 0.0268 | 0.1666 | 0.0184 | 0.0514 | 0.0725 | 0.0474 | 3.75 |
| Cl a | 0.4880 | 0.2812 | 0.1744 | 0.0211 | 0.0403 | 0.0614 | 0.0409 | 3.23 |
| Cl a | 0.7352 | 0.0148 | 0.1564 | 0.0186 | 0.0658 | 0.0811 | 0.0552 | 4.35 |
| Co a | 0.0156 | 0.6127 | 0.1814 | 0.0215 | 0.0244 | 0.0291 | 0.0250 | 1.97 |
| Co a | 0.4954 | 0.9843 | 0.5206 | 0.0186 | 0.0222 | 0.0242 | 0.0217 | 1.71 |
| Co a | 0.5302 | 0.9137 | 0.7558 | 0.0175 | 0.0201 | 0.0235 | 0.0203 | 1.61 |
| Co a | 0.9256 | 0.4833 | 0.4907 | 0.0191 | 0.0226 | 0.0409 | 0.0275 | 2.17 |
| Rb a | 0.9806 | 0.0935 | 0.6049 | 0.0231 | 0.0268 | 0.0454 | 0.0318 | 2.51 |
| Rb a | 0.5420 | 0.1910 | 0.8349 | 0.0254 | 0.0347 | 0.0502 | 0.0368 | 2.90 |
| Rb a | 0.5150 | 0.6431 | 0.6423 | 0.0244 | 0.0365 | 0.0420 | 0.0343 | 2.71 |
| Rb a | 0.0580 | 0.7545 | 0.8751 | 0.0264 | 0.0312 | 0.0564 | 0.0380 | 3.00 |
| Cs a | 0.4671 | 0.3698 | 0.4132 | 0.0291 | 0.0410 | 0.0526 | 0.0409 | 3.23 |
| Cs a | 0.9962 | 0.2818 | 0.1887 | 0.0311 | 0.0321 | 0.0377 | 0.0336 | 2.65 |
| Cs a | 0.9866 | 0.8458 | 0.3849 | 0.0297 | 0.0379 | 0.0948 | 0.0541 | 4.27 |
| Cs a | 0.4890 | 0.7821 | 0.1173 | 0.0313 | 0.0435 | 0.0721 | 0.0490 | 3.87 |
| Tl a | 0.5981 | 0.4936 | 0.9877 | 0.0227 | 0.0288 | 0.0414 | 0.0310 | 2.44 |
| Tl a | 0.0145 | 0.0539 | 0.9682 | 0.0231 | 0.0250 | 0.0356 | 0.0279 | 2.20 |
| Tl a | 0.4886 | 0.0737 | 0.2612 | 0.0180 | 0.0189 | 0.0253 | 0.0207 | 1.64 |
| Tl a | 0.0286 | 0.4073 | 0.7686 | 0.0206 | 0.0243 | 0.0261 | 0.0237 | 1.87 |

| T (K) | Mean U of Cl | Mean U of Co | Mean U of Rb | Mean U of Cs | Mean U of Tl |
| --- | --- | --- | --- | --- | --- |
| 0 | 0.0047 | 0.0028 | 0.0035 | 0.0033 | 0.0019 |
| 100 | 0.0130 | 0.0084 | 0.0121 | 0.0151 | 0.0088 |
| 200 | 0.0244 | 0.0159 | 0.0236 | 0.0297 | 0.0173 |
| 300 | 0.0361 | 0.0236 | 0.0352 | 0.0444 | 0.0258 |
| 400 | 0.0479 | 0.0314 | 0.0468 | 0.0591 | 0.0344 |
| 600 | 0.0717 | 0.0469 | 0.0702 | 0.0886 | 0.0515 |
| 900 | 0.1074 | 0.0703 | 0.1052 | 0.1329 | 0.0773 |

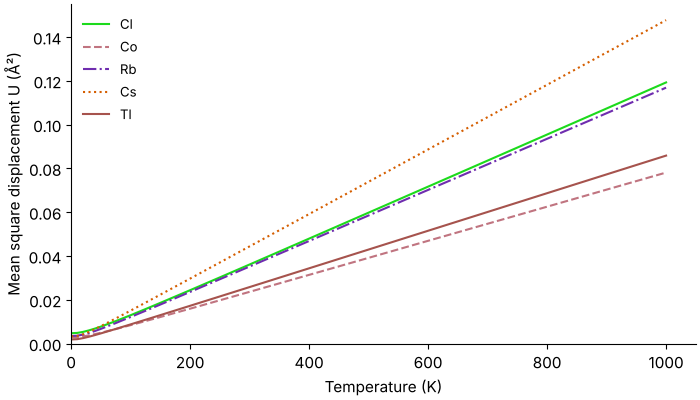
The harmonic mean square displacement along one direction in ordering F3-1, averaged over directions and over each element's atoms. What remains at 0 K is zero-point motion.

#### The strongest X-ray line, worked through

For −1 3 1, d = 3.7075 Å, so 2θ = 23.98° and sin θ/λ = 0.1349 per Å. Each element's sum is over its atoms in the calculated cell of 40, and holds their phases and thermal factors.

| Element | f (electrons) | Sum, real part | Imaginary part |
| --- | --- | --- | --- |
| Cl | 14.10 | −3.654 | −0.550 |
| Co | 23.45 | 3.840 | −0.220 |
| Rb | 32.34 | 3.134 | −0.457 |
| Cs | 48.31 | 3.614 | 0.024 |
| Tl | 74.14 | 3.286 | −0.327 |

Adding f times each sum gives |F| = 560.4 electrons. The line's strength is |F|² times the number of equivalent reflections, 2, times the Lorentz and polarisation factor (1 + cos²2θ)/(sin²θ·cos θ) = 43.5. Neutrons have the same form without the factor 1 + cos²2θ.

#### Lines

From 2θ = 3.1° to 70°, 661 distinct reflections reach 1% of the strongest for X-rays or for neutrons. These are the 150 strongest. Reflections that overlap are listed apart.

| h k l | d (Å) | 2θ (°) | Equivalents | X-ray F (electrons) | X-ray strength (strongest = 100) | Neutron F (fm) | Neutron strength (strongest = 100) |
| --- | --- | --- | --- | --- | --- | --- | --- |
| 0 0 1 | 12.9928 | 6.80 | 2 | 68.0 | 19.2 | 16.8 | 16.5 |
| 0 1 0 | 12.2017 | 7.24 | 2 | 68.4 | 17.1 | 11.6 | 7.0 |
| 0 1 1 | 10.8381 | 8.15 | 2 | 61.6 | 10.9 | 6.8 | 1.9 |
| 0 1 −1 | 7.7226 | 11.45 | 2 | 78.3 | 8.9 | 11.5 | 2.8 |
| 0 1 2 | 6.7180 | 13.17 | 2 | 78.3 | 6.7 | 9.2 | 1.3 |
| 0 0 2 | 6.4964 | 13.62 | 2 | 72.1 | 5.3 | 21.6 | 6.9 |
| 1 0 1 | 6.4949 | 13.62 | 2 | 90.5 | 8.4 | 8.5 | 1.1 |
| 0 2 1 | 6.3840 | 13.86 | 2 | 63.6 | 4.0 | 33.1 | 15.6 |
| 1 −1 0 | 6.3179 | 14.01 | 2 | 53.1 | 2.7 | 25.8 | 9.3 |
| 1 1 0 | 6.2853 | 14.08 | 2 | 96.0 | 8.8 | 26.0 | 9.4 |
| 1 1 1 | 6.1515 | 14.39 | 2 | 208.1 | 39.5 | 48.4 | 30.9 |
| 0 2 0 | 6.1008 | 14.51 | 2 | 174.0 | 27.2 | 45.0 | 26.4 |
| −1 1 1 | 6.0267 | 14.69 | 2 | 172.6 | 26.1 | 43.9 | 24.5 |
| 1 1 −1 | 5.2670 | 16.82 | 2 | 111.1 | 8.2 | 18.2 | 3.2 |
| 1 1 2 | 5.0388 | 17.59 | 2 | 125.5 | 9.5 | 45.6 | 18.5 |
| 0 2 −1 | 4.9359 | 17.96 | 2 | 119.5 | 8.3 | 25.9 | 5.8 |
| −1 1 2 | 4.8877 | 18.14 | 2 | 130.6 | 9.7 | 22.8 | 4.4 |
| 0 1 3 | 4.5812 | 19.36 | 2 | 187.6 | 17.5 | 20.2 | 3.0 |
| 1 2 2 | 4.4103 | 20.12 | 2 | 156.9 | 11.3 | 18.2 | 2.3 |
| −1 2 2 | 4.3183 | 20.55 | 2 | 248.4 | 27.1 | 12.5 | 1.0 |
| 0 2 3 | 4.2479 | 20.90 | 2 | 385.3 | 63.0 | 9.7 | 0.6 |
| 1 −1 2 | 4.2396 | 20.94 | 2 | 386.3 | 63.1 | 11.5 | 0.8 |
| 1 −2 1 | 4.1321 | 21.49 | 2 | 131.0 | 6.9 | 4.4 | 0.1 |
| 1 1 −2 | 4.1299 | 21.50 | 2 | 435.3 | 75.8 | 27.9 | 4.7 |
| 0 3 0 | 4.0672 | 21.83 | 2 | 187.3 | 13.6 | 5.7 | 0.2 |
| 1 2 −1 | 4.0671 | 21.84 | 2 | 136.1 | 7.2 | 24.5 | 3.5 |
| 1 1 3 | 3.9469 | 22.51 | 2 | 251.1 | 22.9 | 36.5 | 7.3 |
| 0 2 −2 | 3.8613 | 23.01 | 2 | 185.1 | 11.9 | 21.2 | 2.4 |
| −1 1 3 | 3.8338 | 23.18 | 2 | 153.5 | 8.1 | 22.2 | 2.6 |
| 1 3 1 | 3.7225 | 23.89 | 2 | 465.3 | 69.5 | 17.4 | 1.5 |
| −1 3 1 | 3.7075 | 23.98 | 2 | 560.4 | 100.0 | 46.7 | 10.6 |
| 2 0 0 | 3.6795 | 24.17 | 2 | 507.4 | 80.7 | 16.9 | 1.4 |
| 1 3 2 | 3.6067 | 24.66 | 2 | 202.1 | 12.3 | 12.4 | 0.7 |
| 2 0 1 | 3.5710 | 24.91 | 2 | 179.7 | 9.5 | 10.9 | 0.5 |
| 1 −2 2 | 3.4522 | 25.79 | 2 | 122.5 | 4.1 | 46.6 | 9.2 |
| 0 1 4 | 3.4302 | 25.95 | 2 | 198.4 | 10.6 | 22.0 | 2.0 |
| 1 2 −2 | 3.3871 | 26.29 | 2 | 145.4 | 5.6 | 45.5 | 8.5 |
| 0 2 4 | 3.3590 | 26.51 | 2 | 248.8 | 16.0 | 33.4 | 4.5 |
| 1 −1 3 | 3.3577 | 26.52 | 2 | 258.6 | 17.2 | 6.6 | 0.2 |
| 2 1 −1 | 3.2923 | 27.06 | 2 | 167.4 | 6.9 | 37.5 | 5.4 |
| 1 1 −3 | 3.2781 | 27.18 | 2 | 254.6 | 15.9 | 63.7 | 15.6 |
| 1 3 3 | 3.2717 | 27.24 | 2 | 50.2 | 0.6 | 50.0 | 9.6 |
| 0 0 4 | 3.2482 | 27.44 | 2 | 138.0 | 4.6 | 105.0 | 41.6 |
| −1 3 3 | 3.2150 | 27.73 | 2 | 101.5 | 2.4 | 48.0 | 8.5 |
| 0 4 2 | 3.1920 | 27.93 | 2 | 140.4 | 4.6 | 58.6 | 12.5 |
| −2 1 2 | 3.1864 | 27.98 | 2 | 10.8 | 0.0 | 42.3 | 6.5 |
| −2 2 1 | 3.1743 | 28.09 | 2 | 86.7 | 1.7 | 85.5 | 26.3 |
| 1 1 4 | 3.1489 | 28.32 | 2 | 2.3 | 0.0 | 65.5 | 15.2 |
| 2 2 0 | 3.1427 | 28.38 | 2 | 121.0 | 3.3 | 118.5 | 49.6 |
| 0 2 −3 | 3.0869 | 28.90 | 2 | 190.6 | 7.8 | 28.1 | 2.7 |
| 0 3 4 | 3.0758 | 29.01 | 2 | 81.3 | 1.4 | 67.5 | 15.4 |
| 2 2 2 | 3.0758 | 29.01 | 2 | 190.6 | 7.7 | 85.8 | 25.0 |
| −1 1 4 | 3.0707 | 29.06 | 2 | 188.5 | 7.5 | 35.8 | 4.3 |
| 0 4 0 | 3.0504 | 29.25 | 2 | 191.3 | 7.7 | 65.7 | 14.4 |
| 0 3 −2 | 3.0302 | 29.45 | 2 | 153.8 | 4.9 | 53.5 | 9.4 |
| −1 2 4 | 3.0210 | 29.54 | 2 | 80.2 | 1.3 | 50.7 | 8.4 |
| −2 2 2 | 3.0133 | 29.62 | 2 | 193.2 | 7.6 | 83.4 | 22.7 |
| 0 4 3 | 2.9981 | 29.78 | 2 | 72.8 | 1.1 | 100.4 | 32.5 |
| 2 −2 1 | 2.9745 | 30.02 | 2 | 201.1 | 8.0 | 146.1 | 67.8 |
| −1 4 1 | 2.9423 | 30.35 | 2 | 146.7 | 4.2 | 57.6 | 10.3 |
| 2 1 −2 | 2.9421 | 30.36 | 2 | 80.0 | 1.2 | 51.5 | 8.2 |
| 1 0 −4 | 2.9364 | 30.42 | 2 | 76.6 | 1.1 | 65.2 | 13.2 |
| 2 2 −1 | 2.9261 | 30.53 | 2 | 271.7 | 14.1 | 90.9 | 25.4 |
| −1 4 2 | 2.9178 | 30.61 | 2 | 179.8 | 6.1 | 67.7 | 14.0 |
| 2 1 3 | 2.9152 | 30.64 | 2 | 333.8 | 21.1 | 82.2 | 20.7 |
| 0 1 −4 | 2.9111 | 30.69 | 2 | 199.7 | 7.5 | 96.8 | 28.6 |
| −2 1 3 | 2.8244 | 31.65 | 2 | 207.6 | 7.6 | 65.9 | 12.5 |
| 1 −3 2 | 2.8215 | 31.69 | 2 | 91.9 | 1.5 | 77.8 | 17.4 |
| 2 2 3 | 2.8205 | 31.70 | 2 | 540.0 | 51.3 | 184.4 | 97.5 |
| 1 2 −3 | 2.8203 | 31.70 | 2 | 132.7 | 3.1 | 51.7 | 7.7 |
| 1 4 0 | 2.8121 | 31.80 | 2 | 82.0 | 1.2 | 53.3 | 8.1 |
| −1 3 4 | 2.8115 | 31.80 | 2 | 78.9 | 1.1 | 56.5 | 9.1 |
| 0 4 −1 | 2.7746 | 32.24 | 2 | 556.1 | 52.5 | 189.6 | 100.0 |
| −2 2 3 | 2.7435 | 32.61 | 2 | 534.3 | 47.3 | 168.0 | 76.8 |
| 2 −3 0 | 2.7366 | 32.70 | 2 | 279.2 | 12.8 | 68.7 | 12.8 |
| 0 2 5 | 2.7350 | 32.72 | 2 | 90.9 | 1.4 | 53.2 | 7.7 |
| 0 1 5 | 2.7300 | 32.78 | 2 | 184.3 | 5.6 | 58.0 | 9.1 |
| 0 4 4 | 2.7095 | 33.03 | 2 | 250.4 | 10.1 | 80.9 | 17.4 |
| 2 −2 2 | 2.6950 | 33.22 | 2 | 216.0 | 7.4 | 63.4 | 10.6 |
| 1 1 −4 | 2.6790 | 33.42 | 2 | 355.7 | 19.9 | 114.8 | 34.3 |
| 2 2 −2 | 2.6335 | 34.02 | 2 | 229.7 | 8.0 | 100.2 | 25.3 |
| 0 0 5 | 2.5986 | 34.49 | 2 | 267.1 | 10.5 | 85.8 | 18.1 |
| 1 4 −1 | 2.5857 | 34.66 | 2 | 177.5 | 4.6 | 55.2 | 7.4 |
| 0 5 2 | 2.5791 | 34.76 | 2 | 160.8 | 3.7 | 76.4 | 14.1 |
| 2 −3 1 | 2.5779 | 34.77 | 2 | 201.1 | 5.8 | 74.3 | 13.3 |
| 1 4 4 | 2.5610 | 35.01 | 2 | 249.4 | 8.8 | 70.5 | 11.9 |
| −2 3 3 | 2.5499 | 35.17 | 2 | 98.1 | 1.4 | 53.4 | 6.8 |
| 0 2 −4 | 2.5428 | 35.27 | 2 | 270.6 | 10.2 | 30.1 | 2.1 |
| −1 1 5 | 2.5324 | 35.42 | 2 | 286.5 | 11.4 | 40.6 | 3.9 |
| 2 2 4 | 2.5194 | 35.61 | 2 | 379.9 | 19.7 | 90.4 | 18.9 |
| 0 5 3 | 2.5053 | 35.81 | 2 | 363.4 | 17.8 | 101.3 | 23.5 |
| 1 0 5 | 2.4758 | 36.25 | 2 | 296.4 | 11.5 | 97.2 | 21.1 |
| −2 1 4 | 2.4689 | 36.36 | 2 | 263.4 | 9.1 | 53.0 | 6.3 |
| −1 3 5 | 2.4388 | 36.82 | 2 | 223.1 | 6.3 | 62.2 | 8.4 |
| −1 5 2 | 2.4288 | 36.98 | 2 | 159.1 | 3.2 | 75.2 | 12.2 |
| 0 5 4 | 2.3560 | 38.17 | 2 | 205.7 | 5.0 | 68.9 | 9.7 |
| 2 2 −3 | 2.3349 | 38.53 | 2 | 305.7 | 10.7 | 81.8 | 13.4 |
| 3 1 2 | 2.3272 | 38.66 | 2 | 131.6 | 2.0 | 74.7 | 11.1 |
| −1 4 5 | 2.2682 | 39.71 | 2 | 301.8 | 9.8 | 34.8 | 2.3 |
| 3 −1 2 | 2.2340 | 40.34 | 2 | 260.6 | 7.0 | 43.6 | 3.5 |
| −1 5 4 | 2.2321 | 40.38 | 2 | 254.4 | 6.7 | 25.3 | 1.2 |
| 2 −4 1 | 2.2285 | 40.44 | 2 | 248.3 | 6.4 | 15.8 | 0.5 |
| 2 4 −1 | 2.2023 | 40.95 | 2 | 263.7 | 7.0 | 29.9 | 1.6 |
| 3 1 −2 | 2.1856 | 41.27 | 2 | 303.4 | 9.1 | 28.0 | 1.4 |
| 1 1 6 | 2.1837 | 41.31 | 2 | 257.5 | 6.5 | 58.3 | 6.0 |
| 3 2 −1 | 2.1818 | 41.35 | 2 | 201.9 | 4.0 | 74.8 | 9.9 |
| 0 4 −3 | 2.1806 | 41.37 | 2 | 285.6 | 8.0 | 89.1 | 14.0 |
| −2 2 5 | 2.1624 | 41.74 | 2 | 280.8 | 7.6 | 95.2 | 15.8 |
| 0 6 2 | 2.1518 | 41.95 | 2 | 336.2 | 10.7 | 20.2 | 0.7 |
| 3 3 1 | 2.1354 | 42.29 | 2 | 326.0 | 9.9 | 37.5 | 2.4 |
| −3 3 1 | 2.1269 | 42.47 | 2 | 352.2 | 11.5 | 25.1 | 1.1 |
| 0 4 6 | 2.1240 | 42.53 | 2 | 266.1 | 6.5 | 79.5 | 10.6 |
| 2 −2 4 | 2.1198 | 42.62 | 2 | 246.0 | 5.6 | 82.8 | 11.5 |
| 1 0 6 | 2.0960 | 43.12 | 2 | 64.8 | 0.4 | 67.8 | 7.5 |
| 3 −2 2 | 2.0925 | 43.20 | 2 | 285.4 | 7.3 | 80.7 | 10.7 |
| 3 −1 3 | 2.0759 | 43.56 | 2 | 272.8 | 6.5 | 47.7 | 3.7 |
| 2 2 −4 | 2.0650 | 43.81 | 2 | 304.4 | 8.0 | 112.9 | 20.3 |
| −2 5 3 | 2.0585 | 43.95 | 2 | 336.3 | 9.7 | 48.7 | 3.8 |
| 3 3 3 | 2.0505 | 44.13 | 2 | 154.4 | 2.0 | 65.3 | 6.7 |
| 3 1 4 | 2.0271 | 44.67 | 2 | 195.4 | 3.2 | 73.2 | 8.3 |
| 0 3 7 | 1.9461 | 46.63 | 2 | 165.7 | 2.1 | 72.4 | 7.5 |
| 2 6 2 | 1.8612 | 48.90 | 2 | 402.0 | 10.9 | 153.2 | 31.0 |
| −2 6 2 | 1.8537 | 49.11 | 2 | 448.4 | 13.4 | 175.8 | 40.5 |
| 4 0 0 | 1.8397 | 49.51 | 2 | 398.6 | 10.4 | 129.4 | 21.7 |
| 4 0 1 | 1.8299 | 49.79 | 2 | 269.3 | 4.7 | 93.4 | 11.2 |
| −2 4 6 | 1.8176 | 50.15 | 2 | 217.6 | 3.0 | 71.3 | 6.4 |
| 4 0 −1 | 1.8134 | 50.28 | 2 | 230.6 | 3.4 | 103.1 | 13.4 |
| 3 −2 4 | 1.7907 | 50.96 | 2 | 113.5 | 0.8 | 76.8 | 7.3 |
| 0 4 −5 | 1.7198 | 53.22 | 2 | 163.8 | 1.5 | 106.6 | 13.0 |
| 0 3 8 | 1.7137 | 53.42 | 2 | 289.0 | 4.6 | 90.8 | 9.4 |
| 2 6 −1 | 1.6920 | 54.16 | 2 | 148.6 | 1.2 | 83.4 | 7.8 |
| 0 4 8 | 1.6795 | 54.60 | 2 | 193.3 | 2.0 | 97.8 | 10.5 |
| 2 −2 6 | 1.6789 | 54.62 | 2 | 178.2 | 1.7 | 90.3 | 9.0 |
| 2 2 −6 | 1.6390 | 56.06 | 2 | 316.0 | 4.9 | 121.0 | 15.5 |
| 4 0 4 | 1.6237 | 56.64 | 2 | 94.2 | 0.4 | 99.1 | 10.2 |
| 2 5 7 | 1.6237 | 56.64 | 2 | 158.9 | 1.2 | 79.2 | 6.5 |
| 2 −6 2 | 1.6125 | 57.07 | 2 | 137.8 | 0.9 | 115.2 | 13.6 |
| 2 6 −2 | 1.5948 | 57.76 | 2 | 152.1 | 1.1 | 97.7 | 9.6 |
| 1 5 8 | 1.5899 | 57.96 | 2 | 229.6 | 2.4 | 95.9 | 9.2 |
| 4 4 3 | 1.5800 | 58.36 | 2 | 117.2 | 0.6 | 104.7 | 10.9 |
| 4 −4 0 | 1.5795 | 58.38 | 2 | 248.7 | 2.8 | 100.4 | 10.0 |
| 4 0 −4 | 1.5788 | 58.40 | 2 | 138.5 | 0.9 | 90.1 | 8.0 |
| 0 8 1 | 1.5757 | 58.53 | 2 | 125.2 | 0.7 | 93.5 | 8.6 |
| 0 4 −6 | 1.5435 | 59.88 | 2 | 163.3 | 1.1 | 85.7 | 7.0 |
| 4 −4 1 | 1.5420 | 59.94 | 2 | 212.9 | 1.9 | 103.2 | 10.1 |
| 4 4 −1 | 1.5247 | 60.69 | 2 | 261.5 | 2.8 | 125.7 | 14.8 |
| 2 7 6 | 1.5136 | 61.19 | 2 | 160.6 | 1.0 | 87.2 | 7.0 |
| 4 0 −5 | 1.4789 | 62.78 | 2 | 92.0 | 0.3 | 96.8 | 8.3 |
| 3 7 2 | 1.4746 | 62.98 | 2 | 246.0 | 2.3 | 102.9 | 9.4 |
| 0 0 9 | 1.4436 | 64.50 | 2 | 224.9 | 1.8 | 113.8 | 11.1 |

### Ordering F3-6

DFT's static cell, in P1, has a = 7.269, b = 12.781 and c = 13.627 Å, with α = 72.0°, β = 87.6° and γ = 89.4°. The thermal strain comes from the learned potential's phonons in twelve strained cells. To first order it is the elastic compliance times Σ E·γ/V, where E is a mode's energy with its zero-point part, γ its Grüneisen tensor and V the volume. At 300 K that gives 0.61%, 1.17% and 1.38% along a, b and c. The cell then has a = 7.314, b = 12.932 and c = 13.817 Å, with α = 71.0°, β = 88.6° and γ = 89.0°, which is 2.7% larger in volume. The fractional coordinates are left as DFT's.

#### Thermal motion

An atom of mass m has U = Σ E·e·e*/(m·ω²), averaged over the mesh's wave vectors and summed over the branches, where E is a mode's energy with its zero-point part and e the atom's part of its eigenvector. These come from the learned potential's harmonic phonons, on a mesh of 10×6×6. A finite mesh misses a little of the longest waves' motion. At 300 K the distinct sites have the following, in Å², with B = 8π²U for the mean.

| Element and Wyckoff letter | x | y | z | Least U | Middle | Greatest | Mean U | B |
| --- | --- | --- | --- | --- | --- | --- | --- | --- |
| Cl a | 0.1748 | 0.6086 | 0.3167 | 0.0271 | 0.0354 | 0.0495 | 0.0373 | 2.95 |
| Cl a | 0.9718 | 0.3433 | 0.4270 | 0.0221 | 0.0390 | 0.0426 | 0.0346 | 2.73 |
| Cl a | 0.2589 | 0.0982 | 0.4115 | 0.0190 | 0.0237 | 0.0457 | 0.0295 | 2.33 |
| Cl a | 0.2743 | 0.8747 | 0.6435 | 0.0197 | 0.0324 | 0.0429 | 0.0317 | 2.50 |
| Cl a | 0.5109 | 0.1020 | 0.6263 | 0.0232 | 0.0236 | 0.0399 | 0.0289 | 2.28 |
| Cl a | 0.1376 | 0.2285 | 0.7441 | 0.0235 | 0.0393 | 0.0512 | 0.0380 | 3.00 |
| Cl a | 0.7913 | 0.9715 | 0.8280 | 0.0216 | 0.0366 | 0.0493 | 0.0358 | 2.83 |
| Cl a | 0.5308 | 0.7299 | 0.8565 | 0.0175 | 0.0378 | 0.0811 | 0.0455 | 3.59 |
| Cl a | 0.3239 | 0.9606 | 0.8760 | 0.0208 | 0.0272 | 0.0564 | 0.0348 | 2.75 |
| Cl a | 0.7339 | 0.5297 | 0.1982 | 0.0235 | 0.0345 | 0.0583 | 0.0388 | 3.06 |
| Cl a | 0.9733 | 0.7965 | 0.0977 | 0.0221 | 0.0407 | 0.0555 | 0.0394 | 3.11 |
| Cl a | 0.1817 | 0.5434 | 0.0716 | 0.0263 | 0.0394 | 0.1237 | 0.0631 | 4.99 |
| Cl a | 0.7319 | 0.0938 | 0.3961 | 0.0189 | 0.0246 | 0.0438 | 0.0291 | 2.30 |
| Cl a | 0.4824 | 0.8698 | 0.4019 | 0.0214 | 0.0317 | 0.0397 | 0.0309 | 2.44 |
| Cl a | 0.7178 | 0.6156 | 0.4293 | 0.0255 | 0.0383 | 0.0513 | 0.0384 | 3.03 |
| Cl a | 0.7447 | 0.3920 | 0.6448 | 0.0247 | 0.0297 | 0.0545 | 0.0363 | 2.87 |
| Cl a | 0.1732 | 0.5183 | 0.5735 | 0.0213 | 0.0249 | 0.0865 | 0.0442 | 3.49 |
| Cl a | 0.7376 | 0.8713 | 0.6189 | 0.0226 | 0.0242 | 0.0299 | 0.0256 | 2.02 |
| Cl a | 0.3473 | 0.4336 | 0.8341 | 0.0233 | 0.0479 | 0.0617 | 0.0443 | 3.50 |
| Cl a | 0.8613 | 0.3027 | 0.9402 | 0.0239 | 0.0307 | 0.0448 | 0.0331 | 2.62 |
| Cl a | 0.8841 | 0.5850 | 0.7718 | 0.0262 | 0.0399 | 0.0595 | 0.0419 | 3.31 |
| Cl a | 0.2236 | 0.0270 | 0.1675 | 0.0197 | 0.0539 | 0.0690 | 0.0475 | 3.75 |
| Cl a | 0.4854 | 0.2804 | 0.1818 | 0.0215 | 0.0428 | 0.0617 | 0.0420 | 3.31 |
| Cl a | 0.7321 | 0.0202 | 0.1516 | 0.0204 | 0.0665 | 0.0889 | 0.0586 | 4.63 |
| Co a | 0.0103 | 0.6139 | 0.1789 | 0.0222 | 0.0285 | 0.0308 | 0.0272 | 2.14 |
| Co a | 0.4981 | 0.9806 | 0.5204 | 0.0191 | 0.0238 | 0.0269 | 0.0233 | 1.84 |
| Co a | 0.5304 | 0.9148 | 0.7565 | 0.0180 | 0.0227 | 0.0257 | 0.0221 | 1.75 |
| Co a | 0.9231 | 0.4830 | 0.4924 | 0.0206 | 0.0262 | 0.0485 | 0.0318 | 2.51 |
| Rb a | 0.9804 | 0.0946 | 0.6030 | 0.0237 | 0.0286 | 0.0484 | 0.0336 | 2.65 |
| Rb a | 0.5465 | 0.1921 | 0.8333 | 0.0266 | 0.0398 | 0.0508 | 0.0391 | 3.09 |
| Rb a | 0.0624 | 0.7565 | 0.8700 | 0.0264 | 0.0330 | 0.0631 | 0.0408 | 3.22 |
| Rb a | 0.6042 | 0.4911 | 0.9909 | 0.0208 | 0.0267 | 0.0494 | 0.0323 | 2.55 |
| Cs a | 0.4641 | 0.3706 | 0.4183 | 0.0317 | 0.0467 | 0.0541 | 0.0442 | 3.49 |
| Cs a | 0.9944 | 0.2783 | 0.1939 | 0.0313 | 0.0336 | 0.0423 | 0.0357 | 2.82 |
| Cs a | 0.9908 | 0.8440 | 0.3875 | 0.0314 | 0.0396 | 0.0973 | 0.0561 | 4.43 |
| Cs a | 0.4845 | 0.7853 | 0.1185 | 0.0354 | 0.0474 | 0.0879 | 0.0569 | 4.49 |
| Tl a | 0.5241 | 0.6459 | 0.6448 | 0.0326 | 0.0476 | 0.0543 | 0.0448 | 3.54 |
| Tl a | 0.0143 | 0.0548 | 0.9673 | 0.0240 | 0.0279 | 0.0390 | 0.0303 | 2.39 |
| Tl a | 0.4876 | 0.0726 | 0.2621 | 0.0192 | 0.0206 | 0.0279 | 0.0225 | 1.78 |
| Tl a | 0.0330 | 0.4092 | 0.7653 | 0.0226 | 0.0264 | 0.0301 | 0.0264 | 2.08 |

| T (K) | Mean U of Cl | Mean U of Co | Mean U of Rb | Mean U of Cs | Mean U of Tl |
| --- | --- | --- | --- | --- | --- |
| 0 | 0.0048 | 0.0029 | 0.0034 | 0.0034 | 0.0020 |
| 100 | 0.0138 | 0.0092 | 0.0126 | 0.0163 | 0.0105 |
| 200 | 0.0261 | 0.0176 | 0.0244 | 0.0322 | 0.0207 |
| 300 | 0.0387 | 0.0261 | 0.0365 | 0.0482 | 0.0310 |
| 400 | 0.0514 | 0.0346 | 0.0485 | 0.0642 | 0.0413 |
| 600 | 0.0769 | 0.0518 | 0.0727 | 0.0963 | 0.0619 |
| 900 | 0.1152 | 0.0776 | 0.1089 | 0.1444 | 0.0929 |

#### The strongest X-ray line, worked through

For −1 3 1, d = 3.6856 Å, so 2θ = 24.13° and sin θ/λ = 0.1357 per Å. Each element's sum is over its atoms in the calculated cell of 40, and holds their phases and thermal factors.

| Element | f (electrons) | Sum, real part | Imaginary part |
| --- | --- | --- | --- |
| Cl | 14.08 | −3.698 | −0.653 |
| Co | 23.42 | 3.808 | −0.222 |
| Rb | 32.31 | 2.839 | −1.543 |
| Cs | 48.26 | 3.566 | 0.110 |
| Tl | 74.08 | 3.469 | 0.693 |

Adding f times each sum gives |F| = 558.0 electrons. The line's strength is |F|² times the number of equivalent reflections, 2, times the Lorentz and polarisation factor (1 + cos²2θ)/(sin²θ·cos θ) = 42.9. Neutrons have the same form without the factor 1 + cos²2θ.

#### Lines

From 2θ = 3.1° to 70°, 658 distinct reflections reach 1% of the strongest for X-rays or for neutrons. These are the 150 strongest. Reflections that overlap are listed apart.

| h k l | d (Å) | 2θ (°) | Equivalents | X-ray F (electrons) | X-ray strength (strongest = 100) | Neutron F (fm) | Neutron strength (strongest = 100) |
| --- | --- | --- | --- | --- | --- | --- | --- |
| 0 0 1 | 13.0612 | 6.76 | 2 | 35.2 | 5.3 | 20.4 | 25.1 |
| 0 1 0 | 12.2258 | 7.22 | 2 | 54.0 | 10.9 | 11.9 | 7.5 |
| 0 1 1 | 10.8624 | 8.13 | 2 | 99.7 | 29.4 | 6.9 | 2.0 |
| 0 1 −1 | 7.7547 | 11.40 | 2 | 100.6 | 15.1 | 11.0 | 2.6 |
| 0 1 2 | 6.7445 | 13.12 | 2 | 145.0 | 23.7 | 12.2 | 2.4 |
| 0 0 2 | 6.5306 | 13.55 | 2 | 100.5 | 10.7 | 25.0 | 9.5 |
| 1 0 1 | 6.4336 | 13.75 | 2 | 90.0 | 8.3 | 11.5 | 2.0 |
| 0 2 1 | 6.3928 | 13.84 | 2 | 64.5 | 4.2 | 32.7 | 15.5 |
| 1 0 −1 | 6.3281 | 13.98 | 2 | 123.1 | 15.0 | 16.4 | 3.8 |
| 1 1 0 | 6.3027 | 14.04 | 2 | 119.6 | 14.0 | 28.1 | 11.1 |
| 1 −1 0 | 6.2482 | 14.16 | 2 | 80.7 | 6.3 | 25.4 | 8.9 |
| 1 1 1 | 6.1369 | 14.42 | 2 | 170.5 | 27.0 | 46.7 | 29.2 |
| 0 2 0 | 6.1129 | 14.48 | 2 | 119.2 | 13.1 | 43.9 | 25.6 |
| −1 1 1 | 5.9970 | 14.76 | 2 | 141.8 | 17.8 | 41.5 | 22.0 |
| 1 −1 1 | 5.3340 | 16.61 | 2 | 120.2 | 10.1 | 9.1 | 0.8 |
| 1 1 2 | 5.0217 | 17.65 | 2 | 45.7 | 1.3 | 40.0 | 14.4 |
| 1 0 2 | 4.9184 | 18.02 | 2 | 122.7 | 8.9 | 16.4 | 2.3 |
| 0 1 3 | 4.6021 | 19.27 | 2 | 216.5 | 24.0 | 20.6 | 3.2 |
| 1 2 2 | 4.4129 | 20.11 | 2 | 207.1 | 20.1 | 21.4 | 3.2 |
| 0 0 3 | 4.3537 | 20.38 | 2 | 53.0 | 1.3 | 31.2 | 6.6 |
| −1 2 2 | 4.3090 | 20.60 | 2 | 247.6 | 27.4 | 10.9 | 0.8 |
| 0 2 3 | 4.2619 | 20.83 | 2 | 357.0 | 55.6 | 8.8 | 0.5 |
| 1 −1 2 | 4.2106 | 21.08 | 2 | 363.8 | 56.3 | 8.7 | 0.5 |
| 1 1 −2 | 4.1671 | 21.30 | 2 | 423.7 | 74.8 | 25.3 | 4.0 |
| 1 2 −1 | 4.1015 | 21.65 | 2 | 211.7 | 18.0 | 26.2 | 4.2 |
| 1 −2 1 | 4.0990 | 21.66 | 2 | 170.6 | 11.7 | 8.4 | 0.4 |
| 0 3 0 | 4.0753 | 21.79 | 2 | 180.1 | 12.9 | 8.1 | 0.4 |
| 1 1 3 | 3.9381 | 22.56 | 2 | 239.3 | 21.2 | 36.0 | 7.2 |
| 0 2 −2 | 3.8773 | 22.92 | 2 | 184.7 | 12.2 | 21.8 | 2.6 |
| −1 1 3 | 3.8530 | 23.06 | 2 | 152.2 | 8.2 | 28.3 | 4.3 |
| 1 3 1 | 3.7403 | 23.77 | 2 | 457.3 | 69.3 | 18.5 | 1.7 |
| −1 3 1 | 3.6856 | 24.13 | 2 | 558.0 | 100.0 | 45.3 | 10.1 |
| 2 0 0 | 3.6560 | 24.33 | 2 | 523.2 | 86.4 | 20.1 | 1.9 |
| 0 1 4 | 3.4468 | 25.83 | 2 | 235.4 | 15.4 | 25.5 | 2.8 |
| 1 −2 2 | 3.4330 | 25.93 | 2 | 117.7 | 3.8 | 44.7 | 8.5 |
| 1 2 −2 | 3.4181 | 26.05 | 2 | 152.6 | 6.4 | 42.0 | 7.4 |
| 0 2 4 | 3.3723 | 26.41 | 2 | 231.9 | 14.3 | 35.2 | 5.1 |
| 1 −1 3 | 3.3448 | 26.63 | 2 | 216.5 | 12.2 | 6.0 | 0.1 |
| 1 1 −3 | 3.3081 | 26.93 | 2 | 220.2 | 12.4 | 59.2 | 13.9 |
| 1 3 3 | 3.2774 | 27.19 | 2 | 14.4 | 0.1 | 51.7 | 10.4 |
| 0 0 4 | 3.2653 | 27.29 | 2 | 154.8 | 5.9 | 93.6 | 33.9 |
| 2 1 2 | 3.2490 | 27.43 | 2 | 188.6 | 8.7 | 37.1 | 5.3 |
| −1 3 3 | 3.2131 | 27.74 | 2 | 161.3 | 6.2 | 52.0 | 10.1 |
| 0 4 2 | 3.1964 | 27.89 | 2 | 113.8 | 3.1 | 57.5 | 12.3 |
| 2 2 0 | 3.1514 | 28.30 | 2 | 155.7 | 5.6 | 119.7 | 51.7 |
| −2 2 1 | 3.1469 | 28.34 | 2 | 109.6 | 2.7 | 91.2 | 29.9 |
| 1 1 4 | 3.1461 | 28.34 | 2 | 55.7 | 0.7 | 64.9 | 15.2 |
| 0 2 −3 | 3.1012 | 28.76 | 2 | 238.1 | 12.6 | 24.3 | 2.1 |
| −1 1 4 | 3.0902 | 28.87 | 2 | 207.5 | 9.5 | 36.0 | 4.5 |
| 0 3 4 | 3.0849 | 28.92 | 2 | 111.1 | 2.7 | 75.3 | 19.6 |
| 2 2 2 | 3.0684 | 29.08 | 2 | 232.8 | 11.7 | 91.1 | 28.4 |
| 0 4 0 | 3.0564 | 29.19 | 2 | 196.5 | 8.3 | 67.5 | 15.5 |
| 0 3 −2 | 3.0412 | 29.34 | 2 | 134.5 | 3.8 | 53.5 | 9.7 |
| −1 2 4 | 3.0330 | 29.43 | 2 | 69.6 | 1.0 | 50.0 | 8.4 |
| 0 4 3 | 3.0032 | 29.72 | 2 | 119.5 | 2.9 | 96.3 | 30.5 |
| −2 2 2 | 2.9985 | 29.77 | 2 | 155.1 | 4.9 | 77.9 | 19.9 |
| 1 0 −4 | 2.9602 | 30.17 | 2 | 135.0 | 3.6 | 65.8 | 13.8 |
| 2 2 −1 | 2.9422 | 30.36 | 2 | 212.6 | 8.9 | 83.7 | 22.2 |
| 2 −2 1 | 2.9404 | 30.37 | 2 | 239.0 | 11.3 | 143.9 | 65.4 |
| −1 4 1 | 2.9286 | 30.50 | 2 | 74.2 | 1.1 | 52.7 | 8.7 |
| 0 1 −4 | 2.9262 | 30.53 | 2 | 198.6 | 7.7 | 105.0 | 34.5 |
| −1 4 2 | 2.9077 | 30.72 | 2 | 189.9 | 6.9 | 69.1 | 14.7 |
| 2 1 3 | 2.8970 | 30.84 | 2 | 341.5 | 22.3 | 87.9 | 23.7 |
| 1 2 −3 | 2.8460 | 31.41 | 2 | 125.8 | 2.9 | 51.8 | 7.9 |
| 1 4 0 | 2.8299 | 31.59 | 2 | 125.2 | 2.8 | 59.4 | 10.4 |
| −2 1 3 | 2.8294 | 31.60 | 2 | 196.0 | 7.0 | 71.1 | 14.8 |
| −1 3 4 | 2.8164 | 31.75 | 2 | 71.9 | 0.9 | 57.0 | 9.4 |
| 2 2 3 | 2.8110 | 31.81 | 2 | 502.5 | 45.1 | 178.6 | 92.4 |
| 1 −3 2 | 2.8097 | 31.82 | 2 | 136.8 | 3.3 | 79.0 | 18.1 |
| 0 4 −1 | 2.7819 | 32.15 | 2 | 548.2 | 52.4 | 187.7 | 100.0 |
| 0 1 5 | 2.7436 | 32.61 | 2 | 123.2 | 2.6 | 53.7 | 8.0 |
| −2 2 3 | 2.7401 | 32.65 | 2 | 523.4 | 46.2 | 158.6 | 69.3 |
| 0 4 4 | 2.7156 | 32.96 | 2 | 235.2 | 9.1 | 82.9 | 18.6 |
| 2 −3 0 | 2.7081 | 33.05 | 2 | 221.7 | 8.1 | 64.7 | 11.3 |
| 1 1 −4 | 2.7027 | 33.12 | 2 | 377.2 | 23.3 | 117.6 | 37.2 |
| 2 −2 2 | 2.6670 | 33.58 | 2 | 224.4 | 8.0 | 63.8 | 10.7 |
| 2 2 −2 | 2.6530 | 33.76 | 2 | 249.9 | 9.8 | 106.3 | 29.3 |
| 0 0 5 | 2.6122 | 34.30 | 2 | 238.3 | 8.6 | 91.3 | 21.0 |
| 1 4 −1 | 2.6043 | 34.41 | 2 | 190.9 | 5.5 | 58.2 | 8.5 |
| 1 2 5 | 2.5926 | 34.57 | 2 | 166.6 | 4.1 | 53.8 | 7.2 |
| 0 5 2 | 2.5825 | 34.71 | 2 | 172.1 | 4.4 | 75.1 | 13.9 |
| 1 4 4 | 2.5666 | 34.93 | 2 | 272.6 | 10.8 | 67.9 | 11.2 |
| 2 3 −1 | 2.5598 | 35.03 | 2 | 134.1 | 2.6 | 54.3 | 7.1 |
| 0 2 −4 | 2.5552 | 35.09 | 2 | 229.5 | 7.6 | 27.3 | 1.8 |
| 2 −3 1 | 2.5513 | 35.15 | 2 | 195.8 | 5.5 | 74.9 | 13.5 |
| −1 1 5 | 2.5498 | 35.17 | 2 | 264.4 | 10.0 | 49.4 | 5.9 |
| −2 3 3 | 2.5412 | 35.29 | 2 | 117.8 | 2.0 | 56.9 | 7.7 |
| 2 1 4 | 2.5376 | 35.34 | 2 | 211.7 | 6.4 | 56.5 | 7.6 |
| 2 2 4 | 2.5109 | 35.73 | 2 | 351.4 | 17.1 | 79.9 | 14.9 |
| 0 5 3 | 2.5090 | 35.76 | 2 | 376.8 | 19.6 | 102.3 | 24.4 |
| −2 1 4 | 2.4793 | 36.20 | 2 | 278.0 | 10.4 | 57.9 | 7.6 |
| 1 0 5 | 2.4752 | 36.26 | 2 | 327.7 | 14.4 | 93.2 | 19.7 |
| −1 3 5 | 2.4470 | 36.70 | 2 | 204.7 | 5.5 | 63.5 | 9.0 |
| −1 5 2 | 2.4214 | 37.10 | 2 | 155.5 | 3.1 | 79.2 | 13.7 |
| 0 5 4 | 2.3603 | 38.10 | 2 | 146.9 | 2.6 | 64.1 | 8.5 |
| 2 2 −3 | 2.3547 | 38.19 | 2 | 303.0 | 11.0 | 80.4 | 13.4 |
| 3 1 2 | 2.3111 | 38.94 | 2 | 84.2 | 0.8 | 75.2 | 11.3 |
| 1 4 5 | 2.3073 | 39.01 | 2 | 240.4 | 6.6 | 22.2 | 1.0 |
| −1 4 5 | 2.2723 | 39.63 | 2 | 310.5 | 10.6 | 35.8 | 2.5 |
| 0 3 6 | 2.2482 | 40.07 | 2 | 267.3 | 7.7 | 52.1 | 5.1 |
| 2 4 −1 | 2.2191 | 40.62 | 2 | 272.1 | 7.7 | 31.0 | 1.8 |
| 3 −1 2 | 2.2094 | 40.81 | 2 | 256.8 | 6.8 | 43.4 | 3.5 |
| 3 1 −2 | 2.1905 | 41.18 | 2 | 326.5 | 10.8 | 30.6 | 1.7 |
| 0 4 −3 | 2.1888 | 41.21 | 2 | 312.3 | 9.9 | 90.9 | 14.9 |
| 3 2 −1 | 2.1874 | 41.24 | 2 | 261.4 | 6.9 | 77.1 | 10.7 |
| −2 2 5 | 2.1703 | 41.58 | 2 | 283.7 | 8.0 | 94.1 | 15.7 |
| 0 6 2 | 2.1548 | 41.89 | 2 | 317.3 | 9.8 | 21.4 | 0.8 |
| 3 3 1 | 2.1370 | 42.26 | 2 | 332.1 | 10.5 | 36.2 | 2.3 |
| 0 4 6 | 2.1309 | 42.38 | 2 | 209.0 | 4.1 | 70.2 | 8.4 |
| −3 3 1 | 2.1064 | 42.90 | 2 | 374.7 | 13.0 | 24.4 | 1.0 |
| 2 −2 4 | 2.1053 | 42.92 | 2 | 206.3 | 3.9 | 80.4 | 10.8 |
| 1 0 6 | 2.0975 | 43.09 | 2 | 58.0 | 0.3 | 70.0 | 8.2 |
| 2 2 −4 | 2.0836 | 43.39 | 2 | 298.4 | 8.0 | 104.7 | 18.0 |
| 3 −2 2 | 2.0684 | 43.73 | 2 | 253.1 | 5.7 | 75.5 | 9.3 |
| −2 5 3 | 2.0484 | 44.18 | 2 | 332.3 | 9.6 | 52.6 | 4.4 |
| 3 3 3 | 2.0456 | 44.24 | 2 | 173.4 | 2.6 | 66.1 | 7.0 |
| 3 1 4 | 2.0122 | 45.02 | 2 | 178.5 | 2.6 | 67.2 | 7.0 |
| 0 3 7 | 1.9543 | 46.43 | 2 | 165.2 | 2.1 | 78.0 | 8.9 |
| 2 6 2 | 1.8702 | 48.65 | 2 | 372.5 | 9.7 | 144.2 | 28.1 |
| −2 6 2 | 1.8428 | 49.42 | 2 | 443.3 | 13.2 | 168.0 | 37.2 |
| 4 0 0 | 1.8280 | 49.85 | 2 | 412.2 | 11.2 | 118.7 | 18.3 |
| −2 4 6 | 1.8207 | 50.06 | 2 | 218.8 | 3.1 | 73.4 | 7.0 |
| 4 0 1 | 1.8152 | 50.22 | 2 | 226.4 | 3.3 | 83.1 | 8.8 |
| 4 0 −1 | 1.8055 | 50.51 | 2 | 249.2 | 4.0 | 112.5 | 16.1 |
| 0 4 −5 | 1.7274 | 52.97 | 2 | 172.5 | 1.7 | 93.0 | 10.1 |
| 0 3 8 | 1.7213 | 53.17 | 2 | 252.5 | 3.6 | 84.4 | 8.3 |
| 2 6 −1 | 1.7046 | 53.73 | 2 | 155.7 | 1.3 | 83.5 | 8.0 |
| 0 4 8 | 1.6861 | 54.37 | 2 | 197.7 | 2.1 | 95.2 | 10.2 |
| 2 −2 6 | 1.6724 | 54.85 | 2 | 246.7 | 3.2 | 99.0 | 10.9 |
| 2 2 −6 | 1.6540 | 55.51 | 2 | 312.2 | 5.0 | 113.6 | 14.0 |
| 0 7 6 | 1.6493 | 55.69 | 2 | 270.9 | 3.8 | 78.6 | 6.7 |
| 2 5 7 | 1.6250 | 56.59 | 2 | 162.0 | 1.3 | 78.9 | 6.6 |
| 4 0 4 | 1.6084 | 57.23 | 2 | 119.3 | 0.7 | 100.7 | 10.5 |
| 2 6 −2 | 1.6074 | 57.27 | 2 | 116.9 | 0.7 | 86.2 | 7.7 |
| 2 −6 2 | 1.6032 | 57.43 | 2 | 164.1 | 1.3 | 110.9 | 12.7 |
| 1 5 8 | 1.5938 | 57.81 | 2 | 225.8 | 2.4 | 95.9 | 9.4 |
| 0 8 1 | 1.5783 | 58.42 | 2 | 116.9 | 0.6 | 91.5 | 8.4 |
| 4 4 3 | 1.5777 | 58.45 | 2 | 84.3 | 0.3 | 97.9 | 9.6 |
| 2 2 8 | 1.5731 | 58.64 | 2 | 186.4 | 1.6 | 81.6 | 6.7 |
| 4 −4 0 | 1.5620 | 59.09 | 2 | 262.0 | 3.1 | 104.9 | 10.9 |
| 0 5 −5 | 1.5509 | 59.56 | 2 | 154.5 | 1.0 | 80.8 | 6.4 |
| 0 4 −6 | 1.5506 | 59.57 | 2 | 192.3 | 1.6 | 101.7 | 10.1 |
| 4 4 −1 | 1.5311 | 60.41 | 2 | 287.0 | 3.5 | 118.6 | 13.4 |
| 4 −4 1 | 1.5243 | 60.71 | 2 | 222.3 | 2.1 | 95.8 | 8.7 |
| 2 7 6 | 1.5171 | 61.03 | 2 | 182.3 | 1.4 | 90.8 | 7.8 |
| 2 6 −3 | 1.5048 | 61.58 | 2 | 105.1 | 0.5 | 89.9 | 7.5 |
| 4 0 −5 | 1.4842 | 62.53 | 2 | 121.9 | 0.6 | 97.8 | 8.7 |
| 3 7 2 | 1.4817 | 62.65 | 2 | 258.6 | 2.6 | 101.3 | 9.3 |
| 4 4 −2 | 1.4711 | 63.15 | 2 | 180.8 | 1.3 | 84.9 | 6.5 |
| 0 0 9 | 1.4512 | 64.12 | 2 | 233.8 | 2.0 | 111.0 | 10.8 |

### Limits

As a test, six supercells were drawn from the harmonic phonons' own distribution of displacements, with zero-point motion. This is the rms force that the harmonic constants miss in them, as a share of the whole, at the first of 100, 300 and 600 K where it passes 40%. A large share need not shift an element's mean frequency much.

| T (K) | All atoms of ordering F3-1 | Cl | Co | Rb | Cs | Tl |
| --- | --- | --- | --- | --- | --- | --- |
| 300 | 40% | 40% | 37% | 50% | 54% | 35% |

| T (K) | All atoms of ordering F3-6 | Cl | Co | Rb | Cs | Tl |
| --- | --- | --- | --- | --- | --- | --- |
| 300 | 48% | 47% | 47% | 63% | 58% | 37% |

Texture, absorption, anomalous scattering and diffuse scattering are left out. Each ordering is periodic, so lines that come only from its order would be weaker, broader or absent in a disordered sample. The neutron pattern is the nuclei's alone, with no magnetic lines. With the force constants interpolated between the supercell's own wave vectors, ordering F3-6 has imaginary modes down to 0.10i THz, which are left out of any sum that meets them. At q = (0, 0, −1/4) in the conventional cell's reciprocal axes, interpolation gives 0.10i THz, and a supercell that holds that wave vector gives 0.22 THz. So that mode is an artefact of the interpolation. In ordering F3-1 40% of the rms force at 300 K isn't harmonic, so its values at that temperature and above are rough. In ordering F3-6 48% of the rms force at 300 K isn't harmonic, so its values at that temperature and above are rough. No separate long-range electric term is added to the phonons, so the splitting of longitudinal from transverse optical modes is missing at Γ and rough near it. Fluorescence from Co would raise the background at this wavelength (copper Kα₁).

DFT did not finish relaxing ordering F3-1, so its peaks' angles, and their shifts in the learned potential's cell, are for a cell that isn't at DFT's minimum.

## Local structure and the atoms' vibrations of polymorph F3

The phonons here are calculated in the learned interatomic potential that was used for the structure search.

Total scattering and X-ray absorption fine structure see distances between atoms, blurred by vibration. Neighbours tend to move together, so the blur is less than their separate motions would give. For two atoms joined by the unit vector d, the mean square relative displacement is σ² = d·U₁·d + d·U₂·d − 2⟨(d·u₁)(d·u₂)⟩, where U is an atom's own mean square displacement and the last term is summed over all the phonons with their phases.

Polymorph F3 is an ensemble of orderings. This covers ordering F3-1 (P1, 40 atoms) and ordering F3-6 (P1, 40 atoms), which stand for 71% and 27% of its weight at 300 K, each for itself and for any uncalculated orderings that are assigned to it.

### Ordering F3-1

The phonons are the learned potential's, from a supercell of 1600 atoms and a mesh of 10×6×6 wave vectors. Distances are those of its static structure, with no thermal expansion.

#### Near contacts

Each row is a set of contacts that symmetry makes equal, in the first shell of its two elements. Two elements are listed if their shortest distance is within 1.25 times the larger of their nearest-neighbour distances. A shell ends at the widest gap in their distances that begins within 1.35 times the shortest. σ² is in Å². The last column is the share of the two atoms' separate motion at 300 K that their moving together removes.

| Pair | Length (Å) | In the primitive cell | σ² at 20 K | σ² at 100 K | σ² at 200 K | σ² at 300 K | σ² at 450 K | σ² at 600 K | Correlation |
| --- | --- | --- | --- | --- | --- | --- | --- | --- | --- |
| Co–Cl | 2.262 | 1 | 0.0024 | 0.0026 | 0.0032 | 0.0041 | 0.0056 | 0.0073 | 91% |
| Co–Cl | 2.267 | 1 | 0.0025 | 0.0026 | 0.0032 | 0.0041 | 0.0057 | 0.0073 | 92% |
| Co–Cl | 2.273 | 1 | 0.0025 | 0.0026 | 0.0033 | 0.0042 | 0.0059 | 0.0076 | 93% |
| Co–Cl | 2.276 | 1 | 0.0025 | 0.0026 | 0.0033 | 0.0043 | 0.0059 | 0.0077 | 90% |
| Co–Cl | 2.280 | 1 | 0.0026 | 0.0027 | 0.0034 | 0.0044 | 0.0061 | 0.0079 | 90% |
| Co–Cl | 2.282 | 1 | 0.0026 | 0.0027 | 0.0034 | 0.0045 | 0.0062 | 0.0080 | 91% |
| Co–Cl | 2.317 | 1 | 0.0028 | 0.0030 | 0.0040 | 0.0053 | 0.0075 | 0.0098 | 87% |
| Co–Cl | 2.374 | 1 | 0.0032 | 0.0035 | 0.0049 | 0.0066 | 0.0095 | 0.0124 | 81% |
| Co–Cl | 2.395 | 1 | 0.0034 | 0.0038 | 0.0054 | 0.0074 | 0.0107 | 0.0140 | 81% |
| Co–Cl | 2.403 | 1 | 0.0034 | 0.0039 | 0.0055 | 0.0076 | 0.0108 | 0.0142 | 83% |
| Co–Cl | 2.420 | 1 | 0.0035 | 0.0040 | 0.0058 | 0.0080 | 0.0115 | 0.0151 | 81% |
| Co–Cl | 2.421 | 1 | 0.0035 | 0.0040 | 0.0058 | 0.0080 | 0.0115 | 0.0151 | 80% |
| Co–Cl | 2.422 | 1 | 0.0035 | 0.0040 | 0.0058 | 0.0080 | 0.0115 | 0.0151 | 82% |
| Co–Cl | 2.454 | 1 | 0.0039 | 0.0049 | 0.0076 | 0.0106 | 0.0154 | 0.0204 | 78% |
| Co–Cl | 2.461 | 1 | 0.0047 | 0.0068 | 0.0111 | 0.0160 | 0.0234 | 0.0310 | 76% |
| Co–Cl | 2.486 | 1 | 0.0041 | 0.0052 | 0.0081 | 0.0114 | 0.0166 | 0.0220 | 72% |
| Co–Cl | 2.495 | 1 | 0.0043 | 0.0056 | 0.0089 | 0.0126 | 0.0184 | 0.0242 | 70% |
| Co–Cl | 2.524 | 1 | 0.0046 | 0.0060 | 0.0096 | 0.0137 | 0.0201 | 0.0265 | 69% |
| Co–Cl | 2.536 | 1 | 0.0047 | 0.0064 | 0.0104 | 0.0149 | 0.0219 | 0.0289 | 62% |
| Co–Cl | 2.560 | 1 | 0.0052 | 0.0074 | 0.0124 | 0.0179 | 0.0263 | 0.0349 | 67% |
| Co–Cl | 2.716 | 1 | 0.0092 | 0.0199 | 0.0371 | 0.0550 | 0.0820 | 0.1090 | 24% |
| Rb–Cl | 3.191 | 1 | 0.0048 | 0.0073 | 0.0125 | 0.0181 | 0.0268 | 0.0355 | 65% |
| Rb–Cl | 3.202 | 1 | 0.0049 | 0.0077 | 0.0132 | 0.0192 | 0.0283 | 0.0376 | 67% |
| Rb–Cl | 3.212 | 1 | 0.0054 | 0.0085 | 0.0147 | 0.0214 | 0.0316 | 0.0420 | 70% |
| Rb–Cl | 3.216 | 1 | 0.0048 | 0.0078 | 0.0134 | 0.0194 | 0.0287 | 0.0381 | 54% |
| Rb–Cl | 3.231 | 1 | 0.0057 | 0.0090 | 0.0158 | 0.0231 | 0.0342 | 0.0453 | 62% |
| Rb–Cl | 3.259 | 1 | 0.0050 | 0.0084 | 0.0148 | 0.0215 | 0.0319 | 0.0423 | 54% |
| Rb–Cl | 3.260 | 1 | 0.0056 | 0.0091 | 0.0159 | 0.0232 | 0.0344 | 0.0457 | 57% |
| Rb–Cl | 3.271 | 1 | 0.0059 | 0.0098 | 0.0173 | 0.0253 | 0.0375 | 0.0497 | 65% |
| Rb–Cl | 3.275 | 1 | 0.0060 | 0.0097 | 0.0171 | 0.0250 | 0.0371 | 0.0492 | 64% |
| Rb–Cl | 3.276 | 1 | 0.0061 | 0.0104 | 0.0186 | 0.0273 | 0.0405 | 0.0538 | 68% |
| Rb–Cl | 3.276 | 1 | 0.0054 | 0.0085 | 0.0148 | 0.0215 | 0.0319 | 0.0423 | 56% |
| Rb–Cl | 3.278 | 1 | 0.0057 | 0.0105 | 0.0188 | 0.0276 | 0.0410 | 0.0545 | 59% |
| Rb–Cl | 3.282 | 1 | 0.0059 | 0.0100 | 0.0178 | 0.0261 | 0.0387 | 0.0514 | 56% |
| Rb–Cl | 3.290 | 1 | 0.0055 | 0.0088 | 0.0154 | 0.0225 | 0.0333 | 0.0442 | 55% |
| Rb–Cl | 3.304 | 1 | 0.0057 | 0.0105 | 0.0188 | 0.0276 | 0.0410 | 0.0545 | 48% |
| Rb–Cl | 3.305 | 1 | 0.0059 | 0.0118 | 0.0214 | 0.0314 | 0.0467 | 0.0621 | 49% |
| Rb–Cl | 3.308 | 1 | 0.0062 | 0.0108 | 0.0193 | 0.0283 | 0.0420 | 0.0557 | 59% |
| Rb–Cl | 3.318 | 1 | 0.0071 | 0.0129 | 0.0235 | 0.0346 | 0.0514 | 0.0684 | 56% |
| Rb–Cl | 3.332 | 1 | 0.0065 | 0.0120 | 0.0218 | 0.0321 | 0.0477 | 0.0634 | 55% |
| Rb–Cl | 3.362 | 1 | 0.0076 | 0.0145 | 0.0266 | 0.0393 | 0.0584 | 0.0777 | 58% |
| Rb–Cl | 3.363 | 1 | 0.0072 | 0.0138 | 0.0254 | 0.0374 | 0.0557 | 0.0741 | 52% |
| Rb–Cl | 3.363 | 1 | 0.0073 | 0.0138 | 0.0254 | 0.0374 | 0.0557 | 0.0740 | 49% |
| Rb–Cl | 3.410 | 1 | 0.0075 | 0.0151 | 0.0279 | 0.0412 | 0.0614 | 0.0817 | 42% |
| Rb–Cl | 3.417 | 1 | 0.0083 | 0.0169 | 0.0315 | 0.0466 | 0.0694 | 0.0923 | 48% |
| Rb–Cl | 3.436 | 1 | 0.0072 | 0.0140 | 0.0257 | 0.0379 | 0.0564 | 0.0750 | 44% |
| Rb–Cl | 3.441 | 1 | 0.0076 | 0.0158 | 0.0294 | 0.0434 | 0.0646 | 0.0859 | 41% |
| Rb–Cl | 3.451 | 1 | 0.0065 | 0.0140 | 0.0258 | 0.0380 | 0.0566 | 0.0752 | 32% |
| Rb–Cl | 3.466 | 1 | 0.0099 | 0.0239 | 0.0455 | 0.0675 | 0.1009 | 0.1343 | 38% |
| Rb–Cl | 3.500 | 1 | 0.0094 | 0.0222 | 0.0421 | 0.0625 | 0.0934 | 0.1243 | 23% |
| Rb–Cl | 3.549 | 1 | 0.0092 | 0.0218 | 0.0414 | 0.0614 | 0.0917 | 0.1220 | 22% |
| Rb–Cl | 3.677 | 1 | 0.0091 | 0.0238 | 0.0454 | 0.0674 | 0.1006 | 0.1340 | 6% |
| Rb–Cl | 3.826 | 1 | 0.0150 | 0.0470 | 0.0917 | 0.1369 | 0.2049 | 0.2730 | −21% |
| Rb–Cl | 3.869 | 1 | 0.0101 | 0.0259 | 0.0495 | 0.0735 | 0.1098 | 0.1462 | −1% |
| Cs–Cl | 3.425 | 1 | 0.0058 | 0.0099 | 0.0178 | 0.0262 | 0.0389 | 0.0516 | 63% |
| Cs–Cl | 3.481 | 1 | 0.0065 | 0.0122 | 0.0224 | 0.0330 | 0.0491 | 0.0653 | 67% |
| Cs–Cl | 3.514 | 1 | 0.0054 | 0.0108 | 0.0196 | 0.0288 | 0.0428 | 0.0569 | 47% |
| Cs–Cl | 3.528 | 1 | 0.0070 | 0.0136 | 0.0251 | 0.0371 | 0.0552 | 0.0734 | 54% |
| Cs–Cl | 3.530 | 1 | 0.0070 | 0.0137 | 0.0253 | 0.0374 | 0.0557 | 0.0740 | 47% |
| Cs–Cl | 3.534 | 1 | 0.0061 | 0.0122 | 0.0224 | 0.0330 | 0.0491 | 0.0653 | 48% |
| Cs–Cl | 3.535 | 1 | 0.0061 | 0.0128 | 0.0237 | 0.0349 | 0.0520 | 0.0692 | 45% |
| Cs–Cl | 3.545 | 1 | 0.0073 | 0.0153 | 0.0286 | 0.0423 | 0.0631 | 0.0839 | 59% |
| Cs–Cl | 3.546 | 1 | 0.0065 | 0.0139 | 0.0258 | 0.0381 | 0.0567 | 0.0754 | 48% |
| Cs–Cl | 3.560 | 1 | 0.0069 | 0.0136 | 0.0251 | 0.0371 | 0.0553 | 0.0735 | 48% |
| Cs–Cl | 3.583 | 1 | 0.0075 | 0.0155 | 0.0288 | 0.0426 | 0.0636 | 0.0846 | 48% |
| Cs–Cl | 3.608 | 1 | 0.0076 | 0.0157 | 0.0293 | 0.0434 | 0.0646 | 0.0860 | 36% |
| Cs–Cl | 3.621 | 1 | 0.0069 | 0.0148 | 0.0276 | 0.0408 | 0.0608 | 0.0809 | 41% |
| Cs–Cl | 3.625 | 1 | 0.0074 | 0.0168 | 0.0315 | 0.0467 | 0.0696 | 0.0927 | 39% |
| Cs–Cl | 3.651 | 1 | 0.0090 | 0.0216 | 0.0412 | 0.0611 | 0.0913 | 0.1216 | 45% |
| Cs–Cl | 3.665 | 1 | 0.0079 | 0.0170 | 0.0320 | 0.0474 | 0.0707 | 0.0941 | 31% |
| Cs–Cl | 3.666 | 1 | 0.0086 | 0.0203 | 0.0385 | 0.0572 | 0.0854 | 0.1137 | 27% |
| Cs–Cl | 3.672 | 1 | 0.0079 | 0.0180 | 0.0339 | 0.0503 | 0.0751 | 0.0999 | 36% |
| Cs–Cl | 3.674 | 1 | 0.0074 | 0.0167 | 0.0313 | 0.0464 | 0.0692 | 0.0920 | 28% |
| Cs–Cl | 3.674 | 1 | 0.0077 | 0.0200 | 0.0380 | 0.0564 | 0.0842 | 0.1121 | 35% |
| Cs–Cl | 3.675 | 1 | 0.0084 | 0.0204 | 0.0388 | 0.0576 | 0.0860 | 0.1144 | 33% |
| Cs–Cl | 3.688 | 1 | 0.0079 | 0.0182 | 0.0343 | 0.0508 | 0.0758 | 0.1009 | 31% |
| Cs–Cl | 3.689 | 1 | 0.0070 | 0.0166 | 0.0312 | 0.0462 | 0.0690 | 0.0918 | 29% |
| Cs–Cl | 3.689 | 1 | 0.0081 | 0.0184 | 0.0346 | 0.0514 | 0.0766 | 0.1020 | 28% |
| Cs–Cl | 3.694 | 1 | 0.0105 | 0.0281 | 0.0541 | 0.0805 | 0.1203 | 0.1603 | 49% |
| Cs–Cl | 3.695 | 1 | 0.0098 | 0.0243 | 0.0465 | 0.0692 | 0.1034 | 0.1377 | 35% |
| Cs–Cl | 3.726 | 1 | 0.0082 | 0.0187 | 0.0353 | 0.0523 | 0.0780 | 0.1039 | 26% |
| Cs–Cl | 3.736 | 1 | 0.0103 | 0.0288 | 0.0554 | 0.0825 | 0.1234 | 0.1643 | 26% |
| Cs–Cl | 3.737 | 1 | 0.0089 | 0.0232 | 0.0443 | 0.0659 | 0.0984 | 0.1311 | 21% |
| Cs–Cl | 3.747 | 1 | 0.0067 | 0.0152 | 0.0284 | 0.0421 | 0.0627 | 0.0834 | 22% |
| Cs–Cl | 3.753 | 1 | 0.0102 | 0.0268 | 0.0515 | 0.0767 | 0.1146 | 0.1526 | 32% |
| Cs–Cl | 3.784 | 1 | 0.0089 | 0.0219 | 0.0417 | 0.0620 | 0.0926 | 0.1233 | 24% |
| Cs–Cl | 3.807 | 1 | 0.0107 | 0.0308 | 0.0596 | 0.0888 | 0.1328 | 0.1769 | 23% |
| Cs–Cl | 3.860 | 1 | 0.0120 | 0.0347 | 0.0673 | 0.1004 | 0.1502 | 0.2000 | 12% |
| Cs–Cl | 3.891 | 1 | 0.0081 | 0.0217 | 0.0414 | 0.0615 | 0.0919 | 0.1223 | 16% |
| Cs–Cl | 3.919 | 1 | 0.0120 | 0.0352 | 0.0683 | 0.1018 | 0.1523 | 0.2029 | 10% |
| Cs–Cl | 3.921 | 1 | 0.0104 | 0.0294 | 0.0567 | 0.0844 | 0.1262 | 0.1680 | 2% |
| Cs–Cl | 4.012 | 1 | 0.0101 | 0.0278 | 0.0534 | 0.0796 | 0.1190 | 0.1584 | 4% |
| Cs–Cl | 4.044 | 1 | 0.0126 | 0.0379 | 0.0737 | 0.1099 | 0.1645 | 0.2191 | −5% |
| Cs–Cl | 4.094 | 1 | 0.0160 | 0.0555 | 0.1089 | 0.1627 | 0.2437 | 0.3248 | −19% |
| Cs–Cl | 4.347 | 1 | 0.0109 | 0.0351 | 0.0683 | 0.1019 | 0.1524 | 0.2030 | −2% |
| Cs–Cl | 4.367 | 1 | 0.0126 | 0.0421 | 0.0822 | 0.1227 | 0.1837 | 0.2448 | −1% |
| Cs–Cl | 4.428 | 1 | 0.0118 | 0.0367 | 0.0714 | 0.1065 | 0.1594 | 0.2123 | −11% |
| Cs–Cl | 4.442 | 1 | 0.0107 | 0.0335 | 0.0650 | 0.0969 | 0.1449 | 0.1931 | −2% |
| Cs–Cl | 4.562 | 1 | 0.0147 | 0.0499 | 0.0977 | 0.1459 | 0.2185 | 0.2911 | −16% |
| Tl–Cl | 2.458 | 1 | 0.0021 | 0.0023 | 0.0031 | 0.0042 | 0.0059 | 0.0077 | 91% |
| Tl–Cl | 2.463 | 1 | 0.0021 | 0.0022 | 0.0029 | 0.0039 | 0.0055 | 0.0072 | 90% |
| Tl–Cl | 2.483 | 1 | 0.0022 | 0.0025 | 0.0035 | 0.0048 | 0.0068 | 0.0089 | 89% |
| Tl–Cl | 2.484 | 1 | 0.0021 | 0.0024 | 0.0032 | 0.0042 | 0.0060 | 0.0079 | 89% |
| Tl–Cl | 2.499 | 1 | 0.0022 | 0.0025 | 0.0034 | 0.0046 | 0.0065 | 0.0085 | 91% |
| Tl–Cl | 2.542 | 1 | 0.0025 | 0.0029 | 0.0041 | 0.0056 | 0.0081 | 0.0106 | 88% |
| Tl–Cl | 2.580 | 1 | 0.0027 | 0.0033 | 0.0048 | 0.0067 | 0.0097 | 0.0128 | 87% |
| Tl–Cl | 2.640 | 1 | 0.0032 | 0.0043 | 0.0068 | 0.0097 | 0.0143 | 0.0188 | 75% |
| Tl–Cl | 2.644 | 1 | 0.0031 | 0.0044 | 0.0071 | 0.0101 | 0.0147 | 0.0195 | 73% |
| Tl–Cl | 2.690 | 1 | 0.0037 | 0.0056 | 0.0094 | 0.0135 | 0.0199 | 0.0264 | 74% |
| Tl–Cl | 2.705 | 1 | 0.0034 | 0.0048 | 0.0078 | 0.0112 | 0.0164 | 0.0216 | 78% |
| Tl–Cl | 2.709 | 1 | 0.0040 | 0.0062 | 0.0107 | 0.0154 | 0.0228 | 0.0302 | 68% |
| Rb–Co | 3.987 | 1 | 0.0046 | 0.0085 | 0.0153 | 0.0225 | 0.0335 | 0.0445 | 54% |
| Rb–Co | 3.995 | 1 | 0.0051 | 0.0103 | 0.0189 | 0.0279 | 0.0415 | 0.0552 | 49% |
| Rb–Co | 4.014 | 1 | 0.0051 | 0.0102 | 0.0189 | 0.0278 | 0.0414 | 0.0551 | 54% |
| Rb–Co | 4.103 | 1 | 0.0045 | 0.0082 | 0.0148 | 0.0217 | 0.0322 | 0.0428 | 51% |
| Rb–Co | 4.136 | 1 | 0.0053 | 0.0109 | 0.0202 | 0.0299 | 0.0445 | 0.0592 | 45% |
| Rb–Co | 4.158 | 1 | 0.0055 | 0.0118 | 0.0220 | 0.0326 | 0.0486 | 0.0646 | 39% |
| Rb–Co | 4.205 | 1 | 0.0051 | 0.0105 | 0.0193 | 0.0285 | 0.0425 | 0.0565 | 42% |
| Rb–Co | 4.212 | 1 | 0.0058 | 0.0130 | 0.0245 | 0.0362 | 0.0540 | 0.0719 | 36% |
| Rb–Co | 4.436 | 1 | 0.0075 | 0.0211 | 0.0405 | 0.0603 | 0.0902 | 0.1201 | 21% |
| Rb–Co | 4.440 | 1 | 0.0062 | 0.0146 | 0.0275 | 0.0408 | 0.0609 | 0.0811 | 38% |
| Rb–Co | 4.779 | 1 | 0.0063 | 0.0156 | 0.0296 | 0.0439 | 0.0655 | 0.0872 | 28% |
| Rb–Co | 4.815 | 1 | 0.0071 | 0.0187 | 0.0359 | 0.0533 | 0.0797 | 0.1061 | 17% |
| Cs–Co | 4.005 | 1 | 0.0050 | 0.0117 | 0.0221 | 0.0327 | 0.0488 | 0.0650 | 43% |
| Cs–Co | 4.035 | 1 | 0.0053 | 0.0134 | 0.0255 | 0.0379 | 0.0565 | 0.0753 | 37% |
| Cs–Co | 4.198 | 1 | 0.0049 | 0.0115 | 0.0216 | 0.0321 | 0.0478 | 0.0637 | 47% |
| Cs–Co | 4.302 | 1 | 0.0054 | 0.0134 | 0.0254 | 0.0377 | 0.0563 | 0.0750 | 40% |
| Cs–Co | 4.334 | 1 | 0.0049 | 0.0114 | 0.0214 | 0.0317 | 0.0472 | 0.0628 | 44% |
| Cs–Co | 4.370 | 1 | 0.0056 | 0.0141 | 0.0269 | 0.0400 | 0.0597 | 0.0795 | 37% |
| Cs–Co | 4.470 | 1 | 0.0055 | 0.0134 | 0.0254 | 0.0377 | 0.0563 | 0.0749 | 35% |
| Cs–Co | 4.663 | 1 | 0.0079 | 0.0254 | 0.0495 | 0.0738 | 0.1105 | 0.1472 | 17% |
| Cs–Co | 4.668 | 1 | 0.0070 | 0.0218 | 0.0423 | 0.0630 | 0.0942 | 0.1255 | 30% |
| Cs–Co | 4.670 | 1 | 0.0063 | 0.0171 | 0.0329 | 0.0489 | 0.0731 | 0.0973 | 22% |
| Cs–Co | 4.787 | 1 | 0.0076 | 0.0240 | 0.0467 | 0.0696 | 0.1042 | 0.1388 | 15% |

Where a shell is narrow, a measurement sees its thermal σ² and the static variance of its lengths added together. By kind, and split at any gap of over 0.2 Å, these are:

| Pair | Contacts in the primitive cell | Mean length (Å) | Static variance (Å²) | Thermal σ² at 20 K (Å²) | At 300 K | Range of lengths (Å) | Range of σ² at 300 K |
| --- | --- | --- | --- | --- | --- | --- | --- |
| Co–Cl | 21 | 2.411 | 0.0136 | 0.0038 | 0.0109 | 2.262 to 2.716 | 0.0041 to 0.0550 |
| Rb–Cl | 33 | 3.370 | 0.0260 | 0.0070 | 0.0384 | 3.191 to 3.869 | 0.0181 to 0.1369 |
| Cs–Cl from 3.42 Å | 40 | 3.695 | 0.0234 | 0.0085 | 0.0592 | 3.425 to 4.094 | 0.0262 to 0.1627 |
| Cs–Cl from 4.35 Å | 5 | 4.429 | 0.0057 | 0.0121 | 0.1148 | 4.347 to 4.562 | 0.0969 to 0.1459 |
| Tl–Cl | 12 | 2.575 | 0.0089 | 0.0028 | 0.0078 | 2.458 to 2.709 | 0.0039 to 0.0154 |
| Rb–Co from 3.99 Å | 8 | 4.101 | 0.0074 | 0.0051 | 0.0284 | 3.987 to 4.212 | 0.0217 to 0.0362 |
| Rb–Co from 4.44 Å | 2 | 4.438 | 0.0000 | 0.0068 | 0.0506 | 4.436 to 4.440 | 0.0408 to 0.0603 |
| Rb–Co from 4.78 Å | 2 | 4.797 | 0.0003 | 0.0067 | 0.0486 | 4.779 to 4.815 | 0.0439 to 0.0533 |
| Cs–Co | 11 | 4.409 | 0.0648 | 0.0060 | 0.0459 | 4.005 to 4.787 | 0.0317 to 0.0738 |

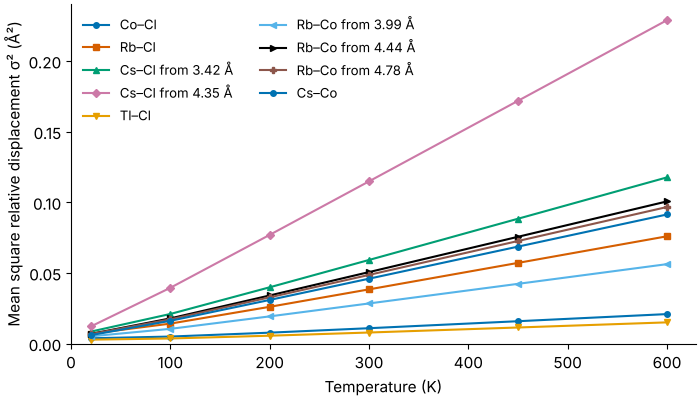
The mean σ² of each kind of near contact in ordering F3-1. A stiff bond has a small value that rises slowly.

#### Pair distribution

Every pair within 13.5 Å adds a Gaussian of variance σ² at its distance. With ρᵢⱼ(r) the pairs of two elements per Å and per atom, each counted from both of its atoms, ρ the atoms per Å³ and w an element's weight, G(r) = Σ wᵢ·wⱼ·ρᵢⱼ(r)/(⟨w⟩²·r) − 4πr·ρ. Here ρ = 1/29.793. For X-rays w is taken as the atomic number, and for neutrons it is the natural element's scattering length in pymatgen's table. At 300 K, in 1/Å²:

| r (Å) | X-rays | neutrons |
| --- | --- | --- |
| 1.20 | −0.51 | −0.51 |
| 1.30 | −0.55 | −0.55 |
| 1.40 | −0.59 | −0.59 |
| 1.50 | −0.63 | −0.63 |
| 1.60 | −0.67 | −0.67 |
| 1.70 | −0.72 | −0.72 |
| 1.80 | −0.76 | −0.76 |
| 1.90 | −0.80 | −0.80 |
| 2.00 | −0.84 | −0.84 |
| 2.10 | −0.87 | −0.87 |
| 2.20 | −0.65 | −0.73 |
| 2.30 | −0.30 | −0.48 |
| 2.40 | 0.09 | −0.15 |
| 2.50 | 0.57 | 0.26 |
| 2.60 | −0.06 | −0.25 |
| 2.70 | −0.47 | −0.58 |
| 2.80 | −0.72 | −0.79 |
| 2.90 | −0.70 | −0.75 |
| 3.00 | −0.45 | −0.48 |
| 3.10 | −0.12 | −0.02 |
| 3.20 | 0.20 | 0.61 |
| 3.30 | 0.46 | 1.33 |
| 3.40 | 0.49 | 1.90 |
| 3.50 | 0.39 | 2.16 |
| 3.60 | 0.29 | 2.06 |
| 3.70 | 0.12 | 1.58 |
| 3.80 | −0.13 | 0.90 |
| 3.90 | −0.33 | 0.30 |
| 4.00 | −0.42 | −0.14 |
| 4.10 | −0.38 | −0.45 |
| 4.20 | −0.22 | −0.64 |
| 4.30 | 0.05 | −0.73 |
| 4.40 | 0.32 | −0.75 |
| 4.50 | 0.46 | −0.77 |
| 4.60 | 0.42 | −0.78 |
| 4.70 | 0.29 | −0.74 |
| 4.80 | 0.16 | −0.60 |
| 4.90 | 0.09 | −0.45 |
| 5.00 | 0.07 | −0.40 |
| 5.10 | 0.10 | −0.45 |
| 5.20 | 0.20 | −0.55 |
| 5.30 | 0.34 | −0.65 |
| 5.40 | 0.43 | −0.69 |
| 5.50 | 0.36 | −0.63 |
| 5.60 | 0.17 | −0.43 |
| 5.70 | 0.01 | −0.12 |
| 5.80 | −0.02 | 0.23 |
| 5.90 | −0.01 | 0.52 |
| 6.00 | 0.01 | 0.72 |
| 6.10 | 0.04 | 0.84 |
| 6.20 | 0.09 | 0.87 |
| 6.30 | 0.12 | 0.82 |
| 6.40 | 0.09 | 0.69 |
| 6.50 | −0.05 | 0.54 |
| 6.60 | −0.24 | 0.43 |
| 6.70 | −0.41 | 0.36 |
| 6.80 | −0.52 | 0.30 |
| 6.90 | −0.56 | 0.21 |
| 7.00 | −0.48 | 0.10 |
| 7.10 | −0.34 | 0.00 |
| 7.20 | −0.20 | −0.08 |
| 7.30 | −0.18 | −0.17 |
| 7.40 | −0.25 | −0.27 |
| 7.50 | −0.31 | −0.35 |
| 7.60 | −0.32 | −0.40 |
| 7.70 | −0.30 | −0.41 |
| 7.80 | −0.30 | −0.41 |
| 7.90 | −0.29 | −0.37 |
| 8.00 | −0.21 | −0.27 |

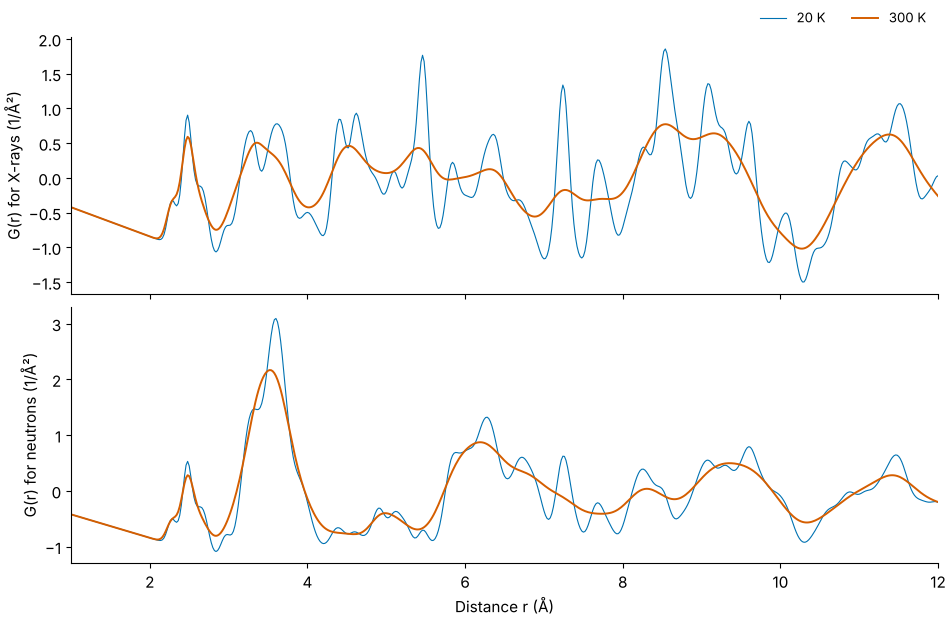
The reduced pair distribution function of ordering F3-1 at 20 and 300 K, weighted for X-rays and for neutrons. The peaks' widths come from harmonic vibration alone, with no instrument's blur.

#### Kinetic energies and isotopes

An atom's kinetic energy K is half of its share of every mode's energy, and its mean force constant is its mass times its mean square angular frequency. K exceeds the classical 3kT/2 by an amount that, when hot, goes as the force constant over the mass, so among one element's sites the stiffest draws the heavy isotopes most. Modes too soft to count elsewhere are given their classical energy here. For a nominal isotope one unit heavier than the element's mean mass m, whether or not it has one, ln β = (K/kT − 3/2)/(m + 1), to first order in the mass. For the first site below at 300 K that is (41.062/25.852 − 1.5)/(35.45 + 1) = 2.42×10⁻³. Between two phases at equilibrium the difference of their 1000 ln β is the vibrational part of the fractionation, per thousand. In the heaviest elements the nucleus's size matters more.

| Element | Atoms | Nearest neighbour (Å) | K at 20 K (meV) | K at 300 K | K at 600 K | Force constant (N/m) | 1000 ln β at 300 K | At 600 K |
| --- | --- | --- | --- | --- | --- | --- | --- | --- |
| Cl | 1 | 2.273 | 14.147 | 41.062 | 78.721 | 66 | 2.42 | 0.62 |
| Cl | 1 | 2.276 | 13.701 | 40.918 | 78.647 | 62 | 2.27 | 0.58 |
| Cl | 1 | 2.495 | 14.574 | 40.897 | 78.629 | 61 | 2.25 | 0.57 |
| Cl | 1 | 2.421 | 14.389 | 40.828 | 78.593 | 59 | 2.18 | 0.55 |
| Cl | 1 | 2.422 | 14.658 | 40.903 | 78.632 | 61 | 2.25 | 0.57 |
| Cl | 1 | 2.483 | 14.840 | 41.096 | 78.734 | 67 | 2.46 | 0.63 |
| Cl | 1 | 2.403 | 13.885 | 40.696 | 78.527 | 55 | 2.04 | 0.52 |
| Cl | 1 | 2.374 | 12.551 | 40.521 | 78.440 | 50 | 1.85 | 0.47 |
| Cl | 1 | 2.395 | 13.846 | 40.721 | 78.540 | 56 | 2.06 | 0.52 |
| Cl | 1 | 2.267 | 13.673 | 40.905 | 78.640 | 61 | 2.26 | 0.58 |
| Cl | 1 | 2.280 | 13.264 | 40.831 | 78.602 | 59 | 2.18 | 0.56 |
| Cl | 1 | 2.282 | 12.660 | 40.716 | 78.544 | 56 | 2.06 | 0.52 |
| Cl | 1 | 2.486 | 14.784 | 40.926 | 78.643 | 61 | 2.28 | 0.58 |
| Cl | 1 | 2.454 | 14.383 | 40.797 | 78.578 | 58 | 2.14 | 0.54 |
| Cl | 1 | 2.262 | 14.043 | 41.024 | 78.702 | 65 | 2.38 | 0.61 |
| Cl | 1 | 2.461 | 14.025 | 40.706 | 78.531 | 55 | 2.05 | 0.52 |
| Cl | 1 | 2.317 | 15.045 | 41.220 | 78.798 | 70 | 2.59 | 0.66 |
| Cl | 1 | 2.420 | 15.444 | 41.051 | 78.706 | 65 | 2.41 | 0.61 |
| Cl | 1 | 2.542 | 12.632 | 40.520 | 78.439 | 50 | 1.85 | 0.47 |
| Cl | 1 | 2.580 | 13.412 | 40.541 | 78.447 | 50 | 1.87 | 0.47 |
| Cl | 1 | 2.458 | 14.177 | 41.062 | 78.719 | 66 | 2.42 | 0.62 |
| Cl | 1 | 2.484 | 13.385 | 40.851 | 78.611 | 60 | 2.20 | 0.56 |
| Cl | 1 | 2.499 | 13.171 | 40.735 | 78.550 | 56 | 2.08 | 0.53 |
| Cl | 1 | 2.463 | 13.183 | 40.902 | 78.639 | 61 | 2.25 | 0.57 |
| Co | 1 | 2.267 | 16.802 | 42.036 | 79.225 | 157 | 2.10 | 0.54 |
| Co | 1 | 2.420 | 14.818 | 41.050 | 78.708 | 108 | 1.47 | 0.37 |
| Co | 1 | 2.374 | 14.568 | 40.876 | 78.618 | 100 | 1.35 | 0.34 |
| Co | 1 | 2.262 | 15.167 | 41.533 | 78.966 | 133 | 1.78 | 0.46 |
| Rb | 1 | 3.191 | 7.057 | 39.256 | 77.796 | 33 | 0.21 | 0.05 |
| Rb | 1 | 3.212 | 6.845 | 39.232 | 77.784 | 31 | 0.20 | 0.05 |
| Rb | 1 | 3.259 | 6.460 | 39.169 | 77.752 | 27 | 0.17 | 0.04 |
| Rb | 1 | 3.202 | 6.745 | 39.212 | 77.774 | 30 | 0.19 | 0.05 |
| Cs | 1 | 3.546 | 4.544 | 38.943 | 77.639 | 17 | 0.05 | 0.01 |
| Cs | 1 | 3.514 | 5.058 | 38.995 | 77.665 | 23 | 0.06 | 0.02 |
| Cs | 1 | 3.425 | 4.704 | 38.970 | 77.652 | 20 | 0.06 | 0.01 |
| Cs | 1 | 3.530 | 4.508 | 38.943 | 77.639 | 17 | 0.05 | 0.01 |
| Tl | 1 | 2.982 | 4.692 | 38.968 | 77.651 | 31 | 0.04 | 0.01 |
| Tl | 1 | 2.943 | 5.072 | 39.012 | 77.673 | 38 | 0.04 | 0.01 |
| Tl | 1 | 2.463 | 8.750 | 39.790 | 78.069 | 167 | 0.19 | 0.05 |
| Tl | 1 | 2.458 | 8.574 | 39.763 | 78.056 | 163 | 0.19 | 0.05 |

### Ordering F3-6

The phonons are the learned potential's, from a supercell of 240 atoms and a mesh of 10×6×6 wave vectors. Distances are those of its static structure, with no thermal expansion.

#### Near contacts

Each row is a set of contacts that symmetry makes equal, in the first shell of its two elements. Two elements are listed if their shortest distance is within 1.25 times the larger of their nearest-neighbour distances. A shell ends at the widest gap in their distances that begins within 1.35 times the shortest. σ² is in Å². The last column is the share of the two atoms' separate motion at 300 K that their moving together removes.

| Pair | Length (Å) | In the primitive cell | σ² at 20 K | σ² at 100 K | σ² at 200 K | σ² at 300 K | σ² at 450 K | σ² at 600 K | Correlation |
| --- | --- | --- | --- | --- | --- | --- | --- | --- | --- |
| Co–Cl | 2.262 | 1 | 0.0025 | 0.0026 | 0.0032 | 0.0042 | 0.0057 | 0.0074 | 92% |
| Co–Cl | 2.266 | 1 | 0.0025 | 0.0025 | 0.0031 | 0.0040 | 0.0055 | 0.0072 | 93% |
| Co–Cl | 2.276 | 1 | 0.0025 | 0.0026 | 0.0033 | 0.0043 | 0.0059 | 0.0077 | 93% |
| Co–Cl | 2.276 | 1 | 0.0025 | 0.0026 | 0.0033 | 0.0043 | 0.0059 | 0.0077 | 90% |
| Co–Cl | 2.277 | 1 | 0.0025 | 0.0026 | 0.0033 | 0.0043 | 0.0059 | 0.0077 | 92% |
| Co–Cl | 2.282 | 1 | 0.0026 | 0.0027 | 0.0034 | 0.0044 | 0.0061 | 0.0080 | 90% |
| Co–Cl | 2.314 | 1 | 0.0028 | 0.0030 | 0.0040 | 0.0053 | 0.0075 | 0.0098 | 88% |
| Co–Cl | 2.354 | 1 | 0.0030 | 0.0033 | 0.0044 | 0.0059 | 0.0084 | 0.0110 | 83% |
| Co–Cl | 2.400 | 1 | 0.0034 | 0.0039 | 0.0056 | 0.0077 | 0.0111 | 0.0146 | 82% |
| Co–Cl | 2.405 | 1 | 0.0035 | 0.0039 | 0.0056 | 0.0077 | 0.0111 | 0.0146 | 84% |
| Co–Cl | 2.411 | 1 | 0.0034 | 0.0039 | 0.0056 | 0.0077 | 0.0110 | 0.0145 | 81% |
| Co–Cl | 2.423 | 1 | 0.0035 | 0.0041 | 0.0059 | 0.0082 | 0.0118 | 0.0155 | 82% |
| Co–Cl | 2.425 | 1 | 0.0035 | 0.0041 | 0.0059 | 0.0082 | 0.0117 | 0.0154 | 83% |
| Co–Cl | 2.459 | 1 | 0.0040 | 0.0051 | 0.0078 | 0.0110 | 0.0160 | 0.0212 | 79% |
| Co–Cl | 2.473 | 1 | 0.0051 | 0.0082 | 0.0140 | 0.0203 | 0.0300 | 0.0398 | 73% |
| Co–Cl | 2.482 | 1 | 0.0041 | 0.0052 | 0.0080 | 0.0113 | 0.0165 | 0.0218 | 73% |
| Co–Cl | 2.495 | 1 | 0.0043 | 0.0057 | 0.0090 | 0.0127 | 0.0186 | 0.0245 | 71% |
| Co–Cl | 2.526 | 1 | 0.0046 | 0.0063 | 0.0102 | 0.0146 | 0.0214 | 0.0283 | 65% |
| Co–Cl | 2.539 | 1 | 0.0047 | 0.0064 | 0.0105 | 0.0150 | 0.0220 | 0.0291 | 68% |
| Co–Cl | 2.570 | 1 | 0.0054 | 0.0080 | 0.0135 | 0.0195 | 0.0288 | 0.0381 | 67% |
| Co–Cl | 2.702 | 1 | 0.0097 | 0.0220 | 0.0414 | 0.0613 | 0.0915 | 0.1217 | 24% |
| Rb–Cl | 3.081 | 1 | 0.0039 | 0.0057 | 0.0094 | 0.0134 | 0.0197 | 0.0260 | 65% |
| Rb–Cl | 3.132 | 1 | 0.0044 | 0.0070 | 0.0120 | 0.0174 | 0.0256 | 0.0340 | 69% |
| Rb–Cl | 3.185 | 1 | 0.0048 | 0.0072 | 0.0123 | 0.0179 | 0.0264 | 0.0350 | 67% |
| Rb–Cl | 3.189 | 1 | 0.0050 | 0.0073 | 0.0125 | 0.0180 | 0.0266 | 0.0353 | 68% |
| Rb–Cl | 3.203 | 1 | 0.0047 | 0.0075 | 0.0129 | 0.0187 | 0.0275 | 0.0365 | 58% |
| Rb–Cl | 3.205 | 1 | 0.0048 | 0.0078 | 0.0136 | 0.0197 | 0.0292 | 0.0387 | 58% |
| Rb–Cl | 3.209 | 1 | 0.0050 | 0.0079 | 0.0136 | 0.0197 | 0.0291 | 0.0386 | 68% |
| Rb–Cl | 3.223 | 1 | 0.0055 | 0.0089 | 0.0156 | 0.0228 | 0.0338 | 0.0448 | 71% |
| Rb–Cl | 3.223 | 1 | 0.0057 | 0.0089 | 0.0155 | 0.0226 | 0.0335 | 0.0444 | 64% |
| Rb–Cl | 3.239 | 1 | 0.0054 | 0.0085 | 0.0148 | 0.0216 | 0.0319 | 0.0423 | 64% |
| Rb–Cl | 3.253 | 1 | 0.0056 | 0.0090 | 0.0158 | 0.0230 | 0.0341 | 0.0452 | 59% |
| Rb–Cl | 3.272 | 1 | 0.0057 | 0.0104 | 0.0186 | 0.0272 | 0.0403 | 0.0536 | 61% |
| Rb–Cl | 3.275 | 1 | 0.0061 | 0.0106 | 0.0189 | 0.0276 | 0.0410 | 0.0545 | 71% |
| Rb–Cl | 3.279 | 1 | 0.0060 | 0.0102 | 0.0181 | 0.0265 | 0.0394 | 0.0523 | 57% |
| Rb–Cl | 3.294 | 1 | 0.0056 | 0.0105 | 0.0188 | 0.0275 | 0.0408 | 0.0542 | 48% |
| Rb–Cl | 3.295 | 1 | 0.0058 | 0.0115 | 0.0208 | 0.0305 | 0.0454 | 0.0603 | 52% |
| Rb–Cl | 3.296 | 1 | 0.0063 | 0.0104 | 0.0186 | 0.0272 | 0.0403 | 0.0536 | 63% |
| Rb–Cl | 3.313 | 1 | 0.0057 | 0.0096 | 0.0170 | 0.0248 | 0.0367 | 0.0488 | 55% |
| Rb–Cl | 3.317 | 1 | 0.0063 | 0.0128 | 0.0235 | 0.0346 | 0.0514 | 0.0683 | 60% |
| Rb–Cl | 3.322 | 1 | 0.0063 | 0.0113 | 0.0204 | 0.0300 | 0.0445 | 0.0592 | 59% |
| Rb–Cl | 3.341 | 1 | 0.0074 | 0.0142 | 0.0260 | 0.0384 | 0.0571 | 0.0760 | 54% |
| Rb–Cl | 3.348 | 1 | 0.0067 | 0.0129 | 0.0234 | 0.0345 | 0.0513 | 0.0682 | 57% |
| Rb–Cl | 3.359 | 1 | 0.0075 | 0.0143 | 0.0263 | 0.0387 | 0.0576 | 0.0766 | 59% |
| Rb–Cl | 3.360 | 1 | 0.0074 | 0.0143 | 0.0264 | 0.0389 | 0.0579 | 0.0770 | 52% |
| Rb–Cl | 3.383 | 1 | 0.0072 | 0.0141 | 0.0259 | 0.0381 | 0.0567 | 0.0755 | 48% |
| Rb–Cl | 3.413 | 1 | 0.0089 | 0.0199 | 0.0376 | 0.0557 | 0.0831 | 0.1106 | 52% |
| Rb–Cl | 3.426 | 1 | 0.0064 | 0.0133 | 0.0244 | 0.0359 | 0.0534 | 0.0710 | 37% |
| Rb–Cl | 3.441 | 1 | 0.0077 | 0.0162 | 0.0302 | 0.0446 | 0.0664 | 0.0883 | 45% |
| Rb–Cl | 3.460 | 1 | 0.0094 | 0.0217 | 0.0410 | 0.0609 | 0.0909 | 0.1209 | 36% |
| Cs–Cl | 3.417 | 1 | 0.0057 | 0.0098 | 0.0175 | 0.0257 | 0.0382 | 0.0507 | 65% |
| Cs–Cl | 3.497 | 1 | 0.0053 | 0.0106 | 0.0192 | 0.0282 | 0.0419 | 0.0557 | 49% |
| Cs–Cl | 3.501 | 1 | 0.0067 | 0.0131 | 0.0242 | 0.0357 | 0.0531 | 0.0706 | 66% |
| Cs–Cl | 3.510 | 1 | 0.0059 | 0.0122 | 0.0225 | 0.0331 | 0.0493 | 0.0656 | 50% |
| Cs–Cl | 3.520 | 1 | 0.0070 | 0.0137 | 0.0254 | 0.0375 | 0.0558 | 0.0742 | 59% |
| Cs–Cl | 3.539 | 1 | 0.0064 | 0.0139 | 0.0258 | 0.0381 | 0.0568 | 0.0755 | 50% |
| Cs–Cl | 3.542 | 1 | 0.0074 | 0.0162 | 0.0303 | 0.0449 | 0.0669 | 0.0891 | 62% |
| Cs–Cl | 3.543 | 1 | 0.0072 | 0.0146 | 0.0271 | 0.0401 | 0.0597 | 0.0795 | 49% |
| Cs–Cl | 3.559 | 1 | 0.0070 | 0.0137 | 0.0253 | 0.0373 | 0.0555 | 0.0739 | 50% |
| Cs–Cl | 3.571 | 1 | 0.0065 | 0.0135 | 0.0250 | 0.0370 | 0.0551 | 0.0732 | 42% |
| Cs–Cl | 3.589 | 1 | 0.0079 | 0.0170 | 0.0319 | 0.0473 | 0.0706 | 0.0939 | 50% |
| Cs–Cl | 3.608 | 1 | 0.0069 | 0.0147 | 0.0273 | 0.0403 | 0.0601 | 0.0800 | 45% |
| Cs–Cl | 3.609 | 1 | 0.0077 | 0.0160 | 0.0300 | 0.0443 | 0.0661 | 0.0880 | 40% |
| Cs–Cl | 3.644 | 1 | 0.0074 | 0.0189 | 0.0359 | 0.0532 | 0.0795 | 0.1058 | 39% |
| Cs–Cl | 3.645 | 1 | 0.0091 | 0.0217 | 0.0413 | 0.0613 | 0.0916 | 0.1219 | 47% |
| Cs–Cl | 3.656 | 1 | 0.0078 | 0.0186 | 0.0352 | 0.0522 | 0.0778 | 0.1036 | 37% |
| Cs–Cl | 3.656 | 1 | 0.0078 | 0.0174 | 0.0328 | 0.0486 | 0.0725 | 0.0965 | 40% |
| Cs–Cl | 3.659 | 1 | 0.0083 | 0.0199 | 0.0378 | 0.0561 | 0.0837 | 0.1114 | 37% |
| Cs–Cl | 3.663 | 1 | 0.0091 | 0.0217 | 0.0413 | 0.0613 | 0.0915 | 0.1219 | 42% |
| Cs–Cl | 3.667 | 1 | 0.0080 | 0.0175 | 0.0330 | 0.0489 | 0.0729 | 0.0971 | 34% |
| Cs–Cl | 3.682 | 1 | 0.0075 | 0.0173 | 0.0325 | 0.0482 | 0.0719 | 0.0956 | 30% |
| Cs–Cl | 3.690 | 1 | 0.0082 | 0.0188 | 0.0356 | 0.0528 | 0.0788 | 0.1049 | 29% |
| Cs–Cl | 3.707 | 1 | 0.0072 | 0.0176 | 0.0333 | 0.0493 | 0.0736 | 0.0979 | 29% |
| Cs–Cl | 3.708 | 1 | 0.0084 | 0.0202 | 0.0384 | 0.0570 | 0.0851 | 0.1133 | 29% |
| Cs–Cl | 3.714 | 1 | 0.0083 | 0.0191 | 0.0360 | 0.0535 | 0.0798 | 0.1062 | 32% |
| Cs–Cl | 3.732 | 1 | 0.0066 | 0.0150 | 0.0280 | 0.0415 | 0.0618 | 0.0823 | 23% |
| Cs–Cl | 3.739 | 1 | 0.0117 | 0.0334 | 0.0647 | 0.0965 | 0.1443 | 0.1923 | 43% |
| Cs–Cl | 3.743 | 1 | 0.0100 | 0.0261 | 0.0500 | 0.0745 | 0.1113 | 0.1482 | 35% |
| Cs–Cl | 3.753 | 1 | 0.0096 | 0.0257 | 0.0493 | 0.0733 | 0.1096 | 0.1459 | 35% |
| Cs–Cl | 3.761 | 1 | 0.0105 | 0.0289 | 0.0557 | 0.0830 | 0.1241 | 0.1652 | 11% |
| Cs–Cl | 3.771 | 1 | 0.0098 | 0.0273 | 0.0525 | 0.0781 | 0.1168 | 0.1556 | 17% |
| Cs–Cl | 3.803 | 1 | 0.0128 | 0.0401 | 0.0782 | 0.1167 | 0.1746 | 0.2327 | 12% |
| Cs–Cl | 3.805 | 1 | 0.0092 | 0.0235 | 0.0449 | 0.0667 | 0.0997 | 0.1328 | 23% |
| Cs–Cl | 3.821 | 1 | 0.0113 | 0.0317 | 0.0612 | 0.0913 | 0.1365 | 0.1818 | 19% |
| Cs–Cl | 3.858 | 1 | 0.0079 | 0.0210 | 0.0400 | 0.0595 | 0.0888 | 0.1183 | 21% |
| Cs–Cl | 3.911 | 1 | 0.0106 | 0.0300 | 0.0578 | 0.0861 | 0.1288 | 0.1716 | 4% |
| Cs–Cl | 4.004 | 1 | 0.0126 | 0.0381 | 0.0742 | 0.1107 | 0.1656 | 0.2206 | −2% |
| Cs–Cl | 4.029 | 1 | 0.0152 | 0.0506 | 0.0990 | 0.1480 | 0.2216 | 0.2952 | −2% |
| Cs–Cl | 4.060 | 1 | 0.0105 | 0.0296 | 0.0572 | 0.0852 | 0.1274 | 0.1696 | 5% |
| Cs–Cl | 4.084 | 1 | 0.0163 | 0.0568 | 0.1116 | 0.1668 | 0.2498 | 0.3328 | −19% |
| Cs–Cl | 4.263 | 1 | 0.0123 | 0.0421 | 0.0821 | 0.1226 | 0.1836 | 0.2446 | −5% |
| Cs–Cl | 4.342 | 1 | 0.0129 | 0.0436 | 0.0851 | 0.1270 | 0.1901 | 0.2533 | 1% |
| Cs–Cl | 4.460 | 1 | 0.0129 | 0.0425 | 0.0829 | 0.1238 | 0.1853 | 0.2469 | −13% |
| Cs–Cl | 4.559 | 1 | 0.0129 | 0.0436 | 0.0853 | 0.1274 | 0.1907 | 0.2541 | −11% |
| Cs–Cl | 4.579 | 1 | 0.0142 | 0.0479 | 0.0937 | 0.1400 | 0.2095 | 0.2792 | −12% |
| Tl–Cl | 2.462 | 1 | 0.0021 | 0.0022 | 0.0029 | 0.0039 | 0.0055 | 0.0072 | 91% |
| Tl–Cl | 2.473 | 1 | 0.0022 | 0.0025 | 0.0034 | 0.0046 | 0.0066 | 0.0086 | 91% |
| Tl–Cl | 2.486 | 1 | 0.0022 | 0.0024 | 0.0032 | 0.0043 | 0.0061 | 0.0079 | 89% |
| Tl–Cl | 2.490 | 1 | 0.0023 | 0.0026 | 0.0036 | 0.0050 | 0.0071 | 0.0093 | 91% |
| Tl–Cl | 2.502 | 1 | 0.0022 | 0.0025 | 0.0034 | 0.0046 | 0.0065 | 0.0085 | 91% |
| Tl–Cl | 2.525 | 1 | 0.0024 | 0.0027 | 0.0038 | 0.0052 | 0.0074 | 0.0097 | 90% |
| Tl–Cl | 2.589 | 1 | 0.0028 | 0.0033 | 0.0050 | 0.0069 | 0.0100 | 0.0132 | 87% |
| Tl–Cl | 2.643 | 1 | 0.0031 | 0.0044 | 0.0071 | 0.0101 | 0.0148 | 0.0195 | 74% |
| Tl–Cl | 2.647 | 1 | 0.0032 | 0.0044 | 0.0070 | 0.0100 | 0.0146 | 0.0193 | 76% |
| Tl–Cl | 2.667 | 1 | 0.0035 | 0.0051 | 0.0085 | 0.0121 | 0.0179 | 0.0236 | 78% |
| Tl–Cl | 2.691 | 1 | 0.0040 | 0.0064 | 0.0110 | 0.0160 | 0.0236 | 0.0313 | 70% |
| Tl–Cl | 2.695 | 1 | 0.0034 | 0.0048 | 0.0078 | 0.0111 | 0.0163 | 0.0216 | 78% |
| Cs–Co | 4.000 | 1 | 0.0051 | 0.0120 | 0.0227 | 0.0337 | 0.0502 | 0.0669 | 46% |
| Cs–Co | 4.067 | 1 | 0.0058 | 0.0158 | 0.0303 | 0.0450 | 0.0672 | 0.0895 | 34% |
| Cs–Co | 4.226 | 1 | 0.0052 | 0.0129 | 0.0245 | 0.0363 | 0.0542 | 0.0721 | 45% |
| Cs–Co | 4.272 | 1 | 0.0054 | 0.0132 | 0.0250 | 0.0372 | 0.0555 | 0.0738 | 47% |
| Cs–Co | 4.341 | 1 | 0.0051 | 0.0120 | 0.0228 | 0.0337 | 0.0504 | 0.0670 | 47% |
| Cs–Co | 4.376 | 1 | 0.0058 | 0.0150 | 0.0287 | 0.0426 | 0.0637 | 0.0847 | 38% |
| Cs–Co | 4.458 | 1 | 0.0054 | 0.0130 | 0.0247 | 0.0366 | 0.0546 | 0.0727 | 39% |
| Cs–Co | 4.637 | 1 | 0.0078 | 0.0250 | 0.0487 | 0.0727 | 0.1088 | 0.1449 | 19% |
| Cs–Co | 4.699 | 1 | 0.0081 | 0.0272 | 0.0529 | 0.0790 | 0.1182 | 0.1575 | 26% |
| Cs–Co | 4.707 | 1 | 0.0067 | 0.0190 | 0.0366 | 0.0544 | 0.0814 | 0.1084 | 22% |
| Cs–Co | 4.764 | 1 | 0.0078 | 0.0247 | 0.0480 | 0.0716 | 0.1072 | 0.1428 | 17% |

Where a shell is narrow, a measurement sees its thermal σ² and the static variance of its lengths added together. By kind, and split at any gap of over 0.2 Å, these are:

| Pair | Contacts in the primitive cell | Mean length (Å) | Static variance (Å²) | Thermal σ² at 20 K (Å²) | At 300 K | Range of lengths (Å) | Range of σ² at 300 K |
| --- | --- | --- | --- | --- | --- | --- | --- |
| Co–Cl | 21 | 2.410 | 0.0136 | 0.0038 | 0.0115 | 2.262 to 2.702 | 0.0040 to 0.0613 |
| Rb–Cl | 29 | 3.287 | 0.0082 | 0.0061 | 0.0295 | 3.081 to 3.460 | 0.0134 to 0.0609 |
| Cs–Cl | 45 | 3.782 | 0.0778 | 0.0092 | 0.0700 | 3.417 to 4.579 | 0.0257 to 0.1668 |
| Tl–Cl | 12 | 2.573 | 0.0077 | 0.0028 | 0.0078 | 2.462 to 2.695 | 0.0039 to 0.0160 |
| Cs–Co | 11 | 4.413 | 0.0632 | 0.0062 | 0.0493 | 4.000 to 4.764 | 0.0337 to 0.0790 |

#### Pair distribution

Every pair within 13.5 Å adds a Gaussian of variance σ² at its distance. With ρᵢⱼ(r) the pairs of two elements per Å and per atom, each counted from both of its atoms, ρ the atoms per Å³ and w an element's weight, G(r) = Σ wᵢ·wⱼ·ρᵢⱼ(r)/(⟨w⟩²·r) − 4πr·ρ. Here ρ = 1/29.883. For X-rays w is taken as the atomic number, and for neutrons it is the natural element's scattering length in pymatgen's table. At 300 K, in 1/Å²:

| r (Å) | X-rays | neutrons |
| --- | --- | --- |
| 1.20 | −0.50 | −0.50 |
| 1.30 | −0.55 | −0.55 |
| 1.40 | −0.59 | −0.59 |
| 1.50 | −0.63 | −0.63 |
| 1.60 | −0.67 | −0.67 |
| 1.70 | −0.71 | −0.71 |
| 1.80 | −0.76 | −0.76 |
| 1.90 | −0.80 | −0.80 |
| 2.00 | −0.84 | −0.84 |
| 2.10 | −0.87 | −0.87 |
| 2.20 | −0.64 | −0.72 |
| 2.30 | −0.29 | −0.48 |
| 2.40 | 0.05 | −0.18 |
| 2.50 | 0.60 | 0.29 |
| 2.60 | −0.03 | −0.22 |
| 2.70 | −0.46 | −0.58 |
| 2.80 | −0.76 | −0.82 |
| 2.90 | −0.77 | −0.80 |
| 3.00 | −0.51 | −0.49 |
| 3.10 | −0.14 | 0.02 |
| 3.20 | 0.24 | 0.67 |
| 3.30 | 0.51 | 1.37 |
| 3.40 | 0.54 | 1.92 |
| 3.50 | 0.45 | 2.14 |
| 3.60 | 0.33 | 2.00 |
| 3.70 | 0.15 | 1.51 |
| 3.80 | −0.09 | 0.87 |
| 3.90 | −0.28 | 0.31 |
| 4.00 | −0.35 | −0.11 |
| 4.10 | −0.31 | −0.42 |
| 4.20 | −0.17 | −0.61 |
| 4.30 | 0.05 | −0.71 |
| 4.40 | 0.28 | −0.74 |
| 4.50 | 0.41 | −0.76 |
| 4.60 | 0.39 | −0.77 |
| 4.70 | 0.28 | −0.73 |
| 4.80 | 0.17 | −0.61 |
| 4.90 | 0.10 | −0.46 |
| 5.00 | 0.07 | −0.40 |
| 5.10 | 0.07 | −0.45 |
| 5.20 | 0.10 | −0.55 |
| 5.30 | 0.18 | −0.66 |
| 5.40 | 0.26 | −0.67 |
| 5.50 | 0.27 | −0.58 |
| 5.60 | 0.18 | −0.37 |
| 5.70 | 0.07 | −0.08 |
| 5.80 | 0.01 | 0.21 |
| 5.90 | −0.02 | 0.45 |
| 6.00 | −0.04 | 0.63 |
| 6.10 | −0.02 | 0.76 |
| 6.20 | 0.04 | 0.82 |
| 6.30 | 0.09 | 0.80 |
| 6.40 | 0.09 | 0.69 |
| 6.50 | −0.02 | 0.55 |
| 6.60 | −0.19 | 0.44 |
| 6.70 | −0.35 | 0.37 |
| 6.80 | −0.46 | 0.31 |
| 6.90 | −0.50 | 0.22 |
| 7.00 | −0.44 | 0.12 |
| 7.10 | −0.31 | 0.04 |
| 7.20 | −0.20 | −0.04 |
| 7.30 | −0.19 | −0.13 |
| 7.40 | −0.27 | −0.24 |
| 7.50 | −0.34 | −0.34 |
| 7.60 | −0.34 | −0.40 |
| 7.70 | −0.31 | −0.42 |
| 7.80 | −0.29 | −0.41 |
| 7.90 | −0.26 | −0.37 |
| 8.00 | −0.17 | −0.28 |

#### Kinetic energies and isotopes

An atom's kinetic energy K is half of its share of every mode's energy, and its mean force constant is its mass times its mean square angular frequency. K exceeds the classical 3kT/2 by an amount that, when hot, goes as the force constant over the mass, so among one element's sites the stiffest draws the heavy isotopes most. Modes too soft to count elsewhere are given their classical energy here. For a nominal isotope one unit heavier than the element's mean mass m, whether or not it has one, ln β = (K/kT − 3/2)/(m + 1), to first order in the mass. For the first site below at 300 K that is (41.035/25.852 − 1.5)/(35.45 + 1) = 2.40×10⁻³. Between two phases at equilibrium the difference of their 1000 ln β is the vibrational part of the fractionation, per thousand. In the heaviest elements the nucleus's size matters more.

| Element | Atoms | Nearest neighbour (Å) | K at 20 K (meV) | K at 300 K | K at 600 K | Force constant (N/m) | 1000 ln β at 300 K | At 600 K |
| --- | --- | --- | --- | --- | --- | --- | --- | --- |
| Cl | 1 | 2.276 | 14.074 | 41.035 | 78.707 | 65 | 2.40 | 0.61 |
| Cl | 1 | 2.276 | 13.636 | 40.904 | 78.640 | 61 | 2.26 | 0.58 |
| Cl | 1 | 2.495 | 14.618 | 40.911 | 78.636 | 61 | 2.26 | 0.57 |
| Cl | 1 | 2.411 | 14.226 | 40.808 | 78.584 | 58 | 2.15 | 0.55 |
| Cl | 1 | 2.425 | 14.751 | 40.925 | 78.643 | 61 | 2.28 | 0.58 |
| Cl | 1 | 2.490 | 14.706 | 41.058 | 78.714 | 65 | 2.42 | 0.61 |
| Cl | 1 | 2.405 | 13.843 | 40.683 | 78.520 | 54 | 2.02 | 0.51 |
| Cl | 1 | 2.354 | 13.094 | 40.725 | 78.546 | 56 | 2.07 | 0.53 |
| Cl | 1 | 2.400 | 13.845 | 40.718 | 78.538 | 55 | 2.06 | 0.52 |
| Cl | 1 | 2.266 | 13.841 | 40.976 | 78.677 | 63 | 2.33 | 0.59 |
| Cl | 1 | 2.282 | 13.103 | 40.796 | 78.584 | 58 | 2.14 | 0.55 |
| Cl | 1 | 2.277 | 12.741 | 40.783 | 78.579 | 58 | 2.13 | 0.54 |
| Cl | 1 | 2.482 | 14.823 | 40.935 | 78.648 | 62 | 2.29 | 0.58 |
| Cl | 1 | 2.459 | 14.531 | 40.837 | 78.598 | 59 | 2.18 | 0.55 |
| Cl | 1 | 2.262 | 13.820 | 40.976 | 78.677 | 63 | 2.33 | 0.59 |
| Cl | 1 | 2.473 | 14.005 | 40.704 | 78.529 | 55 | 2.04 | 0.52 |
| Cl | 1 | 2.314 | 14.947 | 41.176 | 78.775 | 69 | 2.54 | 0.65 |
| Cl | 1 | 2.423 | 15.152 | 40.966 | 78.663 | 62 | 2.32 | 0.59 |
| Cl | 1 | 2.525 | 12.946 | 40.674 | 78.519 | 54 | 2.01 | 0.51 |
| Cl | 1 | 2.589 | 13.502 | 40.560 | 78.457 | 51 | 1.89 | 0.48 |
| Cl | 1 | 2.473 | 14.142 | 40.987 | 78.680 | 64 | 2.34 | 0.60 |
| Cl | 1 | 2.486 | 13.403 | 40.843 | 78.606 | 59 | 2.19 | 0.56 |
| Cl | 1 | 2.502 | 13.411 | 40.806 | 78.587 | 58 | 2.15 | 0.55 |
| Cl | 1 | 2.462 | 13.131 | 40.901 | 78.639 | 61 | 2.25 | 0.57 |
| Co | 1 | 2.266 | 16.834 | 42.065 | 79.240 | 159 | 2.12 | 0.54 |
| Co | 1 | 2.411 | 14.777 | 41.038 | 78.702 | 108 | 1.46 | 0.37 |
| Co | 1 | 2.354 | 14.540 | 40.889 | 78.626 | 100 | 1.36 | 0.35 |
| Co | 1 | 2.262 | 14.937 | 41.488 | 78.944 | 131 | 1.75 | 0.45 |
| Rb | 1 | 3.185 | 7.108 | 39.263 | 77.799 | 33 | 0.22 | 0.05 |
| Rb | 1 | 3.223 | 6.827 | 39.228 | 77.782 | 31 | 0.20 | 0.05 |
| Rb | 1 | 3.209 | 6.786 | 39.216 | 77.776 | 30 | 0.20 | 0.05 |
| Rb | 1 | 3.081 | 7.703 | 39.358 | 77.847 | 40 | 0.26 | 0.07 |
| Cs | 1 | 3.539 | 4.518 | 38.941 | 77.638 | 17 | 0.05 | 0.01 |
| Cs | 1 | 3.497 | 5.059 | 38.996 | 77.665 | 23 | 0.06 | 0.02 |
| Cs | 1 | 3.417 | 4.714 | 38.971 | 77.653 | 20 | 0.06 | 0.01 |
| Cs | 1 | 3.542 | 4.415 | 38.935 | 77.635 | 17 | 0.05 | 0.01 |
| Tl | 1 | 3.169 | 4.027 | 38.903 | 77.619 | 20 | 0.02 | 0.01 |
| Tl | 1 | 2.933 | 5.061 | 39.011 | 77.673 | 38 | 0.04 | 0.01 |
| Tl | 1 | 2.462 | 8.762 | 39.795 | 78.072 | 168 | 0.19 | 0.05 |
| Tl | 1 | 2.473 | 8.571 | 39.759 | 78.054 | 162 | 0.18 | 0.05 |

### Limits

As a test, six supercells were drawn from the harmonic phonons' own distribution of displacements, with zero-point motion. This is the rms force that the harmonic constants miss in them, as a share of the whole, at the first of 100, 300 and 600 K where it passes 40%. A large share need not shift an element's mean frequency much.

| T (K) | All atoms of ordering F3-1 | Cl | Co | Rb | Cs | Tl |
| --- | --- | --- | --- | --- | --- | --- |
| 300 | 40% | 40% | 37% | 50% | 54% | 35% |

| T (K) | All atoms of ordering F3-6 | Cl | Co | Rb | Cs | Tl |
| --- | --- | --- | --- | --- | --- | --- |
| 300 | 48% | 47% | 47% | 63% | 58% | 37% |

The motion is harmonic, so the peaks are symmetric. These values have no error bar of their own. The potential has no spins, so magnetic order, its heat capacity and its coupling to the lattice are left out. With the force constants interpolated between the supercell's own wave vectors, ordering F3-6 has imaginary modes down to 0.10i THz, which are left out of any sum that meets them. At q = (0, 0, −1/4) in the conventional cell's reciprocal axes, interpolation gives 0.10i THz, and a supercell that holds that wave vector gives 0.22 THz. So that mode is an artefact of the interpolation. In ordering F3-1 40% of the rms force at 300 K isn't harmonic, so its values at that temperature and above are rough. In ordering F3-6 48% of the rms force at 300 K isn't harmonic, so its values at that temperature and above are rough. No separate long-range electric term is added to the phonons, so the splitting of longitudinal from transverse optical modes is missing at Γ and rough near it. The Cs–Cl shell has no clear end, as the next distance after 4.562 Å is 4.852 Å. The Cs–Co shell has no clear end, as the next distance after 4.787 Å is 5.037 Å.

## Optical properties of CsRbTlCoCl6 in polymorph F3

Values are weighted means over 2 orderings of this polymorph, ordering F3-1 (P1) (71%) and ordering F3-6 (P1) (27%), which together stand for 98% of its weight at 300 K. Each one's share includes the orderings that it stands for, which have no DFT of their own.

### Ordering F3-1 (P1)

#### Set-up

The cell has 40 atoms, and these vectors in Å, which fix the axes x, y and z and all fractional coordinates: a₁ = (7.2726, 0.0000, 0.0000); a₂ = (0.1416, 12.7957, 0.0000); a₃ = (0.5968, 4.3207, 12.8872). The ground state is that of r²SCAN+rVV10 in VASP, at 600 eV on a 3×2×2 mesh, with 368 valence electrons. A Hubbard U − J of 2.2 eV on the d shell of Co is added, as calculated in VASP for this composition, chosen within the range tried to match HSE06's moment, and the structure is kept as it was relaxed, without a U and with the relaxation's own spins. The spins are parallel, as in the relaxation, which need not be the lowest order.

```
       N       E                     dE             d eps       ncg     rms          rms(c)
DAV:   1    -0.632375979610E+03   -0.63238E+03   -0.45342E-04 13215   0.951E-02    0.101E-01
DAV:   2    -0.632375984534E+03   -0.49233E-05   -0.53743E-05  8280   0.424E-02    0.113E-01
DAV:   3    -0.632375986170E+03   -0.16365E-05   -0.13577E-05  6855   0.398E-02    0.169E-01
DAV:   4    -0.632375985761E+03    0.40951E-06   -0.73696E-06  6525   0.621E-02    0.108E-01
DAV:   5    -0.632375985995E+03   -0.23485E-06   -0.22179E-06  5820   0.256E-02
   1 F= -.63237599E+03 E0= -.63237599E+03  d E =-.660554E-15  mag=    12.0000
```

Its density was then held while many empty bands were found on other meshes. ε₂ is the sum of the squared dipoles of all the vertical transitions at each energy, broadened by Gaussians of 0.1 eV, since tetrahedra need too much memory in so large a cell. This treats electrons and holes as independent, so it has no excitons, no local fields and no transitions that need a phonon. These are the optical run's main settings.

```
ENCUT = 600
NBANDS = 522
ISMEAR = 0
SIGMA = 0.1
ISPIN = 2
LDAU = True
LDAUL = -1 2 -1 -1 -1
LDAUU = 0.0 2.2 0.0 0.0 0.0
METAGGA = R2SCAN
LUSE_VDW = True
BPARAM = 11.95
CPARAM = 0.0093
ICHARG = 11
LOPTICS = True
OMEGAMAX = 120
NEDOS = 12001
CSHIFT = 1e-06
```

#### Convergence

On the 2×1×1 mesh VASP's real part begins with the static tensor:

```
  frequency dependent      REAL DIELECTRIC FUNCTION (independent particle, no local field effects) density-density
     E(ev)        X           Y           Z
    0.000000    3.401219    3.416752    3.425960
```

On the 3×2×2 mesh VASP's real part begins with the static tensor:

```
  frequency dependent      REAL DIELECTRIC FUNCTION (independent particle, no local field effects) density-density
     E(ev)        X           Y           Z
    0.000000    3.375483    3.392770    3.461903
```

| Mesh | Distinct points | Bands | Complete to (eV) | Least direct gap (eV) | ε₁(0) along x | Along y | Along z | Mean |
| --- | --- | --- | --- | --- | --- | --- | --- | --- |
| 2×1×1 | 2 | 540 | 23.37 | 1.835 | 3.401 | 3.416 | 3.425 | 3.414 |
| 3×2×2 | 8 | 540 | 23.24 | 1.795 | 3.375 | 3.392 | 3.461 | 3.410 |

A run is complete up to its top band's lowest level, measured from the valence top. VASP rounds the number of bands up to suit its processors, so two meshes can have unlike numbers. The finer mesh is the one used from here on. As a check, the static limit was also summed directly from the dipoles at the mesh's points, as ε = 1 + (8π e²/V) Σ w r²/ΔE, where r² is the squared dipole as a mean over x, y and z, with e² = 14.400 eV Å, V = 1199.25 Å³ and w each point's weight with its spins. That gives 3.410, against 3.410 from VASP. Up to 21 eV, where both runs are complete, this sum is 3.345 on the coarser mesh and 3.340 on the finer. The table shows how this sum and the oscillator strengths build up with the transitions' energy.

| Up to (eV) | ε₁(0) so far | Electrons' worth of strength |
| --- | --- | --- |
| 2 | 1.021 | 0.07 |
| 3 | 1.149 | 0.75 |
| 4 | 1.274 | 2.12 |
| 5 | 1.383 | 4.09 |
| 6 | 1.617 | 10.20 |
| 7 | 1.781 | 16.30 |
| 8 | 1.962 | 25.17 |
| 9 | 2.183 | 39.11 |
| 10 | 2.397 | 55.86 |
| 12 | 2.716 | 89.05 |
| 14 | 2.956 | 124.33 |
| 16 | 3.139 | 159.83 |
| 18 | 3.241 | 185.20 |
| 20 | 3.318 | 209.20 |
| 22 | 3.356 | 223.83 |
| 24 | 3.378 | 233.79 |
| 26 | 3.391 | 240.54 |
| 28 | 3.397 | 244.65 |
| 30 | 3.402 | 248.05 |
| all | 3.410 | 259.32 |

A complete set of bands would give about the cell's 368 electrons, so 109 are missing, all in transitions above 23.24 eV. One electron's strength at the energy ΔE adds (4π e² ħ²/mV)/ΔE² = 1.15 eV²/ΔE² to the static permittivity. So the permittivity here is too low, by at most 109 × 1.15/23.24² = 0.23, and by less as far as those transitions lie higher.

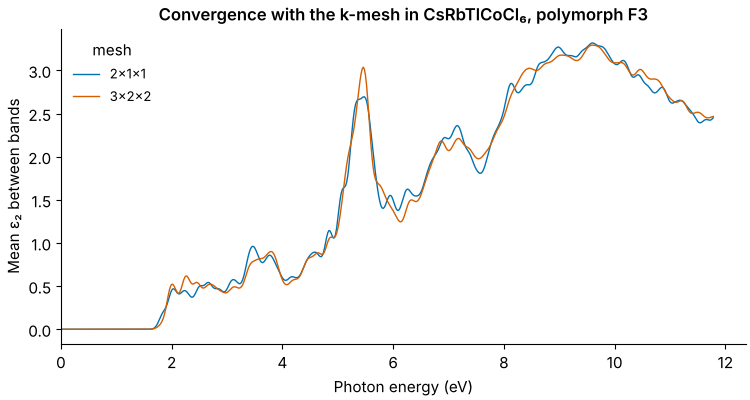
Ordering F3-1 (P1). The mean ε₂ of transitions between bands on each k-mesh, as calculated, with no shift and no further smoothing.

#### The gap

The band edges were sought on the finer mesh and in a further run at the held density, at Γ and at the points where the band edges lay without a U. These are VASP's levels in eV round the gap, where the edges and the least direct gap lie.

```
 spin component 1
 k-point     1 :       0.0000    0.0000    0.5000
  band No.  band energies     occupation
    189       0.2245      1.00000
    190       0.6623      1.00000
    191       2.4570      0.00000
    192       2.6597      0.00000
```

So r²SCAN+rVV10+U has the valence top at (0, 0, 0.5), spin 1 and the conduction bottom at (0, 0, 0.5), spin 1, and its gap is 2.4570 − 0.6623 = 1.795 eV. The least direct gap is 1.795 eV, at (0, 0, 0.5), spin 1.

A semilocal functional tends to make gaps too narrow, so the levels were calculated again in the hybrid HSE06, with no U. A gap needs fewer k-points than a spectrum does. It was run at 500 eV on a 2×1×1 mesh, with the points where the band edges lay without a U added at no weight where the mesh lacks them. r²SCAN+U was run first with the same settings and no rVV10, to give the starting orbitals and a gap to compare with.

```
 spin component 1
 k-point     1 :       0.0000    0.0000    0.0000
  band No.  band energies     occupation
    189       0.1827      1.00000
    190       0.6688      1.00000
    191       2.5111      0.00000
    192       2.6570      0.00000
 k-point     2 :       0.5000    0.0000    0.0000
  band No.  band energies     occupation
    189       0.4376      1.00000
    190       0.6301      1.00000
    191       2.6342      0.00000
    192       2.6919      0.00000
 k-point     3 :       0.3333    0.5000    0.5000
  band No.  band energies     occupation
    189       0.3808      1.00000
    190       0.6342      1.00000
    191       2.6209      0.00000
    192       2.6726      0.00000
 k-point     4 :       0.0000    0.0000    0.5000
  band No.  band energies     occupation
    189       0.2365      1.00000
    190       0.6734      1.00000
    191       2.4768      0.00000
    192       2.6754      0.00000
 spin component 2
 k-point     1 :       0.0000    0.0000    0.0000
  band No.  band energies     occupation
    177       0.5596      1.00000
    178       0.5732      1.00000
    179       2.5227      0.00000
    180       2.6428      0.00000
 k-point     2 :       0.5000    0.0000    0.0000
  band No.  band energies     occupation
    177       0.5514      1.00000
    178       0.6328      1.00000
    179       2.6355      0.00000
    180       2.6859      0.00000
 k-point     3 :       0.3333    0.5000    0.5000
  band No.  band energies     occupation
    177       0.5311      1.00000
    178       0.6250      1.00000
    179       2.6207      0.00000
    180       2.6662      0.00000
 k-point     4 :       0.0000    0.0000    0.5000
  band No.  band energies     occupation
    177       0.5695      1.00000
    178       0.5748      1.00000
    179       2.4862      0.00000
    180       2.6663      0.00000
```

Its gap is 2.4768 − 0.6734 = 1.803 eV, and its least direct gap among these few points 1.803 eV. The hybrid then took these settings and cycles.

```
ENCUT = 500
NBANDS = 200
ISPIN = 2
GGA = PE
LHFCALC = True
HFSCREEN = 0.20787
PRECFOCK = Fast
```

```
       N       E                     dE             d eps       ncg     rms          rms(c)
DAV:   1    -0.192729132898E+03   -0.19273E+03   -0.51969E+00  5256   0.161E+01    0.192E+01
DAV:   2    -0.192792133821E+03   -0.63001E-01   -0.56712E-01  6336   0.861E+00    0.231E+01
DAV:   3    -0.192799161560E+03   -0.70277E-02   -0.85501E-02  5984   0.354E+00    0.186E+01
DAV:   4    -0.192800415542E+03   -0.12540E-02   -0.24658E-02  5464   0.127E+00    0.147E+01
DAV:   5    -0.192800244413E+03    0.17113E-03   -0.63026E-03  2552   0.938E-01    0.112E+01
DAV:   6    -0.192800064066E+03    0.18035E-03   -0.48544E-03  2656   0.703E-01    0.849E+00
DAV:   7    -0.192800045835E+03    0.18231E-04   -0.38783E-03  2608   0.635E-01
   1 F= -.19280005E+03 E0= -.19280005E+03  d E =-.795674E-92  mag=    12.0000
```

These are its levels at every point that was run.

```
 spin component 1
 k-point     1 :       0.0000    0.0000    0.0000
  band No.  band energies     occupation
    189      -0.3526      1.00000
    190       0.2849      1.00000
    191       2.7791      0.00000
    192       2.9440      0.00000
 k-point     2 :       0.5000    0.0000    0.0000
  band No.  band energies     occupation
    189       0.0133      1.00000
    190       0.2549      1.00000
    191       2.9237      0.00000
    192       2.9836      0.00000
 k-point     3 :       0.3333    0.5000    0.5000
  band No.  band energies     occupation
    189      -0.0417      1.00000
    190       0.2516      1.00000
    191       2.9037      0.00000
    192       2.9624      0.00000
 k-point     4 :       0.0000    0.0000    0.5000
  band No.  band energies     occupation
    189      -0.2618      1.00000
    190       0.2904      1.00000
    191       2.7393      0.00000
    192       2.9658      0.00000
 spin component 2
 k-point     1 :       0.0000    0.0000    0.0000
  band No.  band energies     occupation
    177      -0.1734      1.00000
    178       0.0129      1.00000
    179       2.7887      0.00000
    180       2.9280      0.00000
 k-point     2 :       0.5000    0.0000    0.0000
  band No.  band energies     occupation
    177      -0.0946      1.00000
    178       0.0182      1.00000
    179       2.9222      0.00000
    180       2.9749      0.00000
 k-point     3 :       0.3333    0.5000    0.5000
  band No.  band energies     occupation
    177      -0.1368      1.00000
    178       0.0091      1.00000
    179       2.9013      0.00000
    180       2.9532      0.00000
 k-point     4 :       0.0000    0.0000    0.5000
  band No.  band energies     occupation
    177      -0.1703      1.00000
    178       0.0233      1.00000
    179       2.7468      0.00000
    180       2.9542      0.00000
```

The valence top lies at (0, 0, 0.5) in spin 1 and the conduction bottom at (0, 0, 0.5) in spin 1, so the gap is 2.7393 − 0.2904 = 2.449 eV. Among these points the least direct gap is 2.449 eV, at (0, 0, 0.5). At the same settings the hybrid thus changes the gap by +0.646 eV. Those settings, with no rVV10, a lower cutoff and fewer points, take the gap from r²SCAN+rVV10+U's 1.795 to 1.803 eV, which no error bar here covers. Against the gap of the spectrum's own bands, HSE06's lies 2.4489 − 1.7947 = 0.6542 eV higher. Moving all their empty levels up by that puts their least direct gap at 1.795 + 0.654 = 2.45 eV.

These are the gaps within each spin, from the levels of those two runs.

| Spin | r²SCAN+U (eV) | HSE06 (eV) | Change |
| --- | --- | --- | --- |
| 1 | 1.803 | 2.449 | +0.646 |
| 2 | 1.854 | 2.723 | +0.869 |

So one shift doesn't suit every transition. The table of error bars also has the values with all of them moved by 0.869 eV, which shows what that could do to the permittivity and index, and doesn't apply to the edge.

For an error bar both were run again on a 1×1×1 mesh. First r²SCAN+U, then HSE06:

```
 spin component 1
 k-point     3 :       0.0000    0.0000    0.5000
  band No.  band energies     occupation
    189       0.2346      1.00000
    190       0.6700      1.00000
    191       2.5278      0.00000
    192       2.6694      0.00000
 spin component 2
 k-point     3 :       0.0000    0.0000    0.5000
  band No.  band energies     occupation
    177       0.5820      1.00000
    178       0.5996      1.00000
    179       2.5255      0.00000
    180       2.6620      0.00000
```

```
 spin component 1
 k-point     2 :       0.3333    0.5000    0.5000
  band No.  band energies     occupation
    189      -0.0319      1.00000
    190       0.2743      1.00000
    191       2.9183      0.00000
    192       2.9767      0.00000
 spin component 2
 k-point     3 :       0.0000    0.0000    0.5000
  band No.  band energies     occupation
    177      -0.1927      1.00000
    178       0.0144      1.00000
    179       2.7991      0.00000
    180       2.9617      0.00000
```

Here the gaps are 2.5255 − 0.6700 = 1.856 eV and 2.7991 − 0.2743 = 2.525 eV, so the hybrid's change is +0.669 eV. HSE06's gaps on the two meshes differ by |2.4489 − 2.5248| = 0.0759 eV.

Spin–orbit coupling was left out, since without a U no p, d or f shell of arsenic or a heavier element makes up 5% of either band edge.

#### Which transitions are allowed

A transition's oscillator strength along an axis is f = ΔE |r|² / (ħ²/2m), with r the dipole between its two states, read from VASP's file WAVEDER. It is added up over degenerate levels, for one spin. ħ²/2m is 3.810 eV Å². Here and below, physical constants are CODATA's. V1 is the highest filled band and C1 the lowest empty one. Here a transition counts as allowed if f reaches 0.05 along some axis, as forbidden if it stays under 0.001, and as weak in between. These are the lowest at the points of the further run, among those from at most the 11 highest filled bands to at most the 7 lowest empty ones, with r²SCAN+rVV10+U's own energies.

At (0, 0, 0.5):

| ΔE (eV) | Spin | From | To | r² along x, y, z (Å²) | f along x | f along y | f along z | Kind |
| --- | --- | --- | --- | --- | --- | --- | --- | --- |
| 1.795 | 1 | V1 (Cl p 48%, Tl s 32% and Co d 17%) | C1 (Tl s 58% and Cl p 34%) | 0.0049, 0.2182, 0.0422 | 0.0023 | 0.1028 | 0.0199 | allowed |
| 1.898 | 2 | V1 (Co d 75% and Cl p 20%) | C1 (Tl s 57% and Cl p 34%) | 0.0002, 0.0328, 0.0105 | 0.0001 | 0.0163 | 0.0052 | weak |
| 1.905 | 2 | V2 (Co d 76% and Cl p 19%) | C1 (Tl s 57% and Cl p 34%) | 0.0003, 0.0084, 0.0002 | 0.0002 | 0.0042 | 0.0001 | weak |
| 1.997 | 1 | V1 (Cl p 48%, Tl s 32% and Co d 17%) | C2 (Tl s 57% and Cl p 37%) | 0.0876, 0.0911, 0.0859 | 0.0459 | 0.0477 | 0.0450 | weak |
| 2.067 | 2 | V3 (Co d 77% and Cl p 20%) | C1 (Tl s 57% and Cl p 34%) | 0.0041, 0.0230, 0.0138 | 0.0022 | 0.0125 | 0.0075 | weak |
| 2.085 | 2 | V1 (Co d 75% and Cl p 20%) | C2 (Tl s 56% and Cl p 36%) | 0.0363, 0.0357, 0.0522 | 0.0199 | 0.0196 | 0.0285 | weak |
| 2.093 | 2 | V2 (Co d 76% and Cl p 19%) | C2 (Tl s 56% and Cl p 36%) | 0.0107, 0.0095, 0.0361 | 0.0059 | 0.0052 | 0.0198 | weak |
| 2.107 | 2 | V4 (Co d 80% and Cl p 19%) | C1 (Tl s 57% and Cl p 34%) | 0.0020, 0.0016, 0.0041 | 0.0011 | 0.0009 | 0.0022 | weak |
| 2.135 | 2 | V5 (Co d 67% and Cl p 21%) | C1 (Tl s 57% and Cl p 34%) | 0.0190, 0.0744, 0.0835 | 0.0106 | 0.0417 | 0.0468 | weak |
| 2.232 | 1 | V2 (Cl p 55%, Co d 29% and Tl s 12%) | C1 (Tl s 58% and Cl p 34%) | 0.0101, 0.0003, 0.3949 | 0.0059 | 0.0002 | 0.2314 | allowed |
| 2.255 | 2 | V3 (Co d 77% and Cl p 20%) | C2 (Tl s 56% and Cl p 36%) | 0.0294, 0.0015, 0.0027 | 0.0174 | 0.0009 | 0.0016 | weak |
| 2.267 | 2 | V6 (Co d 69% and Cl p 23%) | C1 (Tl s 57% and Cl p 34%) | 0.0026, 0.0054, 0.1871 | 0.0015 | 0.0032 | 0.1113 | allowed |

At (0.333, 0.5, 0.5):

| ΔE (eV) | Spin | From | To | r² along x, y, z (Å²) | f along x | f along y | f along z | Kind |
| --- | --- | --- | --- | --- | --- | --- | --- | --- |
| 1.979 | 1 | V1 (Cl p 48%, Tl s 32% and Co d 17%) | C1 (Tl s 57% and Cl p 37%) | 0.2460, 0.0257, 0.2192 | 0.1278 | 0.0134 | 0.1139 | allowed |
| 1.986 | 2 | V1 (Co d 76% and Cl p 19%) | C1 (Tl s 56% and Cl p 36%) | 0.0062, 0.0021, 0.0226 | 0.0032 | 0.0011 | 0.0118 | weak |
| 2.032 | 1 | V1 (Cl p 48%, Tl s 32% and Co d 17%) | C2 (Tl s 57% and Cl p 37%) | 0.0100, 0.0498, 0.0278 | 0.0053 | 0.0266 | 0.0148 | weak |
| 2.035 | 2 | V1 (Co d 76% and Cl p 19%) | C2 (Tl s 56% and Cl p 37%) | 0.0240, 0.0297, 0.0076 | 0.0128 | 0.0159 | 0.0040 | weak |
| 2.080 | 2 | V2 (Co d 78% and Cl p 19%) | C1 (Tl s 56% and Cl p 36%) | 0.0049, 0.0014, 0.0201 | 0.0027 | 0.0008 | 0.0110 | weak |
| 2.129 | 2 | V2 (Co d 78% and Cl p 19%) | C2 (Tl s 56% and Cl p 37%) | 0.0255, 0.0153, 0.0026 | 0.0143 | 0.0086 | 0.0014 | weak |
| 2.192 | 2 | V3 (Co d 67%, Cl p 21% and Tl s 10%) | C1 (Tl s 56% and Cl p 36%) | 0.0883, 0.0117, 0.0468 | 0.0508 | 0.0067 | 0.0270 | allowed |
| 2.235 | 2 | V4 (Co d 78% and Cl p 20%) | C1 (Tl s 56% and Cl p 36%) | 0.0075, 0.0137, 0.0184 | 0.0044 | 0.0080 | 0.0108 | weak |
| 2.240 | 1 | V2 (Cl p 48%, Tl s 26% and Co d 22%) | C1 (Tl s 57% and Cl p 37%) | 0.0379, 0.0444, 0.0898 | 0.0222 | 0.0261 | 0.0528 | allowed |
| 2.241 | 2 | V3 (Co d 67%, Cl p 21% and Tl s 10%) | C2 (Tl s 56% and Cl p 37%) | 0.0321, 0.0107, 0.0219 | 0.0189 | 0.0063 | 0.0129 | weak |
| 2.256 | 2 | V5 (Co d 83% and Cl p 15%) | C1 (Tl s 56% and Cl p 36%) | 0.0108, 0.0035, 0.0181 | 0.0064 | 0.0021 | 0.0107 | weak |
| 2.284 | 2 | V4 (Co d 78% and Cl p 20%) | C2 (Tl s 56% and Cl p 37%) | 0.0097, 0.0034, 0.0051 | 0.0058 | 0.0021 | 0.0030 | weak |

At Γ:

| ΔE (eV) | Spin | From | To | r² along x, y, z (Å²) | f along x | f along y | f along z | Kind |
| --- | --- | --- | --- | --- | --- | --- | --- | --- |
| 1.835 | 1 | V1 (Cl p 48%, Tl s 32% and Co d 17%) | C1 (Tl s 58% and Cl p 35%) | 0.0013, 0.2446, 0.1109 | 0.0006 | 0.1178 | 0.0534 | allowed |
| 1.941 | 2 | V1 (Co d 83% and Cl p 16%) | C1 (Tl s 58% and Cl p 35%) | 0.0008, 0.0104, 0.0000 | 0.0004 | 0.0053 | 0.0000 | weak |
| 1.955 | 2 | V2 (Co d 70% and Cl p 22%) | C1 (Tl s 58% and Cl p 35%) | 0.0021, 0.0512, 0.0212 | 0.0011 | 0.0263 | 0.0109 | weak |
| 1.983 | 1 | V1 (Cl p 48%, Tl s 32% and Co d 17%) | C2 (Tl s 57% and Cl p 37%) | 0.0903, 0.0111, 0.0404 | 0.0470 | 0.0058 | 0.0210 | weak |
| 2.062 | 2 | V1 (Co d 83% and Cl p 16%) | C2 (Tl s 56% and Cl p 36%) | 0.0097, 0.0018, 0.0040 | 0.0052 | 0.0010 | 0.0022 | weak |
| 2.076 | 2 | V2 (Co d 70% and Cl p 22%) | C2 (Tl s 56% and Cl p 36%) | 0.0607, 0.0225, 0.0228 | 0.0331 | 0.0123 | 0.0124 | weak |
| 2.119 | 2 | V3 (Co d 78% and Cl p 19%) | C1 (Tl s 58% and Cl p 35%) | 0.0076, 0.0276, 0.0004 | 0.0042 | 0.0153 | 0.0003 | weak |
| 2.144 | 2 | V4 (Co d 79% and Cl p 19%) | C1 (Tl s 58% and Cl p 35%) | 0.0056, 0.0001, 0.0043 | 0.0032 | 0.0001 | 0.0024 | weak |
| 2.174 | 2 | V5 (Co d 70% and Cl p 21%) | C1 (Tl s 58% and Cl p 35%) | 0.0011, 0.0487, 0.0586 | 0.0006 | 0.0278 | 0.0334 | weak |
| 2.240 | 2 | V3 (Co d 78% and Cl p 19%) | C2 (Tl s 56% and Cl p 36%) | 0.0192, 0.0001, 0.0036 | 0.0113 | 0.0000 | 0.0021 | weak |
| 2.266 | 2 | V4 (Co d 79% and Cl p 19%) | C2 (Tl s 56% and Cl p 36%) | 0.0003, 0.0019, 0.0055 | 0.0001 | 0.0011 | 0.0033 | weak |
| 2.295 | 2 | V5 (Co d 70% and Cl p 21%) | C2 (Tl s 56% and Cl p 36%) | 0.0184, 0.0041, 0.0253 | 0.0111 | 0.0025 | 0.0152 | weak |

The lowest transition, at (0, 0, 0.5), goes from Cl p 48%, Tl s 32% and Co d 17% to Tl s 58% and Cl p 34%. It is allowed, with f = 0.103 along y.

#### The spectrum

These are rows of VASP's imaginary part, every 0.1 eV and then every 0.5, on the 3×2×2 mesh, from just under the gap, before any shift.

```
  frequency dependent IMAGINARY DIELECTRIC FUNCTION (independent particle, no local field effects) density-density
     E(ev)      X         Y         Z
    1.500000    0.000000    0.000009    0.000002
    1.600000    0.000027    0.001326    0.000313
    1.700000    0.000927    0.028932    0.008058
    1.800000    0.034186    0.108277    0.048277
    1.900000    0.363233    0.168076    0.241528
    2.000000    0.659895    0.321100    0.603821
    2.100000    0.411079    0.316295    0.554212
    2.200000    0.520473    0.307202    0.790569
    2.300000    0.607158    0.334446    0.843168
    2.400000    0.462365    0.236897    0.857161
    2.500000    0.366688    0.275506    0.904557
    2.600000    0.366233    0.305057    0.795686
    2.700000    0.476466    0.392917    0.691261
    2.800000    0.467581    0.420554    0.560951
    2.900000    0.382820    0.483786    0.454306
    3.000000    0.342476    0.513915    0.435143
    3.100000    0.445849    0.521234    0.483216
    3.200000    0.520254    0.465323    0.444808
    3.300000    0.543386    0.511206    0.562490
    3.400000    0.762996    0.663101    0.768510
    3.500000    0.816072    0.749620    0.817214
    3.600000    0.755298    0.791325    0.908921
    3.700000    0.821465    0.840343    0.905741
    3.800000    0.827193    0.802237    1.084204
    3.900000    0.582525    0.700957    1.040550
    4.000000    0.423582    0.567107    0.726152
    4.100000    0.444136    0.588347    0.536231
    4.200000    0.518745    0.716016    0.478935
    4.300000    0.574502    0.708910    0.508238
    4.400000    0.692198    0.788122    0.749599
    4.500000    0.724572    0.851702    0.920396
    4.600000    0.789409    0.958572    0.878216
    4.700000    0.872595    1.004295    0.742374
    4.800000    1.160883    1.158192    0.614372
    4.900000    1.297084    1.290964    0.605470
    5.000000    1.493451    1.331181    0.666529
    5.100000    1.994954    2.076272    0.719001
    5.200000    2.511414    2.762973    0.901187
    5.300000    2.930245    2.809496    1.344180
    5.400000    2.665284    3.753892    2.182451
    5.500000    2.103617    3.458897    3.236649
    5.600000    1.527539    2.136453    2.787402
    5.700000    1.309424    1.663845    2.175602
    5.800000    1.141100    1.503841    2.231105
    5.900000    1.068059    1.396395    1.961522
    6.000000    1.058239    1.272533    1.788220
    6.100000    1.008657    1.085410    1.688595
    6.200000    1.021526    1.125530    1.751651
    6.300000    1.127747    1.245327    2.101426
    6.400000    1.166143    1.287834    2.000632
    6.500000    1.347359    1.405727    1.888445
    6.600000    1.494035    1.684089    2.076386
    6.700000    1.603338    1.788600    2.395962
    6.800000    1.919035    1.886385    2.535257
    6.900000    2.106306    1.951411    2.461055
    7.000000    1.879255    1.914701    2.412990
    7.100000    2.008073    2.071888    2.381691
    7.200000    2.244711    2.088150    2.286562
    7.300000    2.119183    1.991892    2.264743
    7.400000    1.999516    2.016025    2.210427
    7.500000    1.962377    2.026695    1.955899
    7.600000    2.073705    2.000625    1.913921
    7.700000    2.160158    2.084651    1.975554
    7.800000    2.260715    2.184593    2.135462
    7.900000    2.357825    2.309973    2.342083
    8.000000    2.430389    2.440390    2.519205
    8.100000    2.670849    2.581279    2.721627
    8.200000    2.798359    2.770916    2.844995
    8.300000    2.927964    2.870167    2.981960
    8.400000    3.109296    2.911034    3.015228
    8.500000    3.124822    2.938575    2.979619
    8.600000    3.071519    2.978080    2.938930
    8.700000    3.089793    3.067613    3.006353
    8.800000    3.208164    3.077993    2.976504
    8.900000    3.326298    3.120384    2.925453
    9.000000    3.376319    3.203157    2.936324
    9.100000    3.342911    3.209488    2.970161
    9.200000    3.260073    3.222520    2.977642
    9.300000    3.265209    3.212161    2.878700
    9.400000    3.407193    3.221134    2.821456
    9.500000    3.558363    3.289207    2.895589
    9.600000    3.620329    3.383793    2.887211
    9.700000    3.594769    3.379802    2.862304
    9.800000    3.463778    3.291710    2.871434
    9.900000    3.240793    3.241167    2.881960
   10.000000    3.178223    3.174826    2.902865
   10.100000    3.152982    3.154964    2.965117
   10.200000    3.075287    3.150021    2.929735
   10.300000    2.950423    3.065020    2.850027
   10.400000    2.972218    3.084338    2.887799
   10.500000    2.996208    3.090373    2.906839
   10.600000    2.929756    2.957329    2.854602
   10.700000    2.887678    2.993818    2.818289
   10.800000    2.878528    2.993602    2.752111
   10.900000    2.775348    2.902844    2.645717
   11.000000    2.708442    2.793232    2.525004
   11.100000    2.706504    2.692528    2.490995
   11.200000    2.720204    2.682778    2.542145
   11.300000    2.643698    2.606473    2.481255
   11.400000    2.574231    2.488443    2.452054
   11.500000    2.545314    2.489776    2.501952
   11.600000    2.489321    2.444154    2.486962
   11.700000    2.457813    2.403100    2.479612
   12.000000    2.404014    2.424309    2.485969
   12.500000    2.262083    2.426163    2.382892
   13.000000    2.165917    2.307385    2.400965
   13.500000    2.600263    2.473097    2.831284
   14.000000    2.351051    2.378642    2.490759
   14.500000    2.456749    2.381490    2.259908
   15.000000    2.165934    2.280357    2.057395
   15.500000    2.064641    1.960252    1.995689
   16.000000    1.606548    1.559669    1.652048
   16.500000    1.449541    1.361638    1.486625
   17.000000    1.288415    1.218152    1.397911
   17.500000    1.238401    1.222784    1.300924
   18.000000    1.303998    1.340544    1.285410
   18.500000    1.334098    1.386462    1.302310
   19.000000    1.151492    1.151941    1.126182
   19.500000    1.019899    0.994598    0.971201
   20.000000    0.838914    0.823307    0.852866
   20.500000    0.694744    0.710575    0.740416
   21.000000    0.614356    0.627827    0.616331
   21.500000    0.525110    0.559345    0.553735
   22.000000    0.447386    0.474854    0.476578
   22.500000    0.425752    0.442281    0.437091
   23.000000    0.388408    0.379795    0.383941
```

Every transition under 30 eV was moved up by the 0.654 eV that brings the gap to HSE06's, with its dipole kept, and ε₁ was found again. That takes the mean static permittivity from 3.41 to 3.21, with principal values from 3.16 to 3.27.

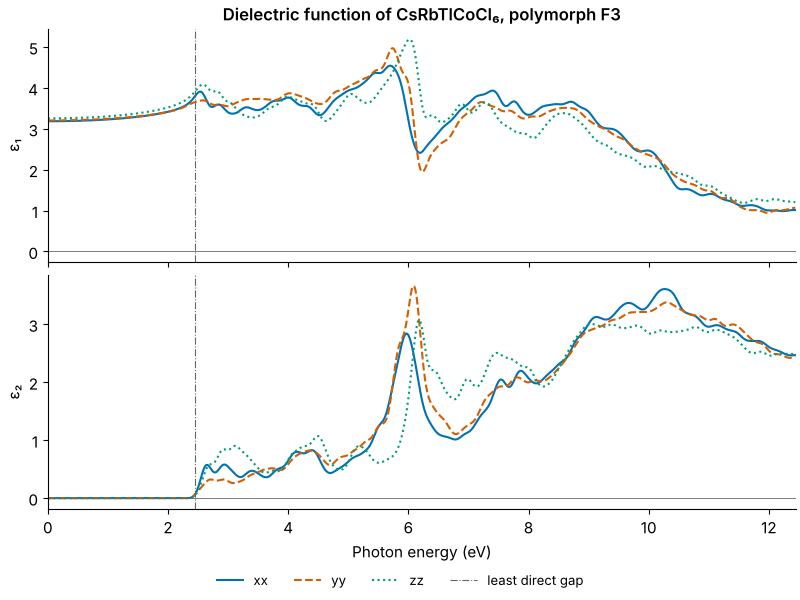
Ordering F3-1 (P1). The real (top) and imaginary (bottom) diagonal parts of the dielectric tensor from independent transitions in r²SCAN+rVV10+U, moved up by 0.65 eV to HSE06's gap, smoothed by 0.05 eV.

The table gives the tensor that results, in the axes above, each value as a mean over 0.02 eV. The complex index is n + ik = √ε, the absorption coefficient is α = 4πk/λ, and the reflectance face on is |(√ε − 1)/(√ε + 1)|². In the table n, k and α are those of the mean of the tensor's diagonal, and R is the mean over its three principal polarisations.

| Energy (eV) | ε₁ xx | ε₁ yy | ε₁ zz | ε₁ xy | ε₁ xz | ε₁ yz | ε₂ xx | ε₂ yy | ε₂ zz | ε₂ xy | ε₂ xz | ε₂ yz | n | k | α (1/µm) | R (%) |
| --- | --- | --- | --- | --- | --- | --- | --- | --- | --- | --- | --- | --- | --- | --- | --- | --- |
| 0.0 | 3.18 | 3.20 | 3.25 | -0.02 | 0.03 | 0.03 | 0.00 | 0.00 | 0.00 | 0.00 | 0.00 | 0.00 | 1.793 | 0.000 | 0.00 | 8.1 |
| 0.5 | 3.19 | 3.21 | 3.27 | -0.02 | 0.03 | 0.03 | 0.00 | 0.00 | 0.00 | 0.00 | 0.00 | 0.00 | 1.796 | 0.000 | 0.00 | 8.1 |
| 1.0 | 3.23 | 3.25 | 3.30 | -0.02 | 0.03 | 0.03 | 0.00 | 0.00 | 0.00 | 0.00 | 0.00 | 0.00 | 1.805 | 0.000 | 0.00 | 8.2 |
| 1.5 | 3.29 | 3.30 | 3.38 | -0.02 | 0.04 | 0.04 | 0.00 | 0.00 | 0.00 | 0.00 | 0.00 | 0.00 | 1.824 | 0.000 | 0.00 | 8.5 |
| 1.6 | 3.31 | 3.32 | 3.40 | -0.02 | 0.04 | 0.04 | 0.00 | 0.00 | 0.00 | 0.00 | 0.00 | 0.00 | 1.829 | 0.000 | 0.00 | 8.6 |
| 1.7 | 3.33 | 3.34 | 3.42 | -0.02 | 0.04 | 0.04 | 0.00 | 0.00 | 0.00 | 0.00 | 0.00 | 0.00 | 1.834 | 0.000 | 0.00 | 8.7 |
| 1.8 | 3.36 | 3.36 | 3.45 | -0.02 | 0.05 | 0.05 | 0.00 | 0.00 | 0.00 | 0.00 | 0.00 | 0.00 | 1.841 | 0.000 | 0.00 | 8.8 |
| 1.9 | 3.38 | 3.38 | 3.48 | -0.02 | 0.05 | 0.05 | 0.00 | 0.00 | 0.00 | 0.00 | 0.00 | 0.00 | 1.849 | 0.000 | 0.00 | 8.9 |
| 2.0 | 3.42 | 3.41 | 3.52 | -0.02 | 0.06 | 0.05 | 0.00 | 0.00 | 0.00 | 0.00 | 0.00 | 0.00 | 1.857 | 0.000 | 0.00 | 9.0 |
| 2.1 | 3.45 | 3.45 | 3.57 | -0.02 | 0.06 | 0.06 | 0.00 | 0.00 | 0.00 | 0.00 | 0.00 | 0.00 | 1.868 | 0.000 | 0.00 | 9.2 |
| 2.2 | 3.50 | 3.49 | 3.62 | -0.02 | 0.07 | 0.07 | 0.00 | 0.00 | 0.00 | 0.00 | 0.00 | 0.00 | 1.881 | 0.000 | 0.00 | 9.4 |
| 2.3 | 3.57 | 3.55 | 3.70 | -0.02 | 0.08 | 0.09 | 0.00 | 0.00 | 0.00 | 0.00 | 0.00 | 0.00 | 1.900 | 0.000 | 0.00 | 9.6 |
| 2.4 | 3.69 | 3.64 | 3.82 | -0.01 | 0.11 | 0.12 | 0.00 | 0.00 | 0.00 | 0.00 | 0.00 | 0.00 | 1.928 | 0.000 | 0.00 | 10.0 |
| 2.5 | 3.92 | 3.67 | 4.01 | -0.01 | 0.17 | 0.11 | 0.14 | 0.13 | 0.10 | -0.01 | 0.04 | 0.07 | 1.966 | 0.032 | 0.80 | 10.6 |
| 2.6 | 3.87 | 3.71 | 4.13 | 0.03 | 0.15 | 0.11 | 0.59 | 0.24 | 0.42 | -0.01 | 0.18 | 0.11 | 1.978 | 0.105 | 2.76 | 10.9 |
| 2.7 | 3.48 | 3.61 | 3.90 | 0.04 | -0.01 | 0.05 | 0.53 | 0.34 | 0.61 | 0.05 | 0.18 | 0.14 | 1.919 | 0.130 | 3.55 | 10.1 |
| 2.8 | 3.60 | 3.57 | 3.95 | 0.02 | -0.02 | 0.02 | 0.40 | 0.29 | 0.60 | 0.07 | 0.06 | 0.13 | 1.929 | 0.112 | 3.17 | 10.2 |
| 2.9 | 3.57 | 3.59 | 3.79 | 0.01 | 0.06 | 0.01 | 0.60 | 0.33 | 0.90 | 0.13 | 0.05 | 0.11 | 1.918 | 0.159 | 4.67 | 10.2 |
| 3.0 | 3.38 | 3.53 | 3.65 | -0.13 | 0.08 | 0.00 | 0.55 | 0.29 | 0.78 | 0.14 | 0.15 | 0.14 | 1.882 | 0.144 | 4.37 | 9.6 |
| 3.1 | 3.36 | 3.62 | 3.57 | -0.13 | -0.05 | -0.06 | 0.43 | 0.25 | 0.94 | 0.00 | 0.19 | 0.12 | 1.881 | 0.144 | 4.53 | 9.7 |
| 3.2 | 3.45 | 3.67 | 3.36 | -0.06 | -0.10 | -0.08 | 0.34 | 0.28 | 0.83 | 0.04 | 0.08 | 0.08 | 1.873 | 0.129 | 4.19 | 9.5 |
| 3.3 | 3.55 | 3.74 | 3.31 | -0.11 | -0.04 | -0.08 | 0.43 | 0.34 | 0.76 | 0.08 | 0.04 | 0.04 | 1.884 | 0.135 | 4.52 | 9.6 |
| 3.4 | 3.48 | 3.72 | 3.27 | -0.18 | -0.02 | -0.03 | 0.49 | 0.42 | 0.63 | 0.05 | 0.06 | 0.04 | 1.873 | 0.137 | 4.71 | 9.5 |
| 3.5 | 3.44 | 3.74 | 3.30 | -0.22 | -0.05 | -0.06 | 0.43 | 0.44 | 0.51 | -0.05 | 0.06 | 0.08 | 1.873 | 0.123 | 4.37 | 9.4 |
| 3.6 | 3.51 | 3.72 | 3.41 | -0.12 | -0.04 | -0.12 | 0.36 | 0.50 | 0.42 | -0.13 | 0.01 | 0.03 | 1.887 | 0.113 | 4.11 | 9.6 |
| 3.7 | 3.65 | 3.71 | 3.53 | -0.08 | 0.00 | -0.10 | 0.37 | 0.52 | 0.47 | -0.08 | 0.01 | -0.07 | 1.909 | 0.118 | 4.44 | 9.9 |
| 3.8 | 3.69 | 3.69 | 3.55 | -0.10 | 0.02 | 0.00 | 0.50 | 0.51 | 0.47 | -0.08 | 0.04 | -0.06 | 1.914 | 0.128 | 4.94 | 10.0 |
| 3.9 | 3.69 | 3.78 | 3.71 | -0.10 | 0.01 | 0.01 | 0.52 | 0.47 | 0.47 | -0.13 | 0.09 | 0.00 | 1.935 | 0.125 | 4.95 | 10.3 |
| 4.0 | 3.79 | 3.88 | 3.81 | -0.03 | -0.06 | -0.02 | 0.64 | 0.58 | 0.68 | -0.20 | 0.10 | 0.01 | 1.964 | 0.161 | 6.53 | 10.9 |
| 4.1 | 3.68 | 3.86 | 3.72 | 0.10 | -0.12 | -0.06 | 0.81 | 0.71 | 0.80 | -0.15 | 0.03 | -0.02 | 1.947 | 0.199 | 8.26 | 10.8 |
| 4.2 | 3.56 | 3.79 | 3.69 | 0.12 | -0.05 | -0.03 | 0.79 | 0.77 | 0.87 | -0.03 | -0.07 | -0.09 | 1.930 | 0.210 | 8.92 | 10.5 |
| 4.3 | 3.57 | 3.75 | 3.60 | 0.10 | 0.06 | 0.05 | 0.76 | 0.81 | 0.90 | 0.04 | -0.03 | -0.07 | 1.920 | 0.215 | 9.35 | 10.4 |
| 4.4 | 3.48 | 3.67 | 3.63 | 0.02 | 0.04 | 0.05 | 0.86 | 0.83 | 0.96 | 0.13 | 0.07 | -0.05 | 1.910 | 0.231 | 10.31 | 10.4 |
| 4.5 | 3.31 | 3.60 | 3.42 | -0.09 | -0.02 | 0.11 | 0.72 | 0.76 | 1.13 | 0.10 | 0.08 | -0.03 | 1.870 | 0.233 | 10.62 | 9.8 |
| 4.6 | 3.38 | 3.61 | 3.16 | -0.14 | -0.05 | 0.11 | 0.49 | 0.64 | 0.90 | 0.04 | 0.06 | 0.06 | 1.848 | 0.183 | 8.52 | 9.3 |
| 4.7 | 3.59 | 3.78 | 3.23 | -0.14 | -0.06 | 0.04 | 0.41 | 0.54 | 0.62 | -0.01 | 0.02 | 0.08 | 1.885 | 0.139 | 6.64 | 9.6 |
| 4.8 | 3.75 | 3.94 | 3.42 | -0.14 | -0.05 | 0.01 | 0.48 | 0.66 | 0.50 | -0.05 | 0.00 | 0.05 | 1.929 | 0.142 | 6.90 | 10.3 |
| 4.9 | 3.84 | 3.94 | 3.62 | -0.11 | -0.03 | 0.02 | 0.54 | 0.72 | 0.48 | -0.10 | -0.02 | 0.04 | 1.955 | 0.148 | 7.37 | 10.7 |
| 5.0 | 3.94 | 4.03 | 3.85 | -0.06 | 0.01 | 0.02 | 0.63 | 0.74 | 0.60 | -0.07 | -0.01 | 0.06 | 1.992 | 0.164 | 8.33 | 11.3 |
| 5.1 | 3.97 | 4.10 | 3.84 | -0.08 | 0.01 | -0.03 | 0.72 | 0.83 | 0.86 | -0.06 | 0.02 | 0.07 | 2.003 | 0.201 | 10.37 | 11.6 |
| 5.2 | 4.06 | 4.19 | 3.69 | -0.08 | -0.03 | -0.06 | 0.75 | 0.88 | 0.91 | -0.06 | 0.01 | -0.01 | 2.005 | 0.211 | 11.11 | 11.6 |
| 5.3 | 4.17 | 4.23 | 3.62 | -0.10 | 0.02 | 0.02 | 0.83 | 1.00 | 0.83 | -0.05 | -0.04 | -0.05 | 2.014 | 0.220 | 11.82 | 11.8 |
| 5.4 | 4.36 | 4.36 | 3.67 | -0.15 | 0.11 | 0.04 | 0.96 | 1.03 | 0.66 | -0.05 | 0.04 | 0.02 | 2.044 | 0.216 | 11.82 | 12.2 |
| 5.5 | 4.35 | 4.45 | 3.87 | -0.21 | 0.04 | -0.02 | 1.27 | 1.28 | 0.60 | -0.16 | 0.16 | 0.00 | 2.071 | 0.254 | 14.14 | 12.8 |
| 5.6 | 4.41 | 4.51 | 4.08 | -0.07 | -0.08 | 0.04 | 1.32 | 1.26 | 0.64 | -0.28 | 0.15 | -0.07 | 2.098 | 0.255 | 14.49 | 13.2 |
| 5.7 | 4.59 | 5.00 | 4.26 | 0.09 | -0.12 | 0.11 | 1.74 | 1.58 | 0.69 | -0.18 | 0.07 | -0.02 | 2.170 | 0.308 | 17.80 | 14.5 |
| 5.8 | 4.43 | 4.90 | 4.55 | 0.04 | -0.11 | 0.09 | 2.23 | 2.51 | 0.78 | 0.00 | 0.02 | 0.02 | 2.192 | 0.419 | 24.64 | 15.6 |
| 5.9 | 4.04 | 4.30 | 4.92 | -0.14 | -0.09 | 0.15 | 2.74 | 2.72 | 1.07 | 0.05 | 0.00 | 0.04 | 2.162 | 0.504 | 30.12 | 16.1 |
| 6.0 | 3.18 | 4.29 | 5.23 | -0.38 | -0.09 | 0.10 | 2.89 | 3.20 | 1.66 | -0.08 | -0.05 | 0.16 | 2.144 | 0.603 | 36.66 | 16.9 |
| 6.1 | 2.56 | 3.02 | 5.09 | -0.40 | 0.01 | 0.02 | 2.44 | 3.89 | 2.73 | -0.55 | -0.04 | 0.09 | 2.027 | 0.745 | 46.07 | 16.9 |
| 6.2 | 2.35 | 1.81 | 3.75 | 0.14 | -0.03 | 0.09 | 1.80 | 2.82 | 3.25 | -0.73 | 0.01 | 0.15 | 1.782 | 0.735 | 46.19 | 14.2 |
| 6.3 | 2.58 | 2.11 | 3.18 | 0.43 | -0.03 | -0.07 | 1.40 | 1.80 | 2.35 | -0.37 | -0.03 | 0.17 | 1.707 | 0.541 | 34.57 | 10.8 |
| 6.4 | 2.73 | 2.43 | 3.39 | 0.31 | 0.04 | -0.04 | 1.23 | 1.60 | 2.21 | -0.12 | 0.00 | 0.02 | 1.755 | 0.478 | 31.03 | 10.3 |
| 6.5 | 2.91 | 2.59 | 3.16 | 0.21 | 0.00 | 0.07 | 1.09 | 1.44 | 2.14 | -0.12 | 0.09 | 0.08 | 1.756 | 0.444 | 29.23 | 10.0 |
| 6.6 | 3.07 | 2.69 | 3.17 | 0.23 | -0.07 | 0.01 | 1.07 | 1.36 | 1.86 | -0.12 | 0.07 | 0.15 | 1.772 | 0.403 | 26.99 | 9.8 |
| 6.7 | 3.18 | 2.80 | 3.28 | 0.25 | -0.11 | 0.04 | 1.04 | 1.17 | 1.74 | -0.06 | 0.03 | 0.17 | 1.794 | 0.367 | 24.93 | 9.7 |
| 6.8 | 3.35 | 3.09 | 3.48 | 0.20 | -0.09 | -0.09 | 0.99 | 1.08 | 1.67 | 0.01 | -0.04 | 0.28 | 1.849 | 0.337 | 23.25 | 10.2 |
| 6.9 | 3.51 | 3.29 | 3.67 | 0.13 | -0.04 | -0.22 | 1.09 | 1.19 | 1.94 | 0.03 | -0.02 | 0.16 | 1.905 | 0.369 | 25.79 | 11.2 |
| 7.0 | 3.61 | 3.39 | 3.41 | 0.05 | -0.06 | -0.21 | 1.13 | 1.27 | 2.10 | -0.01 | -0.03 | 0.06 | 1.904 | 0.393 | 27.90 | 11.4 |
| 7.1 | 3.78 | 3.54 | 3.39 | 0.07 | -0.02 | -0.20 | 1.24 | 1.32 | 1.91 | -0.11 | -0.06 | -0.01 | 1.928 | 0.387 | 27.82 | 11.7 |
| 7.2 | 3.83 | 3.68 | 3.60 | 0.17 | 0.04 | -0.08 | 1.43 | 1.54 | 1.95 | -0.12 | -0.03 | -0.07 | 1.968 | 0.416 | 30.38 | 12.4 |
| 7.3 | 3.86 | 3.61 | 3.68 | 0.20 | 0.06 | -0.01 | 1.52 | 1.75 | 2.23 | -0.04 | 0.10 | 0.07 | 1.982 | 0.462 | 34.22 | 13.0 |
| 7.4 | 3.97 | 3.55 | 3.49 | 0.17 | -0.11 | -0.16 | 1.72 | 1.82 | 2.48 | -0.01 | 0.15 | 0.11 | 1.981 | 0.507 | 38.03 | 13.5 |
| 7.5 | 3.83 | 3.49 | 3.21 | 0.17 | -0.19 | -0.21 | 2.06 | 1.94 | 2.52 | -0.01 | 0.03 | 0.02 | 1.954 | 0.556 | 42.25 | 13.6 |
| 7.6 | 3.50 | 3.41 | 3.09 | 0.14 | -0.18 | -0.17 | 2.01 | 1.91 | 2.42 | 0.00 | -0.06 | -0.06 | 1.908 | 0.554 | 42.66 | 13.0 |
| 7.7 | 3.64 | 3.47 | 3.01 | 0.21 | -0.15 | -0.12 | 1.87 | 1.99 | 2.42 | -0.10 | -0.13 | -0.07 | 1.916 | 0.546 | 42.60 | 13.0 |
| 7.8 | 3.68 | 3.34 | 2.91 | 0.39 | -0.06 | -0.13 | 2.15 | 2.10 | 2.34 | 0.10 | -0.16 | -0.02 | 1.909 | 0.576 | 45.56 | 13.2 |
| 7.9 | 3.40 | 3.23 | 2.89 | 0.14 | -0.04 | -0.24 | 2.21 | 2.04 | 2.26 | 0.31 | -0.11 | -0.10 | 1.874 | 0.579 | 46.37 | 12.8 |
| 8.0 | 3.32 | 3.29 | 2.85 | -0.03 | -0.03 | -0.11 | 2.06 | 1.98 | 2.28 | 0.16 | -0.15 | -0.26 | 1.863 | 0.565 | 45.85 | 12.5 |
| 8.1 | 3.39 | 3.30 | 2.74 | 0.01 | 0.05 | 0.02 | 1.97 | 2.04 | 2.08 | 0.06 | -0.15 | -0.19 | 1.856 | 0.547 | 44.93 | 12.3 |
| 8.2 | 3.53 | 3.30 | 2.92 | 0.05 | 0.08 | 0.04 | 2.00 | 2.01 | 1.92 | 0.04 | -0.09 | -0.11 | 1.878 | 0.526 | 43.74 | 12.2 |
| 8.3 | 3.57 | 3.40 | 3.11 | 0.07 | 0.07 | -0.01 | 2.12 | 2.04 | 1.93 | 0.07 | -0.04 | -0.07 | 1.910 | 0.532 | 44.71 | 12.7 |
| 8.4 | 3.60 | 3.46 | 3.28 | 0.03 | 0.03 | -0.02 | 2.20 | 2.13 | 2.04 | 0.09 | -0.02 | -0.13 | 1.935 | 0.548 | 46.64 | 13.2 |
| 8.5 | 3.60 | 3.50 | 3.38 | -0.01 | 0.00 | 0.03 | 2.32 | 2.24 | 2.23 | 0.03 | -0.05 | -0.15 | 1.957 | 0.578 | 49.83 | 13.8 |
| 8.6 | 3.60 | 3.52 | 3.38 | 0.07 | 0.04 | 0.10 | 2.37 | 2.36 | 2.41 | -0.03 | -0.07 | -0.13 | 1.966 | 0.606 | 52.83 | 14.2 |
| 8.7 | 3.69 | 3.51 | 3.35 | 0.12 | 0.03 | 0.11 | 2.52 | 2.50 | 2.63 | 0.07 | -0.02 | -0.04 | 1.983 | 0.643 | 56.69 | 14.8 |
| 8.8 | 3.59 | 3.48 | 3.22 | 0.02 | -0.02 | 0.03 | 2.76 | 2.67 | 2.78 | 0.08 | -0.06 | -0.01 | 1.977 | 0.692 | 61.69 | 15.4 |
| 8.9 | 3.51 | 3.35 | 3.12 | 0.07 | 0.02 | 0.00 | 2.83 | 2.83 | 2.91 | 0.02 | -0.11 | -0.09 | 1.963 | 0.728 | 65.69 | 15.7 |
| 9.0 | 3.44 | 3.21 | 2.92 | 0.08 | 0.10 | 0.10 | 3.02 | 2.89 | 3.01 | 0.08 | -0.12 | -0.14 | 1.942 | 0.765 | 69.77 | 16.0 |
| 9.1 | 3.22 | 3.11 | 2.75 | 0.07 | 0.12 | 0.19 | 3.14 | 2.93 | 3.00 | 0.08 | -0.05 | -0.05 | 1.911 | 0.791 | 72.95 | 16.0 |
| 9.2 | 3.05 | 3.03 | 2.64 | 0.09 | 0.12 | 0.16 | 3.11 | 2.95 | 2.95 | 0.13 | -0.04 | 0.05 | 1.882 | 0.798 | 74.43 | 15.8 |
| 9.3 | 3.00 | 2.98 | 2.61 | -0.02 | 0.16 | 0.10 | 3.07 | 3.02 | 2.96 | 0.18 | 0.01 | 0.08 | 1.874 | 0.805 | 75.88 | 15.9 |
| 9.4 | 3.00 | 2.86 | 2.48 | -0.09 | 0.11 | 0.07 | 3.13 | 3.08 | 3.01 | 0.08 | 0.10 | 0.08 | 1.862 | 0.826 | 78.73 | 16.1 |
| 9.5 | 2.93 | 2.79 | 2.38 | -0.01 | 0.03 | 0.03 | 3.27 | 3.09 | 2.94 | 0.02 | 0.10 | 0.10 | 1.845 | 0.840 | 80.87 | 16.1 |
| 9.6 | 2.77 | 2.73 | 2.36 | -0.01 | -0.02 | -0.01 | 3.36 | 3.16 | 2.93 | 0.09 | 0.06 | 0.06 | 1.832 | 0.860 | 83.64 | 16.3 |
| 9.7 | 2.58 | 2.60 | 2.31 | -0.06 | -0.02 | 0.02 | 3.37 | 3.21 | 2.95 | 0.06 | -0.01 | 0.02 | 1.808 | 0.879 | 86.38 | 16.5 |
| 9.8 | 2.45 | 2.50 | 2.22 | -0.06 | 0.03 | 0.05 | 3.31 | 3.21 | 2.99 | 0.02 | -0.04 | 0.07 | 1.783 | 0.888 | 88.24 | 16.4 |
| 9.9 | 2.45 | 2.41 | 2.08 | -0.05 | 0.06 | -0.02 | 3.23 | 3.21 | 2.94 | -0.03 | -0.01 | 0.10 | 1.761 | 0.888 | 89.13 | 16.3 |
| 10.0 | 2.48 | 2.36 | 2.06 | 0.02 | 0.05 | -0.06 | 3.32 | 3.21 | 2.83 | -0.04 | 0.01 | 0.02 | 1.757 | 0.888 | 89.96 | 16.2 |
| 10.1 | 2.40 | 2.31 | 2.11 | 0.03 | 0.08 | -0.01 | 3.48 | 3.25 | 2.86 | -0.01 | 0.01 | -0.02 | 1.760 | 0.908 | 92.98 | 16.6 |
| 10.2 | 2.18 | 2.22 | 2.03 | 0.06 | 0.08 | 0.06 | 3.61 | 3.33 | 2.91 | -0.02 | 0.06 | 0.00 | 1.741 | 0.942 | 97.41 | 17.1 |
| 10.3 | 1.95 | 2.05 | 1.97 | 0.08 | 0.03 | 0.08 | 3.61 | 3.39 | 2.87 | 0.04 | 0.07 | 0.08 | 1.708 | 0.963 | 100.55 | 17.3 |
| 10.4 | 1.70 | 1.88 | 1.94 | 0.04 | 0.01 | 0.00 | 3.56 | 3.34 | 2.87 | 0.07 | 0.05 | 0.14 | 1.670 | 0.974 | 102.67 | 17.3 |
| 10.5 | 1.51 | 1.79 | 1.91 | 0.02 | 0.01 | -0.09 | 3.36 | 3.28 | 2.87 | 0.05 | 0.04 | 0.09 | 1.635 | 0.969 | 103.11 | 17.1 |
| 10.6 | 1.53 | 1.70 | 1.87 | 0.05 | 0.02 | -0.07 | 3.19 | 3.21 | 2.89 | 0.06 | 0.03 | 0.03 | 1.617 | 0.957 | 102.84 | 16.7 |
| 10.7 | 1.51 | 1.66 | 1.83 | 0.02 | 0.05 | -0.05 | 3.18 | 3.16 | 2.93 | 0.10 | 0.04 | 0.02 | 1.608 | 0.960 | 104.12 | 16.7 |
| 10.8 | 1.42 | 1.61 | 1.70 | -0.02 | 0.03 | -0.04 | 3.13 | 3.15 | 2.97 | 0.07 | 0.08 | 0.01 | 1.588 | 0.971 | 106.34 | 16.9 |
| 10.9 | 1.36 | 1.50 | 1.60 | 0.00 | -0.02 | -0.05 | 3.01 | 3.12 | 2.88 | 0.06 | 0.07 | 0.02 | 1.556 | 0.966 | 106.68 | 16.6 |
| 11.0 | 1.41 | 1.49 | 1.62 | 0.00 | -0.01 | -0.05 | 2.94 | 3.05 | 2.86 | 0.09 | 0.03 | -0.02 | 1.553 | 0.949 | 105.86 | 16.3 |
| 11.1 | 1.40 | 1.43 | 1.55 | -0.05 | 0.01 | -0.01 | 2.99 | 3.12 | 2.92 | 0.07 | 0.05 | -0.01 | 1.550 | 0.971 | 109.20 | 16.7 |
| 11.2 | 1.30 | 1.29 | 1.43 | -0.04 | -0.01 | -0.01 | 2.97 | 3.01 | 2.89 | 0.03 | 0.06 | 0.02 | 1.514 | 0.977 | 110.88 | 16.8 |
| 11.3 | 1.25 | 1.32 | 1.36 | 0.01 | -0.03 | -0.03 | 2.91 | 2.96 | 2.84 | 0.03 | 0.04 | 0.02 | 1.499 | 0.968 | 110.82 | 16.5 |
| 11.4 | 1.22 | 1.25 | 1.28 | 0.00 | -0.02 | -0.02 | 2.89 | 3.01 | 2.79 | 0.10 | 0.02 | 0.00 | 1.484 | 0.976 | 112.82 | 16.7 |
| 11.5 | 1.12 | 1.11 | 1.20 | -0.08 | -0.01 | 0.01 | 2.84 | 2.96 | 2.70 | 0.09 | 0.01 | 0.02 | 1.449 | 0.978 | 113.96 | 16.6 |
| 11.6 | 1.12 | 1.03 | 1.18 | -0.08 | 0.01 | -0.03 | 2.72 | 2.85 | 2.59 | 0.02 | 0.01 | 0.07 | 1.423 | 0.956 | 112.41 | 16.1 |
| 11.7 | 1.14 | 1.00 | 1.23 | -0.05 | 0.02 | -0.10 | 2.71 | 2.75 | 2.49 | 0.02 | 0.03 | 0.04 | 1.415 | 0.937 | 111.10 | 15.7 |
| 11.8 | 1.12 | 1.02 | 1.30 | -0.04 | 0.01 | -0.09 | 2.71 | 2.68 | 2.51 | 0.04 | 0.06 | -0.04 | 1.418 | 0.929 | 111.15 | 15.5 |
| 11.9 | 1.03 | 0.97 | 1.23 | -0.06 | -0.01 | -0.05 | 2.70 | 2.67 | 2.53 | 0.05 | 0.06 | -0.04 | 1.401 | 0.940 | 113.39 | 15.7 |
| 12.0 | 1.00 | 0.94 | 1.24 | -0.11 | -0.02 | -0.04 | 2.60 | 2.53 | 2.45 | 0.03 | 0.06 | -0.04 | 1.378 | 0.917 | 111.47 | 15.2 |
| 12.1 | 1.01 | 1.02 | 1.29 | -0.10 | -0.04 | -0.04 | 2.56 | 2.48 | 2.48 | -0.03 | 0.05 | -0.04 | 1.387 | 0.904 | 110.84 | 14.9 |
| 12.2 | 0.98 | 1.01 | 1.25 | -0.06 | -0.05 | -0.05 | 2.53 | 2.48 | 2.51 | -0.04 | 0.04 | -0.05 | 1.380 | 0.908 | 112.25 | 15.0 |
| 12.3 | 0.99 | 1.02 | 1.23 | -0.07 | -0.06 | -0.02 | 2.47 | 2.42 | 2.48 | -0.02 | 0.02 | -0.09 | 1.371 | 0.895 | 111.61 | 14.7 |
| 12.4 | 1.02 | 1.07 | 1.21 | -0.10 | -0.05 | 0.02 | 2.46 | 2.42 | 2.49 | -0.07 | -0.02 | -0.06 | 1.377 | 0.893 | 112.17 | 14.6 |
| 12.5 | 0.99 | 1.05 | 1.19 | -0.05 | -0.02 | 0.01 | 2.47 | 2.45 | 2.50 | -0.12 | -0.02 | -0.06 | 1.375 | 0.900 | 114.08 | 14.8 |
| 13.0 | 0.88 | 0.96 | 1.16 | 0.05 | -0.02 | 0.02 | 2.35 | 2.41 | 2.36 | -0.08 | 0.02 | 0.00 | 1.337 | 0.888 | 116.94 | 14.5 |
| 13.5 | 0.89 | 0.88 | 1.05 | 0.07 | -0.04 | 0.01 | 2.26 | 2.34 | 2.47 | 0.04 | 0.01 | -0.01 | 1.319 | 0.893 | 122.20 | 14.6 |
| 14.0 | 1.01 | 0.99 | 1.01 | 0.06 | -0.06 | -0.03 | 2.54 | 2.37 | 2.80 | 0.10 | 0.05 | 0.08 | 1.372 | 0.938 | 133.07 | 15.6 |
| 14.5 | 0.59 | 0.50 | 0.37 | -0.04 | -0.03 | -0.06 | 2.41 | 2.61 | 2.60 | 0.07 | -0.06 | 0.02 | 1.240 | 1.025 | 150.71 | 18.3 |
| 15.0 | 0.56 | 0.34 | 0.21 | -0.09 | -0.02 | 0.03 | 2.41 | 2.36 | 2.30 | -0.04 | -0.05 | -0.01 | 1.174 | 1.004 | 152.57 | 18.2 |
| 15.5 | 0.06 | 0.08 | 0.20 | -0.04 | 0.01 | 0.01 | 2.36 | 2.41 | 2.11 | -0.03 | -0.04 | 0.02 | 1.097 | 1.045 | 164.25 | 20.1 |
| 16.0 | -0.09 | -0.16 | 0.05 | 0.04 | 0.05 | -0.05 | 2.24 | 2.03 | 2.07 | -0.08 | 0.01 | -0.07 | 1.011 | 1.044 | 169.36 | 21.3 |
| 16.5 | -0.21 | -0.23 | -0.10 | 0.00 | -0.04 | 0.01 | 1.73 | 1.67 | 1.75 | 0.03 | 0.02 | 0.01 | 0.879 | 0.976 | 163.27 | 21.6 |
| 17.0 | -0.12 | -0.10 | -0.08 | 0.00 | -0.01 | 0.01 | 1.51 | 1.38 | 1.55 | -0.02 | -0.04 | -0.03 | 0.833 | 0.890 | 153.28 | 19.8 |
| 17.5 | -0.06 | -0.01 | -0.01 | 0.02 | 0.06 | 0.01 | 1.30 | 1.25 | 1.39 | -0.03 | -0.01 | -0.02 | 0.801 | 0.818 | 145.05 | 18.1 |
| 18.0 | 0.09 | 0.12 | 0.02 | 0.03 | 0.01 | 0.01 | 1.20 | 1.18 | 1.28 | 0.01 | 0.01 | -0.03 | 0.806 | 0.758 | 138.24 | 15.9 |
| 18.5 | 0.14 | 0.19 | 0.07 | 0.03 | 0.02 | 0.03 | 1.27 | 1.29 | 1.30 | 0.02 | 0.05 | -0.03 | 0.846 | 0.761 | 142.76 | 15.2 |
| 19.0 | 0.01 | 0.07 | -0.01 | -0.05 | -0.05 | 0.02 | 1.43 | 1.43 | 1.39 | 0.07 | 0.03 | 0.02 | 0.849 | 0.834 | 160.68 | 17.5 |
| 19.5 | -0.13 | -0.20 | -0.16 | -0.04 | -0.01 | 0.03 | 1.19 | 1.23 | 1.20 | -0.02 | -0.02 | 0.02 | 0.728 | 0.832 | 164.40 | 20.9 |
| 20.0 | -0.19 | -0.18 | -0.17 | -0.01 | -0.01 | 0.00 | 1.06 | 1.03 | 1.03 | 0.00 | 0.00 | 0.02 | 0.660 | 0.787 | 159.59 | 21.8 |
| 20.5 | -0.19 | -0.19 | -0.14 | 0.01 | 0.00 | -0.02 | 0.88 | 0.84 | 0.86 | -0.02 | -0.03 | 0.01 | 0.595 | 0.726 | 150.86 | 22.5 |
| 21.0 | -0.14 | -0.12 | -0.13 | 0.01 | 0.00 | 0.00 | 0.73 | 0.75 | 0.77 | 0.00 | 0.00 | 0.01 | 0.560 | 0.668 | 142.25 | 22.2 |
| 21.5 | -0.08 | -0.08 | -0.12 | 0.00 | 0.00 | -0.01 | 0.64 | 0.65 | 0.66 | 0.00 | -0.01 | 0.00 | 0.531 | 0.613 | 133.58 | 21.9 |
| 22.0 | -0.06 | -0.02 | -0.04 | -0.01 | 0.00 | 0.00 | 0.56 | 0.57 | 0.56 | 0.00 | -0.02 | 0.00 | 0.512 | 0.551 | 122.80 | 20.9 |
| 22.5 | -0.01 | 0.01 | 0.00 | 0.00 | 0.00 | -0.01 | 0.48 | 0.50 | 0.48 | -0.01 | 0.00 | 0.00 | 0.494 | 0.494 | 112.69 | 20.2 |
| 23.0 | 0.08 | 0.07 | 0.07 | -0.01 | 0.01 | -0.01 | 0.45 | 0.46 | 0.46 | -0.01 | -0.01 | 0.00 | 0.516 | 0.440 | 102.58 | 17.2 |
| 23.5 | 0.12 | 0.09 | 0.09 | 0.00 | 0.01 | 0.00 | 0.39 | 0.41 | 0.40 | 0.00 | 0.00 | 0.00 | 0.504 | 0.397 | 94.58 | 16.7 |

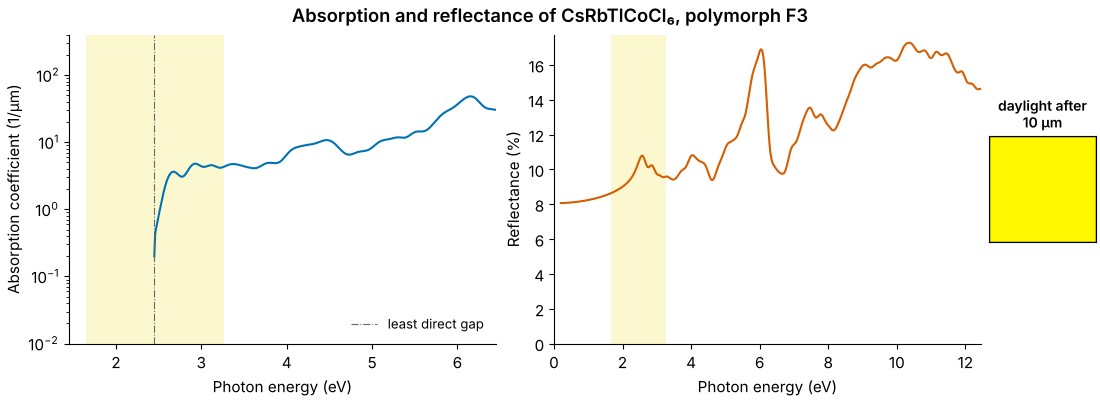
Ordering F3-1 (P1). The absorption coefficient of the mean permittivity (left), and the reflectance face on as a mean over polarisations, smoothed by 0.05 eV (middle), moved up by 0.65 eV to HSE06's gap. Yellow marks the visible range. The square is the colour of daylight after 10 µm of the crystal, with no loss to reflection.

Daylight that has passed 10 µm of the crystal has the CIELAB coordinates L* 96, a* -16, b* 134, which is yellow. With no shift it has L* 1, a* 5, b* 1, which is black. Daylight and the eye are the CIE's standards, D65 and the observer of 1931.

These are the most prominent peaks of the mean ε₂ between bands below 12 eV, after smoothing by 0.1 eV. The shares are those of the transitions within 0.25 eV of each, by the shells on which they start and end.

| Energy (eV) | ε₂ | Largest shares |
| --- | --- | --- |
| 2.98 | 0.55 | Co d → Tl s 30%, Cl p → Tl s 20% and Co d → Cl p 19% |
| 4.38 | 0.85 | Cl p → Tl s 39%, Cl p → Cl p 25% and Co d → Co d 11% |
| 6.10 | 2.70 | Cl p → Tl s 21%, Cl p → Cl p 16% and Cl p → Co d 12% |
| 10.28 | 3.27 | Cl p → Cs d 22%, Cl p → Cl p 10% and Cl p → Rb d 10% |

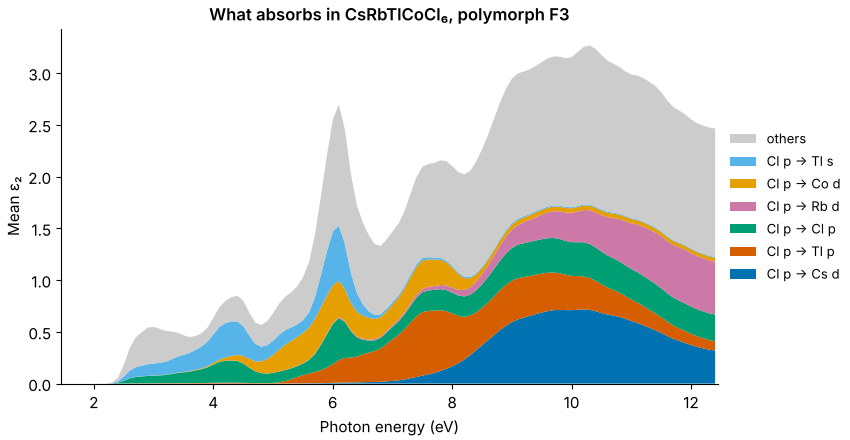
Ordering F3-1 (P1). The mean ε₂, moved up by 0.65 eV to HSE06's gap, smoothed by 0.1 eV and split by the shells on which its transitions start and end. The shares are those at the coarser mesh's points, by the states' weights in the atoms' spheres.

#### Energy loss and films

A fast electron loses energy in proportion to −Im(1/ε), which peaks at a plasmon, where ε₁ passes through zero. A peak at which ε₁ stays far from zero comes from transitions between bands, and the main plasmon can lie above the range shown. Local fields, which are left out, move such peaks, and transitions above 30 eV count here only by their static part. The curve is highest near the end of its range, and isn't reliable there, since local fields can damp such a rise strongly and the calculated bands are running out.

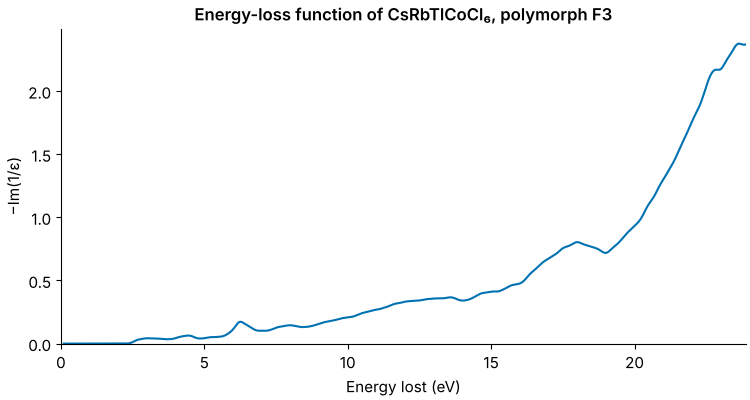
Ordering F3-1 (P1). The loss function of the mean permittivity, as fast electrons would see it at small angles, moved up by 0.65 eV to HSE06's gap, smoothed by 0.1 eV.

A free-standing film of thickness d passes the share |(1 − r²) e^(iδ) / (1 − r² e^(2iδ))|² of the light, with r = (√ε − 1)/(√ε + 1) and δ = 2π √ε d/λ. The table gives it in %, for the mean permittivity.

| Wavelength (nm) | 50 nm | 200 nm | 1000 nm |
| --- | --- | --- | --- |
| 193 | 19.4 | 0.2 | 0.0 |
| 248 | 56.4 | 15.0 | 0.0 |
| 355 | 57.7 | 36.0 | 1.0 |
| 405 | 56.9 | 36.6 | 1.0 |
| 486 | 61.7 | 51.8 | 15.5 |
| 589 | 76.1 | 80.1 | 74.2 |
| 656 | 79.6 | 94.0 | 73.7 |
| 1064 | 90.7 | 78.0 | 73.5 |
| 1550 | 95.3 | 72.3 | 78.1 |
| 2500 | 98.1 | 80.9 | 73.1 |

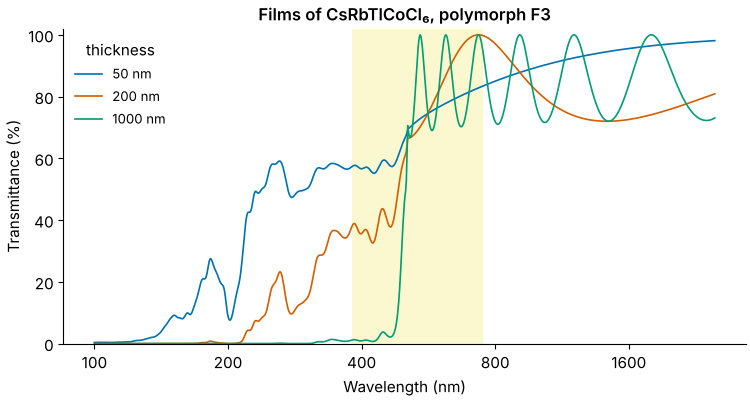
Ordering F3-1 (P1). The transmittance of free-standing films of fine grains, with their interference fringes, moved up by 0.65 eV to HSE06's gap. Yellow marks the visible range.

#### Refractive index

Under the gap the principal indices are the roots of the tensor's eigenvalues, and the birefringence is the greatest less the least. The lattice's part, which lowers the index in the infrared, is left out.

| Wavelength (nm) | Least | Middle | Greatest | Mean | Birefringence |
| --- | --- | --- | --- | --- | --- |
| 589 | 1.842 | 1.863 | 1.901 | 1.868 | 0.059 |
| 656 | 1.825 | 1.844 | 1.874 | 1.848 | 0.050 |
| 1064 | 1.792 | 1.809 | 1.829 | 1.810 | 0.037 |
| 1550 | 1.783 | 1.800 | 1.818 | 1.801 | 0.035 |
| 2500 | 1.779 | 1.796 | 1.812 | 1.796 | 0.033 |
| 5000 | 1.777 | 1.794 | 1.810 | 1.793 | 0.033 |

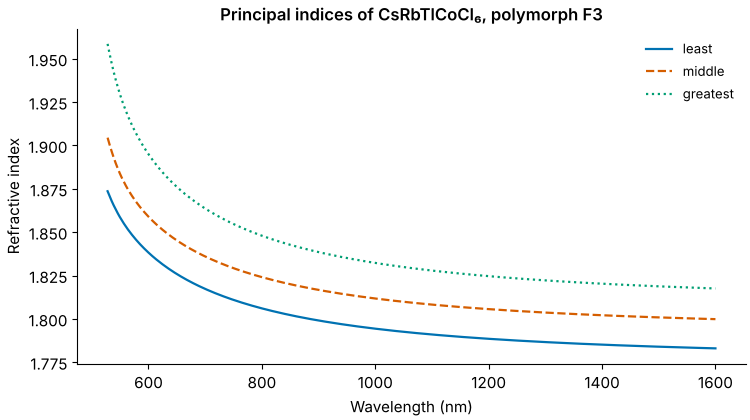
Ordering F3-1 (P1). The three principal refractive indices where the crystal doesn't absorb by direct transitions, moved up by 0.65 eV to HSE06's gap. The lattice's part is left out.

Up to 1.84 eV the mean permittivity fits Sellmeier's form n² = 2.6044 + 0.6098 λ²/(λ² − 0.10575), with λ in µm, and misses by 1.9e-04 as a root mean square. From it come the group index, n − λ dn/dλ, and the dispersion of the group velocity, λ³/(2πc²) d²n/dλ². The lattice's part, which turns the dispersion negative in the infrared, is left out.

| Wavelength (nm) | Index | Group index | Dispersion (fs²/mm) |
| --- | --- | --- | --- |
| 1064 | 1.810 | 1.849 | 245 |
| 1550 | 1.801 | 1.817 | 142 |
| 2500 | 1.796 | 1.802 | 81 |

#### As a solar absorber

A film of thickness d with a mirror behind it absorbs the share 1 − exp(−2αd) of each energy in the standard spectrum AM1.5G (ASTM G173, 1000 W/m²), which gives its short-circuit current J. Its dark current is taken as the emission of a perfect absorber with its gap of 2.4489 eV, without spin–orbit coupling, at 300 K: J₀ = 2πq (kT)³ (x² + 2x + 2) exp(−x)/(h³c²) = 1.82e-35 mA/cm², with q the electron's charge and x the gap over kT. So a weak edge lowers the current, and isn't allowed to raise the open-circuit voltage, V = kT ln(J/J₀ + 1)/q. The efficiency is the greatest power on the diode's curve, J × V × the fill factor, over the sunlight's. All the sunlight above the gap would give 6.8 mA/cm² and 13.5%, which is Shockley and Queisser's limit. Defects, reflection and transport are left out.

| Thickness (nm) | J (mA/cm²) | Share of the light above the gap (%) | V (V) | Fill factor | Efficiency (%) |
| --- | --- | --- | --- | --- | --- |
| 50 | 1.85 | 27 | 2.084 | 0.934 | 3.6 |
| 100 | 3.13 | 46 | 2.097 | 0.934 | 6.1 |
| 200 | 4.65 | 68 | 2.108 | 0.934 | 9.2 |
| 500 | 6.10 | 89 | 2.115 | 0.935 | 12.0 |
| 1000 | 6.55 | 96 | 2.117 | 0.935 | 12.9 |
| 2000 | 6.76 | 99 | 2.117 | 0.935 | 13.4 |
| 5000 | 6.85 | 100 | 2.118 | 0.935 | 13.6 |

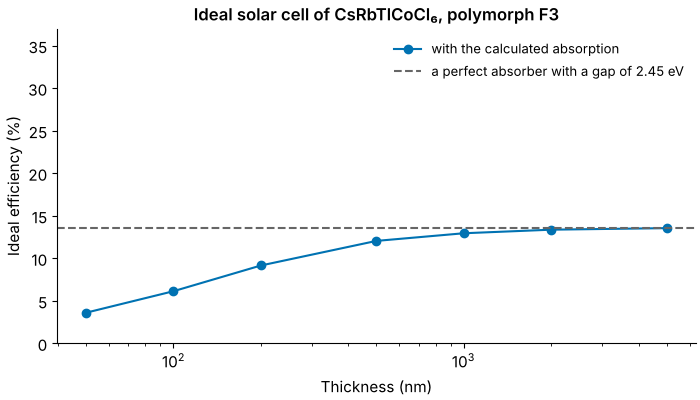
Ordering F3-1 (P1). An ideal solar cell's efficiency against the film's thickness, with two passes of the light and a perfect absorber's dark current.

#### Error bars

Each value was found again from the coarser mesh's spectrum, and with the gap raised by its own error bar. Its error bar is the root of the sum of the two changes' squares. That covers the sampling of the Brillouin zone alone. The last column has each value with r²SCAN+rVV10+U's own gap, and so shows how much it hangs on the functional. Neither covers excitons, local fields or the lattice's motion.

|  | Finer mesh | Coarser mesh | Gap raised by its error bar | ± | Shifted by 0.87 eV | With no shift |
| --- | --- | --- | --- | --- | --- | --- |
| Mean electronic permittivity after the shift | 3.214 | 3.219 | 3.194 | 0.021 | 3.159 | 3.410 |
| Least principal permittivity | 3.155 | 3.165 | 3.136 | 0.021 | 3.103 | 3.338 |
| Greatest principal permittivity | 3.273 | 3.260 | 3.251 | 0.025 | 3.213 | 3.485 |
| Mean index at 589 nm | 1.8684 | 1.8694 | 1.8569 | 0.0115 | 1.8385 | – |
| Birefringence at 589 nm without local fields | 0.0588 | 0.0538 | 0.0548 | 0.0065 | 0.0492 | – |
| Energy at which absorption first reaches 1 per µm (eV) | 2.515 | 2.462 | 2.588 | 0.090 | 2.724 | 1.883 |
| Absorption 0.5 eV above the least direct gap (1/µm) | 4.73 | 3.29 | 4.86 | 1.44 | 5.10 | 3.64 |
| Absorption 1 eV above the least direct gap (1/µm) | 4.56 | 4.35 | 4.67 | 0.23 | 4.86 | 3.65 |
| Ideal solar efficiency of a 500 nm film (%) | 12.05 | 12.30 | 10.71 | 1.36 | 8.34 | 23.77 |
| Ideal solar efficiency of a 2 µm film (%) | 13.37 | 13.53 | 11.88 | 1.49 | 9.31 | 26.77 |
| Solar limit of a perfect absorber with the same gap (%) | 13.55 | 13.55 | 12.08 | 1.47 | 9.49 | 27.25 |
| Reflectance at 589 nm (%) | 9.17 | 9.18 | 9.00 | 0.17 | 8.73 | 10.39 |

The error bar of HSE06's gaps is the 0.0759 eV between its two meshes, and covers the mesh alone.

### Ordering F3-6 (P1)

#### Set-up

The cell has 40 atoms, and these vectors in Å, which fix the axes x, y and z and all fractional coordinates: a₁ = (7.2694, 0.0000, 0.0000); a₂ = (0.1359, 12.7805, 0.0000); a₃ = (0.5650, 4.2091, 12.9479). The ground state is that of r²SCAN+rVV10 in VASP, at 600 eV on a 3×2×2 mesh, with 368 valence electrons. A Hubbard U − J of 2.2 eV on the d shell of Co is added, as calculated in VASP for this composition, chosen within the range tried to match HSE06's moment, and the structure is kept as it was relaxed, without a U and with the relaxation's own spins. The spins are parallel, as in the relaxation, which need not be the lowest order.

```
       N       E                     dE             d eps       ncg     rms          rms(c)
DAV:   1     0.522544819984E+04    0.52254E+04   -0.17450E+05 13470   0.195E+03
DAV:   2     0.596786359774E+03   -0.46287E+04   -0.43650E+04 11985   0.761E+02
DAV:   3    -0.544395456544E+03   -0.11412E+04   -0.10718E+04 14880   0.408E+02
DAV:   4    -0.735758104508E+03   -0.19136E+03   -0.18695E+03 15360   0.202E+02
DAV:   5    -0.760652887419E+03   -0.24895E+02   -0.24474E+02 15360   0.905E+01
DAV:   6    -0.765291526213E+03   -0.46386E+01   -0.45733E+01 15360   0.351E+01    0.690E+02
DAV:   7    -0.628862786409E+03    0.13643E+03   -0.34281E+02 13725   0.193E+02    0.381E+01
DAV:   8    -0.633061024171E+03   -0.41982E+01   -0.65540E+01 14565   0.150E+02    0.512E+01
DAV:   9    -0.630100775209E+03    0.29602E+01   -0.54274E+01 14490   0.868E+01    0.104E+02
DAV:  10    -0.628500615009E+03    0.16002E+01   -0.48404E+00 14820   0.350E+01    0.103E+02
DAV:  11    -0.629305647642E+03   -0.80503E+00   -0.89687E+00 15360   0.221E+01    0.106E+02
DAV:  12    -0.629515993784E+03   -0.21035E+00   -0.41541E+00 14610   0.161E+01    0.100E+02
DAV:  13    -0.630057598211E+03   -0.54160E+00   -0.45976E-01 14775   0.597E+00    0.992E+01
DAV:  14    -0.631362564358E+03   -0.13050E+01   -0.62466E-01 14775   0.161E+01    0.834E+01
DAV:  15    -0.631494488995E+03   -0.13192E+00   -0.31105E+00 14775   0.377E+01    0.160E+01
DAV:  16    -0.631864045476E+03   -0.36956E+00   -0.21667E+00 15210   0.195E+01    0.440E+01
DAV:  17    -0.631862905378E+03    0.11401E-02   -0.65368E-01 14985   0.477E+00    0.536E+01
DAV:  18    -0.632030305302E+03   -0.16740E+00   -0.11630E-01 15105   0.829E+00    0.476E+01
DAV:  19    -0.632134114979E+03   -0.10381E+00   -0.14438E-01 15165   0.875E+00    0.315E+01
DAV:  20    -0.632200739659E+03   -0.66625E-01   -0.17096E-01 15360   0.679E+00    0.768E+00
DAV:  21    -0.632213102486E+03   -0.12363E-01   -0.10158E-01 15360   0.535E+00    0.417E+00
DAV:  22    -0.632169933092E+03    0.43169E-01   -0.81649E-02 15240   0.515E+00    0.990E+00
DAV:  23    -0.632205353434E+03   -0.35420E-01   -0.43454E-02 15315   0.474E+00    0.701E+00
DAV:  24    -0.632239207998E+03   -0.33855E-01   -0.46820E-02 15345   0.631E+00    0.321E+00
DAV:  25    -0.632253623541E+03   -0.14416E-01   -0.53111E-02 15240   0.641E+00    0.104E+00
DAV:  26    -0.632259355771E+03   -0.57322E-02   -0.26103E-02 15195   0.265E+00    0.146E+00
DAV:  27    -0.632261850391E+03   -0.24946E-02   -0.60599E-03 15120   0.836E-01    0.160E+00
DAV:  28    -0.632263940560E+03   -0.20902E-02   -0.18447E-03 14955   0.121E+00    0.135E+00
DAV:  29    -0.632266978083E+03   -0.30375E-02   -0.10390E-02 15285   0.348E+00    0.117E+00
DAV:  30    -0.632268630925E+03   -0.16528E-02   -0.80187E-03 14775   0.748E-01    0.149E+00
DAV:  31    -0.632269196107E+03   -0.56518E-03   -0.88811E-04 14580   0.428E-01    0.143E+00
DAV:  32    -0.632269890139E+03   -0.69403E-03   -0.10736E-03 13605   0.794E-01    0.643E-01
DAV:  33    -0.632270252393E+03   -0.36225E-03   -0.71727E-04 14010   0.386E-01    0.364E-01
DAV:  34    -0.632270433401E+03   -0.18101E-03   -0.12061E-04  9345   0.201E-01    0.335E-01
DAV:  35    -0.632271050159E+03   -0.61676E-03   -0.66702E-04 12840   0.813E-01    0.134E-01
DAV:  36    -0.632271512289E+03   -0.46213E-03   -0.84026E-04 13815   0.541E-01    0.184E-01
DAV:  37    -0.632271749513E+03   -0.23722E-03   -0.97337E-05  9975   0.187E-01    0.159E-01
DAV:  38    -0.632272122878E+03   -0.37336E-03   -0.22858E-04 10155   0.326E-01    0.128E-01
DAV:  39    -0.632272605465E+03   -0.48259E-03   -0.54219E-04 12855   0.502E-01    0.159E-01
DAV:  40    -0.632273109052E+03   -0.50359E-03   -0.63819E-04 12810   0.559E-01    0.211E-01
DAV:  41    -0.632273621966E+03   -0.51291E-03   -0.97376E-04 13410   0.714E-01    0.120E-01
DAV:  42    -0.632274031203E+03   -0.40924E-03   -0.88008E-04 13125   0.567E-01    0.210E-01
DAV:  43    -0.632274325461E+03   -0.29426E-03   -0.33919E-04 11160   0.376E-01    0.464E-01
DAV:  44    -0.632274511190E+03   -0.18573E-03   -0.29289E-04 11535   0.421E-01    0.272E-01
DAV:  45    -0.632274655561E+03   -0.14437E-03   -0.29313E-04 11400   0.325E-01    0.186E-01
DAV:  46    -0.632274717893E+03   -0.62332E-04   -0.70718E-05  8730   0.954E-02    0.166E-01
DAV:  47    -0.632274815073E+03   -0.97179E-04   -0.23124E-04 10110   0.336E-01    0.189E-01
DAV:  48    -0.632274909431E+03   -0.94358E-04   -0.21642E-04 10605   0.296E-01    0.165E-01
DAV:  49    -0.632274974472E+03   -0.65041E-04   -0.12267E-04  8790   0.192E-01    0.153E-01
DAV:  50    -0.632275020711E+03   -0.46239E-04   -0.80461E-05  8490   0.170E-01    0.644E-02
DAV:  51    -0.632275064945E+03   -0.44233E-04   -0.26199E-04 10680   0.302E-01    0.751E-02
DAV:  52    -0.632275117192E+03   -0.52247E-04   -0.24913E-04 10695   0.277E-01    0.895E-02
DAV:  53    -0.632275161182E+03   -0.43990E-04   -0.59112E-05  8565   0.757E-02    0.839E-02
DAV:  54    -0.632275178862E+03   -0.17680E-04   -0.31620E-05  6540   0.118E-01    0.555E-02
DAV:  55    -0.632275198856E+03   -0.19995E-04   -0.80814E-05  7995   0.158E-01    0.276E-02
DAV:  56    -0.632275219037E+03   -0.20181E-04   -0.65070E-05  7905   0.148E-01    0.491E-02
DAV:  57    -0.632275235859E+03   -0.16821E-04   -0.74932E-05  7995   0.153E-01    0.892E-02
DAV:  58    -0.632275245948E+03   -0.10089E-04   -0.98591E-05  7935   0.139E-01
   1 F= -.63227525E+03 E0= -.63227525E+03  d E =-.156702E-16  mag=    12.0001
```

Its density was then held while many empty bands were found on other meshes. ε₂ is the sum of the squared dipoles of all the vertical transitions at each energy, broadened by Gaussians of 0.1 eV, since tetrahedra need too much memory in so large a cell. This treats electrons and holes as independent, so it has no excitons, no local fields and no transitions that need a phonon. These are the optical run's main settings.

```
ENCUT = 600
NBANDS = 523
ISMEAR = 0
SIGMA = 0.1
ISPIN = 2
LDAU = True
LDAUL = -1 2 -1 -1 -1
LDAUU = 0.0 2.2 0.0 0.0 0.0
METAGGA = R2SCAN
LUSE_VDW = True
BPARAM = 11.95
CPARAM = 0.0093
ICHARG = 11
LOPTICS = True
OMEGAMAX = 120
NEDOS = 12001
CSHIFT = 1e-06
```

#### Convergence

On the 2×1×1 mesh VASP's real part begins with the static tensor:

```
  frequency dependent      REAL DIELECTRIC FUNCTION (independent particle, no local field effects) density-density
     E(ev)        X           Y           Z
    0.000000    3.351844    3.333369    3.391063
```

On the 3×2×2 mesh VASP's real part begins with the static tensor:

```
  frequency dependent      REAL DIELECTRIC FUNCTION (independent particle, no local field effects) density-density
     E(ev)        X           Y           Z
    0.000000    3.331413    3.329780    3.398419
```

| Mesh | Distinct points | Bands | Complete to (eV) | Least direct gap (eV) | ε₁(0) along x | Along y | Along z | Mean |
| --- | --- | --- | --- | --- | --- | --- | --- | --- |
| 2×1×1 | 2 | 540 | 23.34 | 1.920 | 3.352 | 3.333 | 3.391 | 3.358 |
| 3×2×2 | 8 | 540 | 23.29 | 1.912 | 3.331 | 3.329 | 3.398 | 3.353 |

A run is complete up to its top band's lowest level, measured from the valence top. VASP rounds the number of bands up to suit its processors, so two meshes can have unlike numbers. The finer mesh is the one used from here on. As a check, the static limit was also summed directly from the dipoles at the mesh's points, as ε = 1 + (8π e²/V) Σ w r²/ΔE, where r² is the squared dipole as a mean over x, y and z, with e² = 14.400 eV Å, V = 1202.94 Å³ and w each point's weight with its spins. That gives 3.353, against 3.353 from VASP. Up to 21 eV, where both runs are complete, this sum is 3.289 on the coarser mesh and 3.283 on the finer. The table shows how this sum and the oscillator strengths build up with the transitions' energy.

| Up to (eV) | ε₁(0) so far | Electrons' worth of strength |
| --- | --- | --- |
| 2 | 1.001 | 0.00 |
| 3 | 1.107 | 0.56 |
| 4 | 1.225 | 1.86 |
| 5 | 1.325 | 3.66 |
| 6 | 1.546 | 9.49 |
| 7 | 1.730 | 16.33 |
| 8 | 1.909 | 25.16 |
| 9 | 2.135 | 39.43 |
| 10 | 2.349 | 56.26 |
| 12 | 2.661 | 88.86 |
| 14 | 2.898 | 123.84 |
| 16 | 3.083 | 159.91 |
| 18 | 3.185 | 185.50 |
| 20 | 3.261 | 209.17 |
| 22 | 3.300 | 223.82 |
| 24 | 3.322 | 233.81 |
| 26 | 3.334 | 240.52 |
| 28 | 3.340 | 244.59 |
| 30 | 3.345 | 248.01 |
| all | 3.353 | 259.30 |

A complete set of bands would give about the cell's 368 electrons, so 109 are missing, all in transitions above 23.29 eV. One electron's strength at the energy ΔE adds (4π e² ħ²/mV)/ΔE² = 1.15 eV²/ΔE² to the static permittivity. So the permittivity here is too low, by at most 109 × 1.15/23.29² = 0.23, and by less as far as those transitions lie higher.

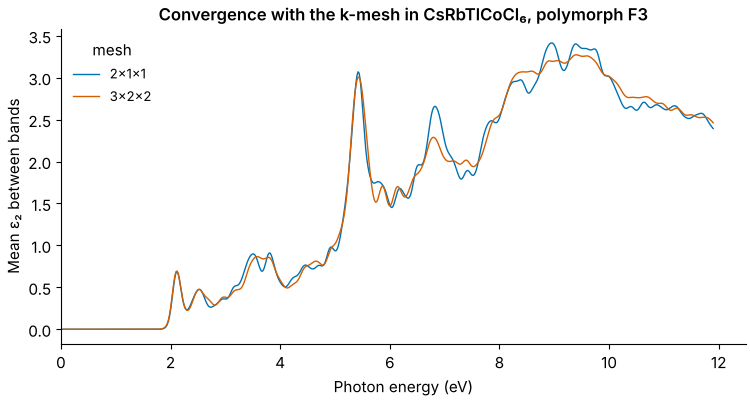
Ordering F3-6 (P1). The mean ε₂ of transitions between bands on each k-mesh, as calculated, with no shift and no further smoothing.

#### The gap

The band edges were sought on the finer mesh and in a further run at the held density, at Γ and at the points where the band edges lay without a U. These are VASP's levels in eV round the gap, where the edges and the least direct gap lie.

```
 spin component 2
 k-point     2 :       0.3333    0.0000    0.0000
  band No.  band energies     occupation
    177       0.5443      1.00000
    178       0.6015      1.00000
    179       2.6095      0.00000
    180       2.6302      0.00000
 spin component 1
 k-point     5 :       0.0000    0.0000    0.5000
  band No.  band energies     occupation
    189       0.1379      1.00000
    190       0.3890      1.00000
    191       2.4971      0.00000
    192       2.6308      0.00000
 spin component 2
 k-point     1 :       0.0000    0.5000    0.5000
  band No.  band energies     occupation
    177       0.5440      1.00000
    178       0.5881      1.00000
    179       2.4997      0.00000
    180       2.6372      0.00000
```

So r²SCAN+rVV10+U has the valence top at (0.333, 0, 0), spin 2 and the conduction bottom at (0, 0, 0.5), spin 1, and its gap is 2.4971 − 0.6015 = 1.896 eV. The least direct gap is 1.912 eV, at (0, 0.5, 0.5), spin 2.

A semilocal functional tends to make gaps too narrow, so the levels were calculated again in the hybrid HSE06, with no U. A gap needs fewer k-points than a spectrum does. It was run at 500 eV on a 2×1×1 mesh, with the points where the band edges lay without a U added at no weight where the mesh lacks them. r²SCAN+U was run first with the same settings and no rVV10, to give the starting orbitals and a gap to compare with.

```
 spin component 1
 k-point     1 :       0.0000    0.0000    0.0000
  band No.  band energies     occupation
    189       0.1291      1.00000
    190       0.3930      1.00000
    191       2.5249      0.00000
    192       2.6378      0.00000
 k-point     2 :       0.5000    0.0000    0.0000
  band No.  band energies     occupation
    189       0.1662      1.00000
    190       0.5579      1.00000
    191       2.6450      0.00000
    192       2.6640      0.00000
 k-point     3 :       0.3333    0.0000    0.0000
  band No.  band energies     occupation
    189       0.1368      1.00000
    190       0.5210      1.00000
    191       2.6251      0.00000
    192       2.6522      0.00000
 k-point     4 :       0.0000    0.5000    0.5000
  band No.  band energies     occupation
    189       0.1477      1.00000
    190       0.4234      1.00000
    191       2.5247      0.00000
    192       2.6600      0.00000
 spin component 2
 k-point     1 :       0.0000    0.0000    0.0000
  band No.  band energies     occupation
    177       0.5513      1.00000
    178       0.5998      1.00000
    179       2.5277      0.00000
    180       2.6327      0.00000
 k-point     2 :       0.5000    0.0000    0.0000
  band No.  band energies     occupation
    177       0.5506      1.00000
    178       0.6157      1.00000
    179       2.6443      0.00000
    180       2.6660      0.00000
 k-point     3 :       0.3333    0.0000    0.0000
  band No.  band energies     occupation
    177       0.5536      1.00000
    178       0.6112      1.00000
    179       2.6266      0.00000
    180       2.6456      0.00000
 k-point     4 :       0.0000    0.5000    0.5000
  band No.  band energies     occupation
    177       0.5538      1.00000
    178       0.5981      1.00000
    179       2.5183      0.00000
    180       2.6525      0.00000
```

Its gap is 2.5183 − 0.6157 = 1.903 eV, and its least direct gap among these few points 1.920 eV. The hybrid then took these settings and cycles.

```
ENCUT = 500
NBANDS = 210
ISPIN = 2
GGA = PE
LHFCALC = True
HFSCREEN = 0.20787
PRECFOCK = Fast
```

```
       N       E                     dE             d eps       ncg     rms          rms(c)
DAV:   1    -0.192681596493E+03   -0.19268E+03   -0.52341E+00  5265   0.152E+01    0.207E+01
DAV:   2    -0.192740733714E+03   -0.59137E-01   -0.52034E-01  6675   0.738E+00    0.232E+01
DAV:   3    -0.192744821493E+03   -0.40878E-02   -0.64805E-02  6375   0.316E+00    0.184E+01
DAV:   4    -0.192745007518E+03   -0.18603E-03   -0.13196E-02  4680   0.749E-01    0.145E+01
DAV:   5    -0.192744605569E+03    0.40195E-03   -0.48493E-03  2985   0.789E-01    0.112E+01
DAV:   6    -0.192744534729E+03    0.70840E-04   -0.53275E-03  3420   0.564E-01    0.861E+00
DAV:   7    -0.192744418837E+03    0.11589E-03   -0.15107E-03  2700   0.474E-01
   1 F= -.19274442E+03 E0= -.19274442E+03  d E =-.420806E-20  mag=    12.0000
```

These are its levels at every point that was run.

```
 spin component 1
 k-point     1 :       0.0000    0.0000    0.0000
  band No.  band energies     occupation
    189      -0.4263      1.00000
    190      -0.0438      1.00000
    191       2.7961      0.00000
    192       2.9330      0.00000
 k-point     2 :       0.5000    0.0000    0.0000
  band No.  band energies     occupation
    189      -0.3969      1.00000
    190       0.1821      1.00000
    191       2.9428      0.00000
    192       2.9612      0.00000
 k-point     3 :       0.3333    0.0000    0.0000
  band No.  band energies     occupation
    189      -0.4229      1.00000
    190       0.1315      1.00000
    191       2.9139      0.00000
    192       2.9509      0.00000
 k-point     4 :       0.0000    0.5000    0.5000
  band No.  band energies     occupation
    189      -0.3738      1.00000
    190      -0.0084      1.00000
    191       2.7933      0.00000
    192       2.9559      0.00000
 spin component 2
 k-point     1 :       0.0000    0.0000    0.0000
  band No.  band energies     occupation
    177      -0.1679      1.00000
    178      -0.1226      1.00000
    179       2.7973      0.00000
    180       2.9252      0.00000
 k-point     2 :       0.5000    0.0000    0.0000
  band No.  band energies     occupation
    177      -0.1495      1.00000
    178      -0.1035      1.00000
    179       2.9425      0.00000
    180       2.9579      0.00000
 k-point     3 :       0.3333    0.0000    0.0000
  band No.  band energies     occupation
    177      -0.1485      1.00000
    178      -0.1048      1.00000
    179       2.9132      0.00000
    180       2.9418      0.00000
 k-point     4 :       0.0000    0.5000    0.5000
  band No.  band energies     occupation
    177      -0.1469      1.00000
    178      -0.1366      1.00000
    179       2.7852      0.00000
    180       2.9457      0.00000
```

The valence top lies at (0.5, 0, 0) in spin 1 and the conduction bottom at (0, 0.5, 0.5) in spin 2, so the gap is 2.7852 − 0.1821 = 2.603 eV. Among these points the least direct gap is 2.761 eV, at (0.5, 0, 0). At the same settings the hybrid thus changes the gap by +0.700 eV. Those settings, with no rVV10, a lower cutoff and fewer points, take the gap from r²SCAN+rVV10+U's 1.896 to 1.903 eV, which no error bar here covers. Against the gap of the spectrum's own bands, HSE06's lies 2.6031 − 1.8956 = 0.7075 eV higher. Moving all their empty levels up by that puts their least direct gap at 1.912 + 0.708 = 2.62 eV.

These are the gaps within each spin, from the levels of those two runs.

| Spin | r²SCAN+U (eV) | HSE06 (eV) | Change |
| --- | --- | --- | --- |
| 1 | 1.967 | 2.611 | +0.644 |
| 2 | 1.903 | 2.889 | +0.986 |

So one shift doesn't suit every transition. The table of error bars also has the values with all of them moved by 0.986 eV, which shows what that could do to the permittivity and index, and doesn't apply to the edge.

For an error bar both were run again on a 1×1×1 mesh. First r²SCAN+U, then HSE06:

```
 spin component 2
 k-point     2 :       0.3333    0.0000    0.0000
  band No.  band energies     occupation
    177       0.5672      1.00000
    178       0.6246      1.00000
    179       2.6218      0.00000
    180       2.7070      0.00000
 spin component 2
 k-point     3 :       0.0000    0.5000    0.5000
  band No.  band energies     occupation
    177       0.5684      1.00000
    178       0.6127      1.00000
    179       2.5850      0.00000
    180       2.6377      0.00000
```

```
 spin component 1
 k-point     2 :       0.3333    0.0000    0.0000
  band No.  band energies     occupation
    189      -0.3905      1.00000
    190       0.1606      0.98940
    191       2.9199      0.00000
    192       2.9740      0.00000
 spin component 2
 k-point     3 :       0.0000    0.5000    0.5000
  band No.  band energies     occupation
    177      -0.1657      1.00000
    178      -0.1634      1.00000
    179       2.8587      0.00000
    180       2.9414      0.00000
```

Here the gaps are 2.5850 − 0.6246 = 1.960 eV and 2.8587 − 0.1606 = 2.698 eV, so the hybrid's change is +0.738 eV. HSE06's gaps on the two meshes differ by |2.6031 − 2.6981| = 0.0950 eV.

Spin–orbit coupling was left out, since without a U no p, d or f shell of arsenic or a heavier element makes up 5% of either band edge.

#### Which transitions are allowed

A transition's oscillator strength along an axis is f = ΔE |r|² / (ħ²/2m), with r the dipole between its two states, read from VASP's file WAVEDER. It is added up over degenerate levels, for one spin. ħ²/2m is 3.810 eV Å². Here and below, physical constants are CODATA's. V1 is the highest filled band and C1 the lowest empty one. Here a transition counts as allowed if f reaches 0.05 along some axis, as forbidden if it stays under 0.001, and as weak in between. These are the lowest at the points of the further run, among those from at most the 11 highest filled bands to at most the 7 lowest empty ones, with r²SCAN+rVV10+U's own energies.

At (0, 0.5, 0.5):

| ΔE (eV) | Spin | From | To | r² along x, y, z (Å²) | f along x | f along y | f along z | Kind |
| --- | --- | --- | --- | --- | --- | --- | --- | --- |
| 1.912 | 2 | V1 (Co d 82% and Cl p 17%) | C1 (Tl s 57% and Cl p 35%) | 0.0048, 0.0152, 0.0011 | 0.0024 | 0.0076 | 0.0006 | weak |
| 1.956 | 2 | V2 (Co d 80% and Cl p 19%) | C1 (Tl s 57% and Cl p 35%) | 0.0117, 0.0372, 0.0125 | 0.0060 | 0.0191 | 0.0064 | weak |
| 2.049 | 2 | V1 (Co d 82% and Cl p 17%) | C2 (Tl s 56% and Cl p 37%) | 0.0051, 0.0000, 0.0002 | 0.0027 | 0.0000 | 0.0001 | weak |
| 2.089 | 2 | V3 (Co d 74% and Cl p 21%) | C1 (Tl s 57% and Cl p 35%) | 0.0018, 0.0011, 0.0004 | 0.0010 | 0.0006 | 0.0002 | forbidden |
| 2.093 | 2 | V2 (Co d 80% and Cl p 19%) | C2 (Tl s 56% and Cl p 37%) | 0.0031, 0.0037, 0.0033 | 0.0017 | 0.0020 | 0.0018 | weak |
| 2.095 | 1 | V1 (Cl p 50%, Co d 23% and Tl s 23%) | C1 (Tl s 58% and Cl p 35%) | 0.0056, 0.1536, 0.4414 | 0.0031 | 0.0845 | 0.2427 | allowed |
| 2.139 | 2 | V4 (Co d 73% and Cl p 19%) | C1 (Tl s 57% and Cl p 35%) | 0.0000, 0.0199, 0.2396 | 0.0000 | 0.0112 | 0.1345 | allowed |
| 2.170 | 2 | V5 (Co d 81% and Cl p 17%) | C1 (Tl s 57% and Cl p 35%) | 0.0058, 0.0171, 0.0388 | 0.0033 | 0.0098 | 0.0221 | weak |
| 2.227 | 2 | V3 (Co d 74% and Cl p 21%) | C2 (Tl s 56% and Cl p 37%) | 0.0014, 0.0144, 0.0221 | 0.0008 | 0.0084 | 0.0129 | weak |
| 2.234 | 1 | V1 (Cl p 50%, Co d 23% and Tl s 23%) | C2 (Tl s 57% and Cl p 38%) | 0.0071, 0.0400, 0.0232 | 0.0041 | 0.0235 | 0.0136 | weak |
| 2.276 | 2 | V4 (Co d 73% and Cl p 19%) | C2 (Tl s 56% and Cl p 37%) | 0.0018, 0.0057, 0.0052 | 0.0011 | 0.0034 | 0.0031 | weak |
| 2.281 | 2 | V6 (Co d 77% and Cl p 20%) | C1 (Tl s 57% and Cl p 35%) | 0.0003, 0.0033, 0.0000 | 0.0002 | 0.0020 | 0.0000 | weak |

At (0.333, 0, 0):

| ΔE (eV) | Spin | From | To | r² along x, y, z (Å²) | f along x | f along y | f along z | Kind |
| --- | --- | --- | --- | --- | --- | --- | --- | --- |
| 2.008 | 2 | V1 (Co d 82% and Cl p 17%) | C1 (Tl s 57% and Cl p 36%) | 0.0004, 0.0189, 0.0008 | 0.0002 | 0.0099 | 0.0004 | weak |
| 2.029 | 2 | V1 (Co d 82% and Cl p 17%) | C2 (Tl s 56% and Cl p 37%) | 0.0010, 0.0004, 0.0005 | 0.0006 | 0.0002 | 0.0003 | forbidden |
| 2.065 | 2 | V2 (Co d 80% and Cl p 19%) | C1 (Tl s 57% and Cl p 36%) | 0.0079, 0.0095, 0.0054 | 0.0043 | 0.0052 | 0.0029 | weak |
| 2.086 | 2 | V2 (Co d 80% and Cl p 19%) | C2 (Tl s 56% and Cl p 37%) | 0.0065, 0.0082, 0.0023 | 0.0036 | 0.0045 | 0.0013 | weak |
| 2.098 | 1 | V1 (Cl p 47%, Tl s 31% and Co d 18%) | C1 (Tl s 57% and Cl p 37%) | 0.4263, 0.0079, 0.1982 | 0.2347 | 0.0044 | 0.1091 | allowed |
| 2.127 | 1 | V1 (Cl p 47%, Tl s 31% and Co d 18%) | C2 (Tl s 57% and Cl p 38%) | 0.0203, 0.0072, 0.0245 | 0.0113 | 0.0040 | 0.0137 | weak |
| 2.180 | 2 | V3 (Co d 72% and Cl p 21%) | C1 (Tl s 57% and Cl p 36%) | 0.0566, 0.0209, 0.0344 | 0.0324 | 0.0120 | 0.0197 | weak |
| 2.201 | 2 | V3 (Co d 72% and Cl p 21%) | C2 (Tl s 56% and Cl p 37%) | 0.0074, 0.0108, 0.0150 | 0.0043 | 0.0062 | 0.0087 | weak |
| 2.251 | 2 | V4 (Co d 73% and Cl p 20%) | C1 (Tl s 57% and Cl p 36%) | 0.0895, 0.0055, 0.0142 | 0.0529 | 0.0032 | 0.0084 | allowed |
| 2.271 | 2 | V4 (Co d 73% and Cl p 20%) | C2 (Tl s 56% and Cl p 37%) | 0.0021, 0.0061, 0.0129 | 0.0012 | 0.0036 | 0.0077 | weak |
| 2.294 | 2 | V5 (Co d 82% and Cl p 16%) | C1 (Tl s 57% and Cl p 36%) | 0.0286, 0.0034, 0.0051 | 0.0172 | 0.0020 | 0.0031 | weak |
| 2.315 | 2 | V5 (Co d 82% and Cl p 16%) | C2 (Tl s 56% and Cl p 37%) | 0.0037, 0.0008, 0.0026 | 0.0022 | 0.0005 | 0.0016 | weak |

At Γ:

| ΔE (eV) | Spin | From | To | r² along x, y, z (Å²) | f along x | f along y | f along z | Kind |
| --- | --- | --- | --- | --- | --- | --- | --- | --- |
| 1.920 | 2 | V1 (Co d 82% and Cl p 17%) | C1 (Tl s 58% and Cl p 35%) | 0.0007, 0.0037, 0.0008 | 0.0004 | 0.0019 | 0.0004 | weak |
| 1.968 | 2 | V2 (Co d 80% and Cl p 19%) | C1 (Tl s 58% and Cl p 35%) | 0.0006, 0.0040, 0.0065 | 0.0003 | 0.0021 | 0.0034 | weak |
| 2.027 | 2 | V1 (Co d 82% and Cl p 17%) | C2 (Tl s 56% and Cl p 36%) | 0.0011, 0.0001, 0.0002 | 0.0006 | 0.0001 | 0.0001 | forbidden |
| 2.075 | 2 | V2 (Co d 80% and Cl p 19%) | C2 (Tl s 56% and Cl p 36%) | 0.0002, 0.0004, 0.0078 | 0.0001 | 0.0002 | 0.0043 | weak |
| 2.106 | 2 | V3 (Co d 75% and Cl p 20%) | C1 (Tl s 58% and Cl p 35%) | 0.0000, 0.0012, 0.0204 | 0.0000 | 0.0007 | 0.0113 | weak |
| 2.126 | 1 | V1 (Cl p 50%, Co d 24% and Tl s 23%) | C1 (Tl s 58% and Cl p 35%) | 0.0097, 0.0156, 0.6114 | 0.0054 | 0.0087 | 0.3412 | allowed |
| 2.156 | 2 | V4 (Co d 74% and Cl p 19%) | C1 (Tl s 58% and Cl p 35%) | 0.0022, 0.0153, 0.1432 | 0.0012 | 0.0086 | 0.0810 | allowed |
| 2.182 | 2 | V5 (Co d 82% and Cl p 16%) | C1 (Tl s 58% and Cl p 35%) | 0.0044, 0.0003, 0.0003 | 0.0025 | 0.0002 | 0.0002 | weak |
| 2.213 | 2 | V3 (Co d 75% and Cl p 20%) | C2 (Tl s 56% and Cl p 36%) | 0.0000, 0.0000, 0.0319 | 0.0000 | 0.0000 | 0.0185 | weak |
| 2.242 | 1 | V1 (Cl p 50%, Co d 24% and Tl s 23%) | C2 (Tl s 57% and Cl p 37%) | 0.0042, 0.0140, 0.0015 | 0.0025 | 0.0082 | 0.0009 | weak |
| 2.263 | 2 | V4 (Co d 74% and Cl p 19%) | C2 (Tl s 56% and Cl p 36%) | 0.0003, 0.0001, 0.0004 | 0.0002 | 0.0001 | 0.0002 | forbidden |
| 2.289 | 2 | V5 (Co d 82% and Cl p 16%) | C2 (Tl s 56% and Cl p 36%) | 0.0008, 0.0083, 0.0058 | 0.0005 | 0.0050 | 0.0035 | weak |

The lowest transition, at (0, 0.5, 0.5), goes from Co d 82% and Cl p 17% to Tl s 57% and Cl p 35%. It is weak, with f = 0.008 along y. The lowest allowed one at the points listed lies 0.183 eV higher, at (0, 0.5, 0.5).

#### The spectrum

These are rows of VASP's imaginary part, every 0.1 eV and then every 0.5, on the 3×2×2 mesh, from just under the gap, before any shift.

```
  frequency dependent IMAGINARY DIELECTRIC FUNCTION (independent particle, no local field effects) density-density
     E(ev)      X         Y         Z
    1.700000    0.000039    0.000114    0.000020
    1.800000    0.001379    0.004028    0.000910
    1.900000    0.021563    0.029991    0.021157
    2.000000    0.281722    0.104953    0.329761
    2.100000    0.793486    0.208224    1.060365
    2.200000    0.516438    0.155122    0.677216
    2.300000    0.265295    0.080838    0.329008
    2.400000    0.230604    0.091428    0.657528
    2.500000    0.366083    0.178451    0.865373
    2.600000    0.358134    0.190426    0.707458
    2.700000    0.322906    0.260126    0.473084
    2.800000    0.220473    0.274270    0.377716
    2.900000    0.304424    0.387538    0.342604
    3.000000    0.337259    0.469189    0.348229
    3.100000    0.403817    0.445097    0.396760
    3.200000    0.523674    0.484072    0.409145
    3.300000    0.526864    0.506269    0.469260
    3.400000    0.739389    0.614807    0.671615
    3.500000    0.801572    0.757933    0.911628
    3.600000    0.692437    0.859091    1.035607
    3.700000    0.762798    0.842985    0.924518
    3.800000    0.834895    0.800936    0.938360
    3.900000    0.660821    0.705493    0.800880
    4.000000    0.483878    0.597067    0.681624
    4.100000    0.439424    0.529203    0.539810
    4.200000    0.539361    0.566706    0.449780
    4.300000    0.564253    0.624932    0.497257
    4.400000    0.649764    0.670029    0.741095
    4.500000    0.745404    0.671292    0.862421
    4.600000    0.862418    0.733916    0.798445
    4.700000    0.861787    0.813149    0.734931
    4.800000    0.890208    0.781132    0.639894
    4.900000    1.289504    0.823380    0.643512
    5.000000    1.457358    0.956629    0.632784
    5.100000    1.464342    1.331194    0.732050
    5.200000    1.550415    2.158693    0.838705
    5.300000    2.457218    3.150939    1.346283
    5.400000    2.945093    4.016339    1.931430
    5.500000    2.717406    3.406385    2.377649
    5.600000    1.805982    1.619464    2.931322
    5.700000    1.241640    1.136392    2.397203
    5.800000    1.211095    1.309442    2.275069
    5.900000    1.190731    1.571846    2.255087
    6.000000    1.028964    1.684460    1.683781
    6.100000    1.061270    1.963701    1.926886
    6.200000    1.153563    1.806723    1.985607
    6.300000    1.245620    1.786267    1.733908
    6.400000    1.379147    2.164314    1.748460
    6.500000    1.512971    2.184748    1.865436
    6.600000    1.691372    2.031127    2.145198
    6.700000    1.910215    2.295006    2.340202
    6.800000    2.106205    2.391668    2.359465
    6.900000    2.217683    2.118494    2.193325
    7.000000    2.049757    1.935189    2.117807
    7.100000    1.950259    1.849614    2.205582
    7.200000    1.992043    1.815094    2.202818
    7.300000    1.876107    1.859494    2.180948
    7.400000    1.920428    2.029829    2.100545
    7.500000    1.934682    2.039851    1.857449
    7.600000    2.006394    2.044036    1.896329
    7.700000    2.153806    2.118127    2.075602
    7.800000    2.429525    2.254442    2.319887
    7.900000    2.568020    2.381577    2.552638
    8.000000    2.609331    2.465362    2.629183
    8.100000    2.784916    2.600352    2.810215
    8.200000    2.988126    2.757275    3.037329
    8.300000    3.105538    2.889558    3.123362
    8.400000    3.155130    2.938033    3.106670
    8.500000    3.223570    2.905697    3.068484
    8.600000    3.172273    3.029164    3.015500
    8.700000    3.146231    3.042513    2.934592
    8.800000    3.374702    2.998515    2.980844
    8.900000    3.548750    3.059949    3.013343
    9.000000    3.478597    3.127500    2.979083
    9.100000    3.388434    3.242179    2.953076
    9.200000    3.324042    3.284181    2.919223
    9.300000    3.351992    3.267205    3.060051
    9.400000    3.337583    3.323783    3.152861
    9.500000    3.364214    3.310685    3.106955
    9.600000    3.454566    3.297912    3.035739
    9.700000    3.429227    3.229318    3.021264
    9.800000    3.342701    3.172789    2.911789
    9.900000    3.183348    3.151058    2.788417
   10.000000    3.183382    3.044814    2.805397
   10.100000    3.112206    2.951211    2.820389
   10.200000    3.025137    2.905349    2.694645
   10.300000    2.901706    2.873178    2.560974
   10.400000    2.791869    2.849899    2.645161
   10.500000    2.758895    2.811046    2.718688
   10.600000    2.795706    2.778349    2.723335
   10.700000    2.832660    2.780395    2.704814
   10.800000    2.757420    2.767832    2.655059
   10.900000    2.697018    2.773732    2.611226
   11.000000    2.743386    2.744283    2.566394
   11.100000    2.694453    2.624109    2.526557
   11.200000    2.697398    2.616851    2.580436
   11.300000    2.706648    2.590762    2.544406
   11.400000    2.610303    2.554346    2.494194
   11.500000    2.582260    2.569426    2.522402
   11.600000    2.531526    2.504363    2.557397
   11.700000    2.528672    2.488965    2.565367
   11.800000    2.499688    2.491580    2.557992
   11.900000    2.414773    2.454843    2.517942
   12.000000    2.373342    2.439278    2.442408
   12.500000    2.175252    2.295128    2.288287
   13.000000    2.207737    2.214727    2.437995
   13.500000    2.559738    2.659564    2.872043
   14.000000    2.404797    2.474652    2.570253
   14.500000    2.416058    2.453342    2.351158
   15.000000    2.369437    2.369007    2.255636
   15.500000    2.071404    1.882403    1.860162
   16.000000    1.623987    1.478738    1.658344
   16.500000    1.412036    1.391316    1.441956
   17.000000    1.338549    1.289188    1.376271
   17.500000    1.267366    1.266654    1.248140
   18.000000    1.267424    1.250681    1.249577
   18.500000    1.286053    1.298248    1.244819
   19.000000    1.171709    1.140661    1.138411
   19.500000    1.018626    1.007163    0.984205
   20.000000    0.819662    0.823600    0.832420
   20.500000    0.684833    0.703337    0.738819
   21.000000    0.602892    0.627371    0.626652
   21.500000    0.542009    0.563791    0.558811
   22.000000    0.455110    0.484449    0.493507
   22.500000    0.412850    0.448534    0.441545
   23.000000    0.382596    0.401137    0.397358
```

Every transition under 30 eV was moved up by the 0.708 eV that brings the gap to HSE06's, with its dipole kept, and ε₁ was found again. That takes the mean static permittivity from 3.35 to 3.16, with principal values from 3.10 to 3.21.

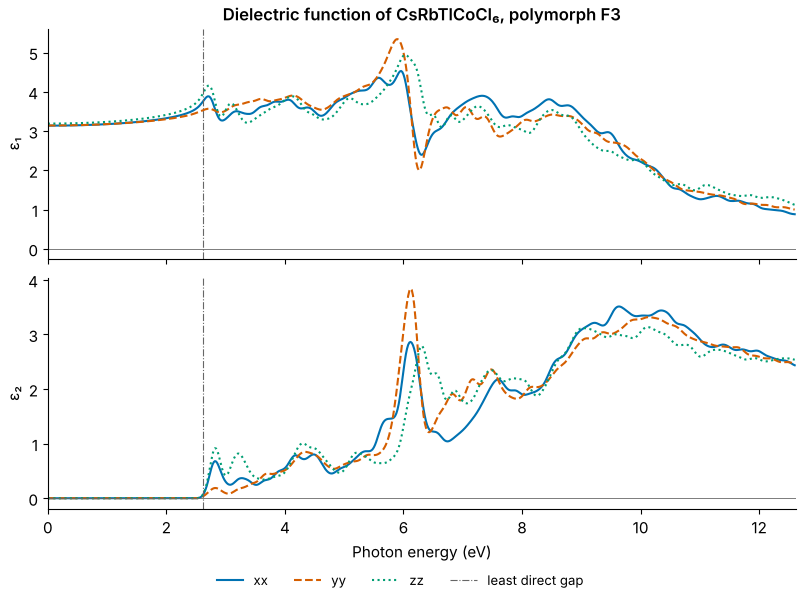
Ordering F3-6 (P1). The real (top) and imaginary (bottom) diagonal parts of the dielectric tensor from independent transitions in r²SCAN+rVV10+U, moved up by 0.71 eV to HSE06's gap, smoothed by 0.05 eV.

The table gives the tensor that results, in the axes above, each value as a mean over 0.02 eV. The complex index is n + ik = √ε, the absorption coefficient is α = 4πk/λ, and the reflectance face on is |(√ε − 1)/(√ε + 1)|². In the table n, k and α are those of the mean of the tensor's diagonal, and R is the mean over its three principal polarisations.

| Energy (eV) | ε₁ xx | ε₁ yy | ε₁ zz | ε₁ xy | ε₁ xz | ε₁ yz | ε₂ xx | ε₂ yy | ε₂ zz | ε₂ xy | ε₂ xz | ε₂ yz | n | k | α (1/µm) | R (%) |
| --- | --- | --- | --- | --- | --- | --- | --- | --- | --- | --- | --- | --- | --- | --- | --- | --- |
| 0.0 | 3.14 | 3.14 | 3.19 | -0.03 | 0.00 | 0.03 | 0.00 | 0.00 | 0.00 | 0.00 | 0.00 | 0.00 | 1.776 | 0.000 | 0.00 | 7.8 |
| 0.5 | 3.15 | 3.15 | 3.20 | -0.03 | 0.00 | 0.03 | 0.00 | 0.00 | 0.00 | 0.00 | 0.00 | 0.00 | 1.779 | 0.000 | 0.00 | 7.9 |
| 1.0 | 3.18 | 3.18 | 3.23 | -0.03 | 0.00 | 0.03 | 0.00 | 0.00 | 0.00 | 0.00 | 0.00 | 0.00 | 1.787 | 0.000 | 0.00 | 8.0 |
| 1.5 | 3.23 | 3.22 | 3.30 | -0.04 | 0.00 | 0.04 | 0.00 | 0.00 | 0.00 | 0.00 | 0.00 | 0.00 | 1.803 | 0.000 | 0.00 | 8.2 |
| 1.7 | 3.26 | 3.25 | 3.33 | -0.04 | 0.00 | 0.04 | 0.00 | 0.00 | 0.00 | 0.00 | 0.00 | 0.00 | 1.812 | 0.000 | 0.00 | 8.3 |
| 1.8 | 3.28 | 3.27 | 3.36 | -0.04 | 0.00 | 0.05 | 0.00 | 0.00 | 0.00 | 0.00 | 0.00 | 0.00 | 1.817 | 0.000 | 0.00 | 8.4 |
| 1.9 | 3.30 | 3.28 | 3.38 | -0.04 | 0.00 | 0.05 | 0.00 | 0.00 | 0.00 | 0.00 | 0.00 | 0.00 | 1.823 | 0.000 | 0.00 | 8.5 |
| 2.0 | 3.33 | 3.30 | 3.41 | -0.05 | 0.00 | 0.05 | 0.00 | 0.00 | 0.00 | 0.00 | 0.00 | 0.00 | 1.829 | 0.000 | 0.00 | 8.6 |
| 2.1 | 3.35 | 3.32 | 3.45 | -0.05 | -0.01 | 0.06 | 0.00 | 0.00 | 0.00 | 0.00 | 0.00 | 0.00 | 1.837 | 0.000 | 0.00 | 8.7 |
| 2.2 | 3.39 | 3.35 | 3.49 | -0.05 | -0.01 | 0.06 | 0.00 | 0.00 | 0.00 | 0.00 | 0.00 | 0.00 | 1.846 | 0.000 | 0.00 | 8.8 |
| 2.3 | 3.43 | 3.38 | 3.54 | -0.06 | -0.01 | 0.07 | 0.00 | 0.00 | 0.00 | 0.00 | 0.00 | 0.00 | 1.857 | 0.000 | 0.00 | 9.0 |
| 2.4 | 3.48 | 3.41 | 3.61 | -0.06 | -0.01 | 0.09 | 0.00 | 0.00 | 0.00 | 0.00 | 0.00 | 0.00 | 1.870 | 0.000 | 0.00 | 9.2 |
| 2.5 | 3.56 | 3.46 | 3.70 | -0.07 | -0.02 | 0.11 | 0.00 | 0.00 | 0.00 | 0.00 | 0.00 | 0.00 | 1.890 | 0.000 | 0.00 | 9.5 |
| 2.6 | 3.70 | 3.52 | 3.89 | -0.08 | -0.03 | 0.16 | 0.00 | 0.00 | 0.00 | 0.00 | 0.00 | 0.00 | 1.924 | 0.000 | 0.00 | 10.0 |
| 2.7 | 3.95 | 3.58 | 4.23 | -0.10 | -0.06 | 0.25 | 0.26 | 0.10 | 0.30 | -0.03 | -0.04 | 0.10 | 1.981 | 0.055 | 1.50 | 10.8 |
| 2.8 | 3.68 | 3.54 | 3.94 | -0.07 | 0.01 | 0.13 | 0.77 | 0.20 | 1.03 | -0.07 | -0.12 | 0.34 | 1.937 | 0.173 | 4.90 | 10.6 |
| 2.9 | 3.23 | 3.46 | 3.25 | -0.03 | 0.10 | -0.13 | 0.53 | 0.16 | 0.72 | -0.03 | -0.04 | 0.24 | 1.825 | 0.129 | 3.78 | 8.8 |
| 3.0 | 3.29 | 3.51 | 3.54 | -0.07 | 0.06 | -0.09 | 0.28 | 0.08 | 0.33 | 0.01 | 0.04 | 0.08 | 1.858 | 0.062 | 1.89 | 9.1 |
| 3.1 | 3.46 | 3.62 | 3.77 | -0.11 | -0.01 | -0.03 | 0.23 | 0.09 | 0.63 | -0.01 | 0.07 | 0.08 | 1.904 | 0.083 | 2.60 | 9.8 |
| 3.2 | 3.52 | 3.67 | 3.51 | -0.12 | -0.09 | -0.04 | 0.36 | 0.17 | 0.86 | -0.06 | -0.01 | 0.11 | 1.893 | 0.123 | 3.98 | 9.8 |
| 3.3 | 3.45 | 3.69 | 3.22 | -0.11 | -0.02 | -0.09 | 0.37 | 0.19 | 0.73 | -0.07 | -0.08 | 0.08 | 1.862 | 0.115 | 3.85 | 9.3 |
| 3.4 | 3.42 | 3.75 | 3.20 | -0.10 | 0.03 | -0.08 | 0.33 | 0.26 | 0.49 | -0.10 | -0.07 | 0.06 | 1.862 | 0.096 | 3.31 | 9.2 |
| 3.5 | 3.50 | 3.76 | 3.32 | -0.10 | 0.05 | -0.10 | 0.22 | 0.28 | 0.37 | -0.08 | -0.03 | 0.03 | 1.880 | 0.077 | 2.74 | 9.4 |
| 3.6 | 3.64 | 3.84 | 3.42 | -0.13 | 0.05 | -0.08 | 0.30 | 0.38 | 0.34 | -0.16 | -0.03 | -0.01 | 1.908 | 0.089 | 3.26 | 9.8 |
| 3.7 | 3.64 | 3.75 | 3.52 | -0.02 | 0.07 | -0.06 | 0.34 | 0.47 | 0.34 | -0.19 | -0.01 | 0.00 | 1.910 | 0.100 | 3.76 | 9.9 |
| 3.8 | 3.76 | 3.77 | 3.60 | -0.01 | 0.08 | -0.06 | 0.39 | 0.43 | 0.39 | -0.13 | 0.02 | -0.02 | 1.929 | 0.105 | 4.03 | 10.2 |
| 3.9 | 3.74 | 3.80 | 3.66 | -0.01 | 0.07 | -0.04 | 0.52 | 0.48 | 0.41 | -0.14 | 0.06 | -0.03 | 1.936 | 0.121 | 4.78 | 10.3 |
| 4.0 | 3.77 | 3.84 | 3.80 | 0.00 | 0.02 | -0.05 | 0.53 | 0.50 | 0.46 | -0.15 | 0.09 | -0.02 | 1.955 | 0.127 | 5.14 | 10.6 |
| 4.1 | 3.81 | 3.91 | 3.90 | 0.04 | -0.02 | -0.06 | 0.72 | 0.60 | 0.65 | -0.18 | 0.08 | -0.07 | 1.976 | 0.167 | 6.94 | 11.1 |
| 4.2 | 3.60 | 3.90 | 3.85 | 0.11 | -0.06 | 0.03 | 0.81 | 0.75 | 0.90 | -0.16 | 0.06 | -0.11 | 1.957 | 0.209 | 8.91 | 10.9 |
| 4.3 | 3.57 | 3.78 | 3.61 | 0.16 | -0.07 | 0.10 | 0.70 | 0.86 | 1.04 | -0.11 | -0.02 | -0.03 | 1.924 | 0.225 | 9.81 | 10.5 |
| 4.4 | 3.62 | 3.66 | 3.46 | 0.17 | 0.01 | 0.02 | 0.75 | 0.84 | 0.93 | -0.01 | -0.05 | 0.04 | 1.905 | 0.220 | 9.83 | 10.2 |
| 4.5 | 3.50 | 3.60 | 3.41 | 0.11 | 0.04 | -0.02 | 0.83 | 0.81 | 0.93 | 0.06 | 0.03 | -0.04 | 1.885 | 0.227 | 10.37 | 10.0 |
| 4.6 | 3.36 | 3.53 | 3.28 | 0.03 | -0.04 | 0.04 | 0.68 | 0.73 | 0.82 | 0.08 | 0.04 | -0.06 | 1.852 | 0.201 | 9.35 | 9.4 |
| 4.7 | 3.44 | 3.57 | 3.30 | -0.04 | -0.03 | 0.08 | 0.49 | 0.60 | 0.69 | 0.03 | -0.01 | -0.05 | 1.861 | 0.160 | 7.61 | 9.4 |
| 4.8 | 3.64 | 3.68 | 3.35 | -0.05 | 0.00 | 0.12 | 0.43 | 0.53 | 0.55 | -0.02 | 0.02 | 0.01 | 1.891 | 0.133 | 6.47 | 9.7 |
| 4.9 | 3.78 | 3.83 | 3.53 | -0.03 | -0.05 | 0.06 | 0.53 | 0.56 | 0.45 | -0.06 | 0.03 | 0.07 | 1.931 | 0.133 | 6.62 | 10.3 |
| 5.0 | 3.83 | 3.89 | 3.75 | 0.01 | -0.05 | 0.01 | 0.57 | 0.62 | 0.49 | -0.07 | -0.02 | 0.02 | 1.961 | 0.143 | 7.26 | 10.7 |
| 5.1 | 3.95 | 3.95 | 3.87 | 0.03 | -0.05 | 0.06 | 0.64 | 0.67 | 0.72 | -0.05 | -0.01 | -0.02 | 1.988 | 0.170 | 8.78 | 11.2 |
| 5.2 | 4.01 | 4.00 | 3.74 | 0.05 | -0.08 | 0.08 | 0.74 | 0.67 | 0.86 | -0.04 | -0.06 | 0.05 | 1.988 | 0.190 | 10.03 | 11.3 |
| 5.3 | 4.03 | 4.13 | 3.67 | 0.04 | -0.02 | 0.05 | 0.85 | 0.73 | 0.80 | 0.01 | -0.13 | 0.05 | 1.996 | 0.199 | 10.69 | 11.4 |
| 5.4 | 4.04 | 4.16 | 3.68 | 0.00 | 0.10 | 0.04 | 0.86 | 0.81 | 0.74 | 0.00 | -0.12 | 0.05 | 2.000 | 0.201 | 11.00 | 11.5 |
| 5.5 | 4.26 | 4.25 | 3.78 | 0.06 | 0.13 | 0.02 | 0.88 | 0.78 | 0.64 | -0.03 | 0.04 | 0.05 | 2.033 | 0.189 | 10.54 | 11.9 |
| 5.6 | 4.40 | 4.47 | 3.93 | 0.09 | 0.02 | 0.00 | 1.27 | 0.82 | 0.65 | 0.09 | 0.08 | 0.02 | 2.078 | 0.219 | 12.44 | 12.7 |
| 5.7 | 4.19 | 4.77 | 4.10 | 0.01 | -0.03 | 0.04 | 1.46 | 0.94 | 0.64 | 0.15 | 0.06 | -0.02 | 2.101 | 0.241 | 13.92 | 13.2 |
| 5.8 | 4.16 | 5.16 | 4.33 | -0.10 | -0.09 | 0.08 | 1.46 | 1.30 | 0.72 | 0.24 | 0.03 | -0.01 | 2.150 | 0.270 | 15.85 | 14.0 |
| 5.9 | 4.43 | 5.42 | 4.61 | -0.33 | -0.13 | 0.13 | 1.52 | 2.08 | 0.83 | 0.23 | -0.09 | -0.02 | 2.221 | 0.332 | 19.87 | 15.3 |
| 6.0 | 4.60 | 5.09 | 4.99 | -0.63 | 0.06 | 0.23 | 2.38 | 3.08 | 1.29 | 0.07 | -0.24 | 0.09 | 2.267 | 0.497 | 30.20 | 17.2 |
| 6.1 | 3.66 | 4.03 | 4.85 | -0.76 | 0.25 | 0.10 | 2.95 | 3.97 | 1.91 | -0.59 | -0.02 | 0.20 | 2.155 | 0.682 | 42.19 | 17.5 |
| 6.2 | 2.78 | 2.14 | 4.74 | 0.00 | 0.12 | 0.12 | 2.73 | 3.50 | 2.31 | -1.04 | 0.17 | 0.12 | 1.939 | 0.734 | 46.16 | 16.3 |
| 6.3 | 2.27 | 1.96 | 4.05 | 0.53 | -0.09 | 0.12 | 1.89 | 1.74 | 2.95 | -0.52 | 0.17 | 0.26 | 1.773 | 0.618 | 39.49 | 12.6 |
| 6.4 | 2.65 | 2.82 | 3.30 | 0.39 | -0.15 | 0.00 | 1.26 | 1.15 | 2.44 | -0.14 | -0.02 | 0.27 | 1.769 | 0.457 | 29.64 | 10.3 |
| 6.5 | 2.97 | 3.40 | 3.52 | 0.25 | -0.06 | 0.00 | 1.22 | 1.28 | 2.22 | -0.10 | -0.12 | 0.27 | 1.864 | 0.423 | 27.85 | 11.1 |
| 6.6 | 3.02 | 3.53 | 3.09 | 0.25 | 0.08 | -0.12 | 1.19 | 1.56 | 2.30 | -0.11 | -0.12 | 0.34 | 1.851 | 0.455 | 30.44 | 11.4 |
| 6.7 | 3.19 | 3.61 | 3.16 | 0.25 | 0.09 | -0.17 | 1.03 | 1.67 | 1.73 | -0.05 | 0.00 | 0.23 | 1.864 | 0.396 | 26.88 | 10.9 |
| 6.8 | 3.43 | 3.55 | 3.48 | 0.22 | 0.05 | -0.26 | 1.06 | 1.95 | 1.91 | -0.01 | 0.01 | 0.26 | 1.916 | 0.428 | 29.50 | 11.9 |
| 6.9 | 3.57 | 3.34 | 3.22 | 0.19 | 0.03 | -0.27 | 1.15 | 1.83 | 1.99 | 0.02 | 0.03 | 0.09 | 1.889 | 0.439 | 30.71 | 11.7 |
| 7.0 | 3.68 | 3.58 | 3.26 | 0.15 | 0.00 | -0.24 | 1.24 | 1.77 | 1.74 | 0.03 | 0.01 | 0.16 | 1.918 | 0.413 | 29.31 | 11.8 |
| 7.1 | 3.79 | 3.63 | 3.44 | 0.14 | -0.01 | -0.39 | 1.36 | 2.13 | 1.73 | 0.05 | -0.01 | 0.12 | 1.954 | 0.445 | 32.06 | 12.5 |
| 7.2 | 3.85 | 3.29 | 3.62 | 0.07 | 0.00 | -0.47 | 1.50 | 2.20 | 1.85 | 0.04 | -0.06 | -0.06 | 1.953 | 0.473 | 34.55 | 12.8 |
| 7.3 | 3.90 | 3.33 | 3.63 | 0.11 | 0.10 | -0.43 | 1.68 | 2.03 | 2.12 | -0.02 | -0.07 | -0.28 | 1.966 | 0.494 | 36.57 | 13.1 |
| 7.4 | 3.89 | 3.40 | 3.48 | 0.13 | 0.11 | -0.22 | 1.89 | 2.27 | 2.31 | 0.02 | 0.01 | -0.49 | 1.972 | 0.546 | 40.98 | 13.7 |
| 7.5 | 3.76 | 3.06 | 3.24 | 0.10 | 0.09 | 0.14 | 2.09 | 2.40 | 2.37 | 0.05 | 0.04 | -0.45 | 1.926 | 0.594 | 45.16 | 13.7 |
| 7.6 | 3.52 | 2.83 | 3.07 | 0.04 | 0.10 | 0.28 | 2.21 | 2.15 | 2.23 | 0.00 | 0.06 | -0.16 | 1.868 | 0.588 | 45.32 | 12.9 |
| 7.7 | 3.32 | 2.89 | 3.14 | 0.11 | 0.06 | 0.18 | 2.07 | 1.94 | 2.12 | -0.07 | 0.11 | 0.05 | 1.850 | 0.553 | 43.13 | 12.2 |
| 7.8 | 3.37 | 2.98 | 3.15 | 0.20 | 0.02 | 0.03 | 1.95 | 1.86 | 2.19 | 0.03 | 0.11 | 0.10 | 1.860 | 0.538 | 42.54 | 12.2 |
| 7.9 | 3.36 | 3.10 | 3.07 | 0.10 | -0.02 | -0.09 | 1.99 | 1.81 | 2.19 | 0.10 | 0.10 | 0.04 | 1.862 | 0.537 | 43.03 | 12.2 |
| 8.0 | 3.37 | 3.25 | 3.05 | 0.06 | -0.05 | -0.11 | 1.88 | 1.85 | 2.18 | 0.04 | 0.08 | -0.08 | 1.871 | 0.527 | 42.71 | 12.2 |
| 8.1 | 3.49 | 3.30 | 2.92 | 0.08 | -0.08 | 0.00 | 1.91 | 2.02 | 2.12 | 0.00 | 0.02 | -0.16 | 1.878 | 0.537 | 44.08 | 12.4 |
| 8.2 | 3.55 | 3.23 | 3.02 | 0.11 | -0.03 | 0.10 | 1.93 | 2.04 | 1.87 | 0.02 | -0.03 | -0.11 | 1.880 | 0.518 | 43.08 | 12.2 |
| 8.3 | 3.66 | 3.29 | 3.30 | 0.11 | 0.04 | 0.14 | 2.00 | 2.04 | 1.89 | 0.00 | -0.02 | 0.00 | 1.919 | 0.514 | 43.25 | 12.6 |
| 8.4 | 3.80 | 3.38 | 3.48 | 0.19 | 0.04 | 0.04 | 2.14 | 2.11 | 2.06 | 0.01 | 0.06 | 0.09 | 1.960 | 0.536 | 45.67 | 13.4 |
| 8.5 | 3.81 | 3.43 | 3.56 | 0.21 | -0.01 | -0.03 | 2.42 | 2.24 | 2.30 | 0.10 | 0.04 | 0.02 | 1.985 | 0.585 | 50.39 | 14.2 |
| 8.6 | 3.65 | 3.40 | 3.47 | 0.18 | 0.02 | 0.02 | 2.57 | 2.38 | 2.54 | 0.15 | 0.02 | 0.00 | 1.976 | 0.631 | 55.04 | 14.6 |
| 8.7 | 3.64 | 3.37 | 3.39 | 0.15 | 0.04 | 0.00 | 2.59 | 2.46 | 2.61 | 0.21 | 0.06 | 0.04 | 1.971 | 0.647 | 57.07 | 14.7 |
| 8.8 | 3.67 | 3.39 | 3.40 | 0.08 | 0.03 | -0.02 | 2.77 | 2.58 | 2.78 | 0.23 | 0.10 | 0.02 | 1.988 | 0.682 | 60.82 | 15.3 |
| 8.9 | 3.55 | 3.32 | 3.26 | 0.03 | -0.04 | -0.02 | 2.98 | 2.75 | 3.03 | 0.23 | 0.15 | 0.00 | 1.980 | 0.738 | 66.55 | 16.0 |
| 9.0 | 3.37 | 3.21 | 2.99 | -0.03 | -0.12 | 0.01 | 3.09 | 2.89 | 3.13 | 0.21 | 0.09 | 0.00 | 1.948 | 0.779 | 71.04 | 16.2 |
| 9.1 | 3.24 | 3.02 | 2.81 | -0.05 | -0.11 | 0.01 | 3.15 | 2.94 | 3.11 | 0.17 | 0.05 | 0.03 | 1.914 | 0.801 | 73.91 | 16.2 |
| 9.2 | 3.09 | 2.97 | 2.64 | -0.06 | -0.14 | -0.02 | 3.22 | 2.90 | 3.08 | 0.18 | 0.00 | 0.05 | 1.887 | 0.813 | 75.79 | 16.1 |
| 9.3 | 2.93 | 2.92 | 2.54 | -0.12 | -0.08 | -0.04 | 3.19 | 3.02 | 3.03 | 0.14 | -0.05 | 0.05 | 1.866 | 0.825 | 77.76 | 16.1 |
| 9.4 | 2.96 | 2.75 | 2.48 | -0.09 | -0.04 | -0.07 | 3.14 | 3.05 | 2.94 | 0.09 | -0.01 | 0.02 | 1.847 | 0.824 | 78.52 | 15.9 |
| 9.5 | 2.97 | 2.71 | 2.50 | -0.06 | -0.06 | -0.08 | 3.35 | 2.99 | 2.97 | 0.11 | 0.00 | -0.02 | 1.852 | 0.838 | 80.68 | 16.2 |
| 9.6 | 2.72 | 2.70 | 2.38 | -0.10 | -0.09 | -0.05 | 3.53 | 3.05 | 3.01 | 0.16 | 0.00 | -0.04 | 1.833 | 0.872 | 84.86 | 16.6 |
| 9.7 | 2.46 | 2.66 | 2.32 | -0.23 | -0.11 | -0.04 | 3.49 | 3.12 | 2.97 | 0.12 | -0.04 | -0.04 | 1.807 | 0.884 | 86.95 | 16.6 |
| 9.8 | 2.32 | 2.56 | 2.24 | -0.21 | -0.09 | -0.02 | 3.40 | 3.24 | 2.96 | -0.05 | -0.09 | -0.05 | 1.783 | 0.897 | 89.11 | 16.6 |
| 9.9 | 2.27 | 2.40 | 2.27 | -0.13 | -0.03 | 0.01 | 3.32 | 3.28 | 2.91 | -0.05 | -0.12 | -0.04 | 1.766 | 0.898 | 90.13 | 16.5 |
| 10.0 | 2.22 | 2.29 | 2.28 | -0.14 | 0.02 | 0.01 | 3.35 | 3.27 | 3.05 | -0.10 | -0.08 | -0.01 | 1.761 | 0.915 | 92.72 | 16.7 |
| 10.1 | 2.13 | 2.18 | 2.10 | -0.03 | 0.01 | -0.01 | 3.34 | 3.33 | 3.15 | -0.14 | -0.05 | 0.00 | 1.739 | 0.941 | 96.34 | 17.1 |
| 10.2 | 2.09 | 2.03 | 1.93 | 0.04 | 0.00 | -0.02 | 3.35 | 3.31 | 3.11 | -0.07 | -0.08 | -0.01 | 1.710 | 0.952 | 98.45 | 17.1 |
| 10.3 | 1.97 | 1.91 | 1.84 | 0.03 | 0.06 | -0.04 | 3.44 | 3.29 | 3.04 | 0.00 | -0.06 | -0.02 | 1.685 | 0.967 | 100.98 | 17.2 |
| 10.4 | 1.77 | 1.78 | 1.74 | -0.01 | 0.02 | 0.00 | 3.43 | 3.23 | 3.02 | 0.02 | 0.00 | -0.08 | 1.650 | 0.978 | 103.12 | 17.3 |
| 10.5 | 1.58 | 1.72 | 1.62 | -0.03 | -0.01 | 0.06 | 3.36 | 3.18 | 2.92 | -0.01 | -0.03 | 0.00 | 1.611 | 0.978 | 104.07 | 17.1 |
| 10.6 | 1.53 | 1.61 | 1.63 | -0.01 | 0.01 | -0.02 | 3.19 | 3.16 | 2.80 | -0.01 | -0.06 | 0.06 | 1.585 | 0.961 | 103.24 | 16.6 |
| 10.7 | 1.50 | 1.50 | 1.66 | -0.04 | 0.07 | -0.10 | 3.19 | 3.06 | 2.81 | 0.01 | -0.05 | -0.01 | 1.572 | 0.960 | 104.06 | 16.6 |
| 10.8 | 1.38 | 1.49 | 1.57 | -0.05 | 0.06 | -0.04 | 3.12 | 2.96 | 2.82 | -0.07 | 0.03 | -0.09 | 1.548 | 0.958 | 104.88 | 16.4 |
| 10.9 | 1.31 | 1.46 | 1.47 | 0.04 | -0.02 | 0.00 | 3.03 | 2.91 | 2.71 | -0.08 | 0.02 | -0.05 | 1.521 | 0.948 | 104.76 | 16.1 |
| 11.0 | 1.25 | 1.45 | 1.55 | 0.07 | -0.01 | -0.01 | 2.91 | 2.88 | 2.56 | -0.01 | -0.04 | -0.06 | 1.507 | 0.924 | 103.01 | 15.6 |
| 11.1 | 1.28 | 1.41 | 1.65 | 0.05 | 0.02 | 0.02 | 2.80 | 2.85 | 2.64 | 0.04 | -0.04 | -0.06 | 1.511 | 0.915 | 102.89 | 15.4 |
| 11.2 | 1.33 | 1.38 | 1.59 | 0.01 | 0.03 | 0.03 | 2.76 | 2.81 | 2.71 | 0.04 | -0.04 | -0.05 | 1.508 | 0.916 | 104.02 | 15.4 |
| 11.3 | 1.36 | 1.37 | 1.51 | 0.01 | 0.05 | 0.03 | 2.79 | 2.78 | 2.72 | 0.02 | -0.03 | -0.03 | 1.503 | 0.920 | 105.33 | 15.5 |
| 11.4 | 1.29 | 1.34 | 1.44 | 0.01 | 0.04 | 0.02 | 2.83 | 2.78 | 2.71 | 0.04 | -0.01 | -0.05 | 1.491 | 0.929 | 107.38 | 15.6 |
| 11.5 | 1.21 | 1.30 | 1.39 | -0.02 | 0.06 | 0.08 | 2.77 | 2.76 | 2.66 | 0.06 | -0.01 | -0.06 | 1.470 | 0.929 | 108.24 | 15.6 |
| 11.6 | 1.22 | 1.27 | 1.36 | -0.06 | 0.04 | 0.11 | 2.70 | 2.77 | 2.61 | 0.04 | 0.02 | 0.04 | 1.461 | 0.922 | 108.40 | 15.4 |
| 11.7 | 1.22 | 1.16 | 1.34 | -0.06 | 0.05 | 0.00 | 2.74 | 2.75 | 2.57 | -0.02 | 0.00 | 0.08 | 1.448 | 0.927 | 109.94 | 15.5 |
| 11.8 | 1.15 | 1.13 | 1.37 | 0.00 | 0.05 | -0.01 | 2.70 | 2.63 | 2.53 | -0.04 | 0.04 | 0.00 | 1.432 | 0.914 | 109.34 | 15.2 |
| 11.9 | 1.16 | 1.16 | 1.36 | 0.02 | 0.01 | 0.02 | 2.69 | 2.61 | 2.58 | 0.02 | 0.05 | 0.02 | 1.436 | 0.915 | 110.34 | 15.2 |
| 12.0 | 1.06 | 1.12 | 1.29 | -0.02 | 0.01 | -0.02 | 2.71 | 2.59 | 2.55 | 0.05 | 0.02 | 0.04 | 1.417 | 0.923 | 112.29 | 15.3 |
| 12.1 | 1.01 | 1.12 | 1.30 | -0.07 | 0.02 | -0.06 | 2.62 | 2.55 | 2.50 | 0.02 | 0.02 | 0.00 | 1.405 | 0.910 | 111.57 | 15.0 |
| 12.2 | 1.00 | 1.09 | 1.32 | -0.05 | 0.02 | -0.04 | 2.59 | 2.57 | 2.52 | -0.02 | 0.04 | -0.05 | 1.403 | 0.912 | 112.73 | 15.1 |
| 12.3 | 0.98 | 1.05 | 1.29 | -0.05 | -0.01 | 0.00 | 2.54 | 2.51 | 2.55 | -0.02 | 0.05 | -0.07 | 1.391 | 0.911 | 113.51 | 15.0 |
| 12.4 | 0.97 | 1.07 | 1.24 | -0.07 | -0.05 | 0.05 | 2.53 | 2.49 | 2.56 | -0.05 | 0.01 | -0.05 | 1.387 | 0.911 | 114.48 | 15.0 |
| 12.5 | 0.91 | 1.03 | 1.19 | -0.01 | -0.01 | 0.05 | 2.50 | 2.50 | 2.56 | -0.10 | -0.03 | -0.01 | 1.373 | 0.918 | 116.37 | 15.2 |
| 12.6 | 0.88 | 0.99 | 1.11 | 0.04 | 0.02 | 0.04 | 2.42 | 2.46 | 2.53 | -0.06 | 0.00 | -0.02 | 1.351 | 0.913 | 116.60 | 15.1 |
| 13.0 | 0.81 | 0.95 | 1.07 | 0.01 | 0.00 | 0.05 | 2.27 | 2.29 | 2.42 | -0.05 | 0.00 | 0.06 | 1.314 | 0.886 | 116.77 | 14.4 |
| 13.5 | 0.96 | 0.98 | 1.18 | 0.09 | 0.01 | 0.03 | 2.16 | 2.35 | 2.40 | 0.08 | 0.00 | -0.01 | 1.335 | 0.862 | 117.95 | 13.8 |
| 14.0 | 1.08 | 1.19 | 1.12 | -0.04 | 0.01 | -0.02 | 2.40 | 2.42 | 2.69 | 0.07 | 0.01 | 0.13 | 1.393 | 0.899 | 127.53 | 14.7 |
| 14.5 | 0.64 | 0.62 | 0.38 | -0.06 | -0.03 | -0.05 | 2.27 | 2.60 | 2.68 | -0.02 | 0.00 | 0.04 | 1.249 | 1.008 | 148.08 | 17.7 |
| 15.0 | 0.58 | 0.31 | 0.19 | -0.03 | 0.01 | 0.00 | 2.42 | 2.43 | 2.31 | -0.05 | 0.06 | -0.04 | 1.177 | 1.012 | 153.93 | 18.4 |
| 15.5 | 0.21 | 0.18 | 0.09 | -0.03 | -0.03 | 0.01 | 2.35 | 2.27 | 2.17 | -0.06 | 0.03 | -0.04 | 1.102 | 1.027 | 161.36 | 19.5 |
| 16.0 | -0.14 | -0.32 | -0.12 | 0.16 | -0.02 | -0.04 | 2.35 | 2.22 | 2.06 | -0.06 | -0.03 | -0.01 | 1.006 | 1.099 | 178.15 | 23.1 |
| 16.5 | -0.22 | -0.28 | -0.08 | -0.02 | -0.02 | 0.00 | 1.72 | 1.65 | 1.76 | 0.06 | -0.02 | 0.00 | 0.873 | 0.979 | 163.73 | 21.9 |
| 17.0 | -0.13 | -0.09 | -0.10 | -0.07 | 0.01 | 0.01 | 1.50 | 1.42 | 1.54 | 0.01 | 0.01 | 0.00 | 0.832 | 0.892 | 153.70 | 19.9 |
| 17.5 | -0.03 | -0.03 | -0.01 | -0.01 | 0.03 | -0.01 | 1.37 | 1.36 | 1.46 | -0.06 | 0.01 | -0.01 | 0.828 | 0.843 | 149.58 | 18.3 |
| 18.0 | 0.03 | 0.04 | -0.05 | 0.06 | -0.03 | 0.04 | 1.24 | 1.26 | 1.29 | -0.04 | 0.02 | -0.02 | 0.796 | 0.793 | 144.60 | 17.4 |
| 18.5 | 0.07 | 0.09 | 0.07 | 0.03 | -0.01 | 0.03 | 1.28 | 1.22 | 1.28 | 0.02 | -0.01 | -0.01 | 0.819 | 0.771 | 144.61 | 16.1 |
| 19.0 | 0.00 | 0.06 | -0.01 | -0.01 | 0.02 | -0.01 | 1.31 | 1.25 | 1.25 | 0.05 | -0.03 | 0.01 | 0.803 | 0.792 | 152.50 | 17.2 |
| 19.5 | -0.09 | -0.12 | -0.07 | -0.05 | 0.02 | -0.01 | 1.20 | 1.22 | 1.17 | 0.01 | -0.03 | 0.01 | 0.746 | 0.805 | 159.18 | 19.3 |
| 20.0 | -0.19 | -0.17 | -0.17 | -0.01 | 0.02 | 0.00 | 1.13 | 1.09 | 1.06 | 0.01 | -0.01 | 0.01 | 0.682 | 0.802 | 162.65 | 21.5 |
| 20.5 | -0.22 | -0.21 | -0.17 | -0.02 | 0.00 | 0.00 | 0.89 | 0.89 | 0.88 | 0.01 | 0.02 | 0.03 | 0.595 | 0.744 | 154.64 | 23.2 |
| 21.0 | -0.16 | -0.14 | -0.11 | 0.00 | -0.01 | -0.03 | 0.72 | 0.77 | 0.79 | 0.00 | 0.01 | -0.02 | 0.562 | 0.674 | 143.54 | 22.4 |
| 21.5 | -0.10 | -0.09 | -0.10 | -0.01 | -0.01 | 0.00 | 0.61 | 0.65 | 0.65 | 0.00 | 0.00 | -0.01 | 0.523 | 0.609 | 132.66 | 22.2 |
| 22.0 | -0.04 | -0.02 | -0.04 | -0.01 | 0.00 | 0.00 | 0.57 | 0.59 | 0.58 | 0.00 | -0.02 | 0.00 | 0.523 | 0.554 | 123.55 | 20.4 |
| 22.5 | 0.00 | 0.00 | 0.00 | -0.01 | 0.01 | 0.00 | 0.50 | 0.50 | 0.52 | 0.00 | -0.01 | 0.02 | 0.503 | 0.504 | 114.85 | 20.0 |
| 23.0 | 0.06 | 0.06 | 0.06 | -0.01 | 0.00 | -0.01 | 0.44 | 0.45 | 0.46 | -0.01 | 0.00 | -0.01 | 0.507 | 0.445 | 103.81 | 17.9 |
| 23.5 | 0.11 | 0.09 | 0.10 | -0.01 | 0.00 | 0.00 | 0.40 | 0.40 | 0.41 | 0.00 | 0.00 | -0.01 | 0.508 | 0.398 | 94.85 | 16.5 |

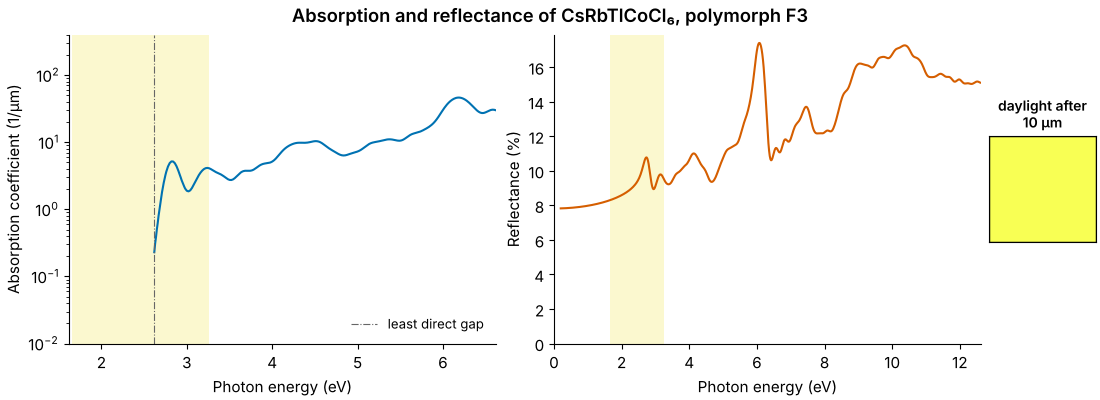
Ordering F3-6 (P1). The absorption coefficient of the mean permittivity (left), and the reflectance face on as a mean over polarisations, smoothed by 0.05 eV (middle), moved up by 0.71 eV to HSE06's gap. Yellow marks the visible range. The square is the colour of daylight after 10 µm of the crystal, with no loss to reflection.

Daylight that has passed 10 µm of the crystal has the CIELAB coordinates L* 99, a* -26, b* 79, which is yellow. With no shift it has L* 13, a* 53, b* 23, which is dark red. Daylight and the eye are the CIE's standards, D65 and the observer of 1931.

These are the most prominent peaks of the mean ε₂ between bands below 13 eV, after smoothing by 0.1 eV. The shares are those of the transitions within 0.25 eV of each, by the shells on which they start and end.

| Energy (eV) | ε₂ | Largest shares |
| --- | --- | --- |
| 2.84 | 0.47 | Co d → Tl s 25%, Cl p → Tl s 21% and Co d → Cl p 16% |
| 4.36 | 0.84 | Cl p → Tl s 41% and Cl p → Cl p 27% |
| 6.14 | 2.67 | Cl p → Tl s 24%, Cl p → Cl p 17% and Cl p → Co d 12% |
| 10.18 | 3.26 | Cl p → Cs d 22%, Cl p → Tl p 10% and Cl p → Cl p 10% |

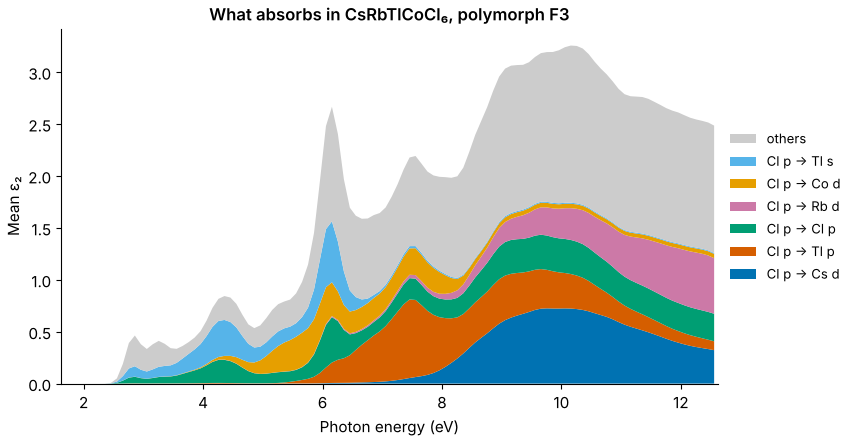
Ordering F3-6 (P1). The mean ε₂, moved up by 0.71 eV to HSE06's gap, smoothed by 0.1 eV and split by the shells on which its transitions start and end. The shares are those at the coarser mesh's points, by the states' weights in the atoms' spheres.

#### Energy loss and films

A fast electron loses energy in proportion to −Im(1/ε), which peaks at a plasmon, where ε₁ passes through zero. A peak at which ε₁ stays far from zero comes from transitions between bands, and the main plasmon can lie above the range shown. Local fields, which are left out, move such peaks, and transitions above 30 eV count here only by their static part. The curve is highest near the end of its range, and isn't reliable there, since local fields can damp such a rise strongly and the calculated bands are running out.

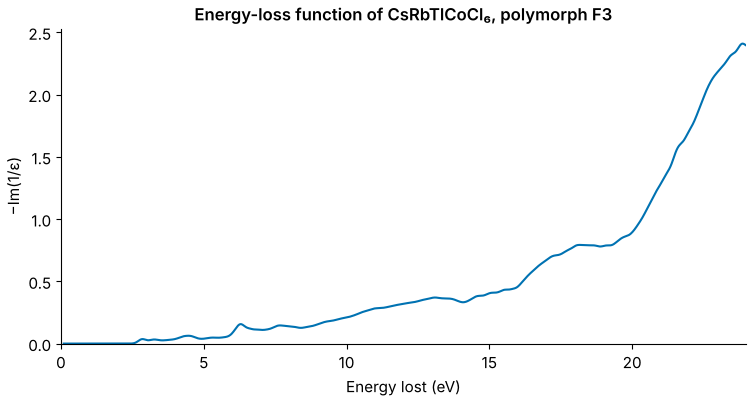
Ordering F3-6 (P1). The loss function of the mean permittivity, as fast electrons would see it at small angles, moved up by 0.71 eV to HSE06's gap, smoothed by 0.1 eV.

A free-standing film of thickness d passes the share |(1 − r²) e^(iδ) / (1 − r² e^(2iδ))|² of the light, with r = (√ε − 1)/(√ε + 1) and δ = 2π √ε d/λ. The table gives it in %, for the mean permittivity.

| Wavelength (nm) | 50 nm | 200 nm | 1000 nm |
| --- | --- | --- | --- |
| 193 | 21.9 | 0.3 | 0.0 |
| 248 | 59.3 | 19.1 | 0.1 |
| 355 | 61.6 | 50.7 | 5.1 |
| 405 | 62.6 | 59.2 | 10.0 |
| 486 | 70.3 | 68.7 | 90.0 |
| 589 | 77.6 | 82.9 | 83.7 |
| 656 | 80.8 | 95.5 | 71.8 |
| 1064 | 91.2 | 78.2 | 75.9 |
| 1550 | 95.5 | 73.1 | 80.3 |
| 2500 | 98.2 | 81.6 | 74.1 |

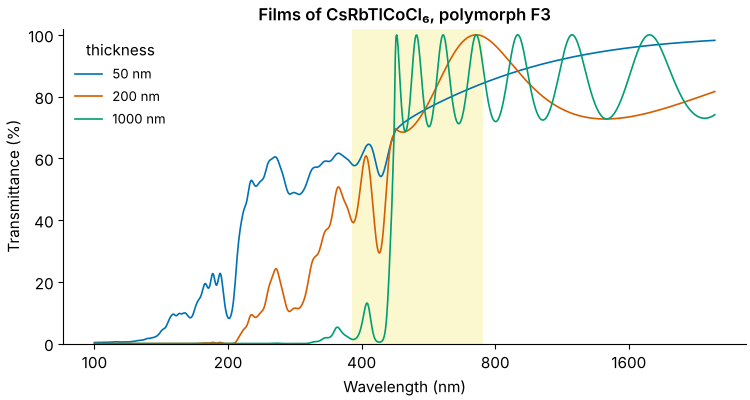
Ordering F3-6 (P1). The transmittance of free-standing films of fine grains, with their interference fringes, moved up by 0.71 eV to HSE06's gap. Yellow marks the visible range.

#### Refractive index

Under the gap the principal indices are the roots of the tensor's eigenvalues, and the birefringence is the greatest less the least. The lattice's part, which lowers the index in the infrared, is left out.

| Wavelength (nm) | Least | Middle | Greatest | Mean | Birefringence |
| --- | --- | --- | --- | --- | --- |
| 589 | 1.810 | 1.837 | 1.864 | 1.837 | 0.054 |
| 656 | 1.799 | 1.822 | 1.845 | 1.822 | 0.046 |
| 1064 | 1.774 | 1.792 | 1.808 | 1.791 | 0.034 |
| 1550 | 1.767 | 1.784 | 1.799 | 1.783 | 0.032 |
| 2500 | 1.763 | 1.780 | 1.794 | 1.779 | 0.031 |
| 5000 | 1.762 | 1.778 | 1.792 | 1.777 | 0.030 |

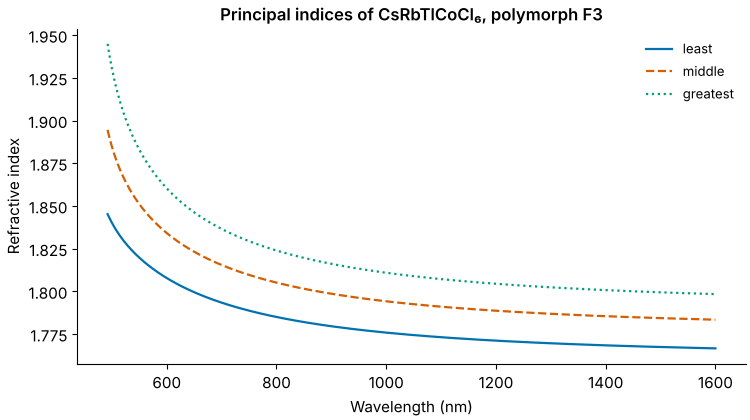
Ordering F3-6 (P1). The three principal refractive indices where the crystal doesn't absorb by direct transitions, moved up by 0.71 eV to HSE06's gap. The lattice's part is left out.

Up to 1.96 eV the mean permittivity fits Sellmeier's form n² = 2.5272 + 0.6285 λ²/(λ² − 0.08898), with λ in µm, and misses by 1.9e-04 as a root mean square. From it come the group index, n − λ dn/dλ, and the dispersion of the group velocity, λ³/(2πc²) d²n/dλ². The lattice's part, which turns the dispersion negative in the infrared, is left out.

| Wavelength (nm) | Index | Group index | Dispersion (fs²/mm) |
| --- | --- | --- | --- |
| 656 | 1.822 | 1.935 | 524 |
| 1064 | 1.791 | 1.824 | 203 |
| 1550 | 1.783 | 1.797 | 122 |
| 2500 | 1.779 | 1.784 | 70 |

#### As a solar absorber

A film of thickness d with a mirror behind it absorbs the share 1 − exp(−2αd) of each energy in the standard spectrum AM1.5G (ASTM G173, 1000 W/m²), which gives its short-circuit current J. Its dark current is taken as the emission of a perfect absorber with its gap of 2.6031 eV, without spin–orbit coupling, at 300 K: J₀ = 2πq (kT)³ (x² + 2x + 2) exp(−x)/(h³c²) = 5.27e-38 mA/cm², with q the electron's charge and x the gap over kT. So a weak edge lowers the current, and isn't allowed to raise the open-circuit voltage, V = kT ln(J/J₀ + 1)/q. The efficiency is the greatest power on the diode's curve, J × V × the fill factor, over the sunlight's. All the sunlight above the gap would give 5.0 mA/cm² and 10.6%, which is Shockley and Queisser's limit. Defects, reflection and transport are left out.

| Thickness (nm) | J (mA/cm²) | Share of the light above the gap (%) | V (V) | Fill factor | Efficiency (%) |
| --- | --- | --- | --- | --- | --- |
| 50 | 1.18 | 24 | 2.223 | 0.937 | 2.5 |
| 100 | 2.02 | 40 | 2.237 | 0.938 | 4.2 |
| 200 | 3.06 | 61 | 2.248 | 0.938 | 6.4 |
| 500 | 4.17 | 83 | 2.256 | 0.938 | 8.8 |
| 1000 | 4.55 | 91 | 2.258 | 0.938 | 9.6 |
| 2000 | 4.72 | 94 | 2.259 | 0.938 | 10.0 |
| 5000 | 4.81 | 96 | 2.260 | 0.938 | 10.2 |

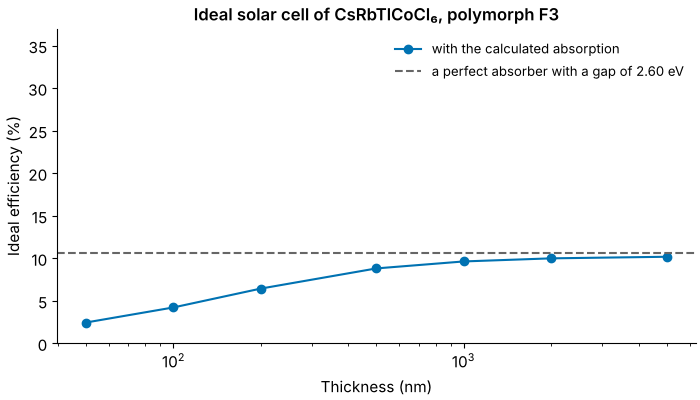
Ordering F3-6 (P1). An ideal solar cell's efficiency against the film's thickness, with two passes of the light and a perfect absorber's dark current.

#### Error bars

Each value was found again from the coarser mesh's spectrum, and with the gap raised by its own error bar. Its error bar is the root of the sum of the two changes' squares. That covers the sampling of the Brillouin zone alone. The last column has each value with r²SCAN+rVV10+U's own gap, and so shows how much it hangs on the functional. Neither covers excitons, local fields or the lattice's motion.

|  | Finer mesh | Coarser mesh | Gap raised by its error bar | ± | Shifted by 0.99 eV | With no shift |
| --- | --- | --- | --- | --- | --- | --- |
| Mean electronic permittivity after the shift | 3.155 | 3.161 | 3.132 | 0.024 | 3.089 | 3.353 |
| Least principal permittivity | 3.101 | 3.112 | 3.079 | 0.024 | 3.039 | 3.283 |
| Greatest principal permittivity | 3.208 | 3.202 | 3.183 | 0.025 | 3.137 | 3.420 |
| Mean index at 589 nm | 1.8371 | 1.8385 | 1.8259 | 0.0113 | 1.8066 | – |
| Birefringence at 589 nm without local fields | 0.0543 | 0.0459 | 0.0500 | 0.0094 | 0.0438 | – |
| Energy at which absorption first reaches 1 per µm (eV) | 2.680 | 2.684 | 2.773 | 0.093 | 2.953 | 1.988 |
| Absorption 0.5 eV above the least direct gap (1/µm) | 2.89 | 3.03 | 2.99 | 0.17 | 3.17 | 2.21 |
| Absorption 1 eV above the least direct gap (1/µm) | 3.44 | 3.31 | 3.53 | 0.16 | 3.71 | 2.73 |
| Ideal solar efficiency of a 500 nm film (%) | 8.81 | 8.71 | 7.33 | 1.49 | 5.06 | 20.69 |
| Ideal solar efficiency of a 2 µm film (%) | 10.00 | 9.93 | 8.31 | 1.69 | 5.71 | 23.88 |
| Solar limit of a perfect absorber with the same gap (%) | 10.61 | 10.61 | 8.86 | 1.75 | 6.04 | 25.10 |
| Reflectance at 589 nm (%) | 8.71 | 8.73 | 8.54 | 0.17 | 8.26 | 10.79 |

The error bar of HSE06's gaps is the 0.0950 eV between its two meshes, and covers the mesh alone.

### Means over the orderings

The weights are scaled to add to one: 0.727 and 0.273. The spread is the weighted standard deviation, and the error bar is the weighted mean of the orderings' own.

|  | F3-1 (P1) | F3-6 (P1) | Weighted mean | Spread |
| --- | --- | --- | --- | --- |
| Gap in r²SCAN+rVV10+U (eV) | 1.79 | 1.90 | 1.82 | 0.04 |
| Least direct gap in r²SCAN+rVV10+U (eV) | 1.79 | 1.91 | 1.83 | 0.05 |
| Gap in HSE06 (eV) | 2.45 | 2.60 | 2.49 ± 0.08 | 0.07 |
| Least direct gap after the shift (eV) | 2.45 | 2.62 | 2.50 ± 0.08 | 0.08 |
| Mean electronic permittivity after the shift | 3.21 | 3.16 | 3.20 ± 0.02 | 0.03 |
| Most that the missing bands could add to it, by the sum rule | 0.23 | 0.23 | 0.23 | 0.00 |
| Least principal permittivity | 3.16 | 3.10 | 3.14 ± 0.02 | 0.02 |
| Greatest principal permittivity | 3.27 | 3.21 | 3.25 ± 0.02 | 0.03 |
| Mean permittivity with no shift | 3.41 | 3.35 | 3.39 | 0.03 |
| Mean index at 589 nm | 1.868 | 1.837 | 1.860 ± 0.011 | 0.014 |
| Birefringence at 589 nm without local fields | 0.059 | 0.054 | 0.058 ± 0.007 | 0.002 |
| Energy at which absorption first reaches 1 per µm (eV) | 2.51 | 2.68 | 2.56 ± 0.09 | 0.07 |
| Absorption 0.5 eV above the least direct gap (1/µm) | 4.7 | 2.9 | 4.2 ± 1.1 | 0.8 |
| Absorption 1 eV above the least direct gap (1/µm) | 4.6 | 3.4 | 4.3 ± 0.2 | 0.5 |
| Ideal solar efficiency of a 500 nm film (%) | 12.0 | 8.8 | 11.2 ± 1.4 | 1.4 |
| Ideal solar efficiency of a 2 µm film (%) | 13.4 | 10.0 | 12.4 ± 1.5 | 1.5 |
| Solar limit of a perfect absorber with the same gap (%) | 13.5 | 10.6 | 12.7 ± 1.5 | 1.3 |
| Reflectance at 589 nm (%) | 9.2 | 8.7 | 9.0 ± 0.2 | 0.2 |

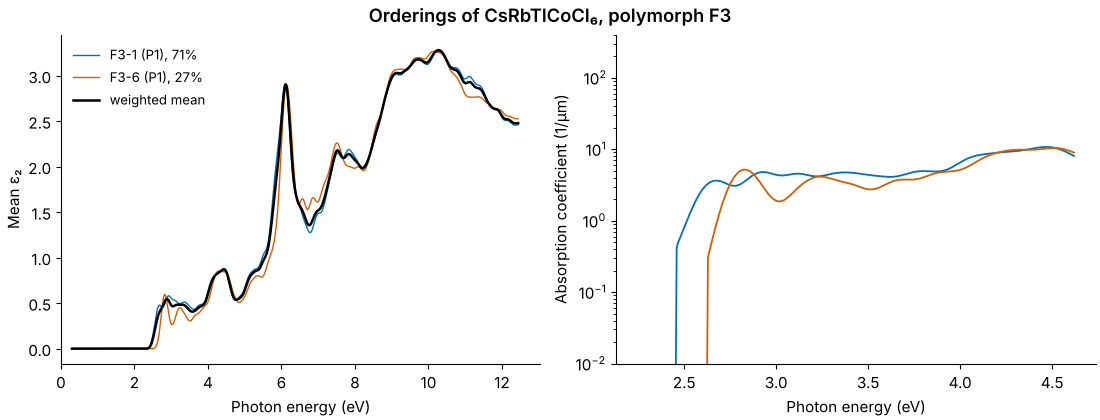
The mean ε₂ of each ordering, with the weight that it stands for at 300 K, and their weighted mean, smoothed by 0.05 eV (left), and each one's absorption near its edge (right). Any shift is each ordering's own.

### Limits

The shift rests on HSE06. Another hybrid can give another gap, which the error bars don't cover.

Local fields differ between the axes, so they can change the birefringence by far more than its error bar here. A self-consistent response to a field includes them, and this spectrum doesn't.

Gaussians at a few k-points give the absorption just above the edge as separate bumps, and what they spill under the least direct gap is cut from ε₂ but kept in ε₁. So the onset and any thin film's efficiency are rough.

Transitions within an open shell (d–d or f–f), which are weak but can set a crystal's colour, aren't described by independent electrons. Nor are the multiplets and the pull of a hole left in such a shell, so an edge that starts on one is rough.

The shift in ordering F3-6 (P1) is matched to the least gap, whose edges lie at different k-points and have opposite spins in HSE06, but light keeps an electron's wave vector, which matters more here, and its spin. HSE06's own least direct gap within one spin is 2.76 eV at its few points, against 2.62 eV after that shift. The spectrum therefore probably starts too low, and the values with the shift matched to 2.76 eV are the likelier for the onset, colour and any solar efficiency. These are HSE06's levels at that gap.





Further known sources of error: the limited number of empty bands.

## Carrier masses of CsRbTlCoCl6 (F3)

The bands are VASP's, in r²SCAN, with a Hubbard U where the polymorph has one.

The values are those of one ordering, F3-6, which stands for 27% of the polymorph at 300 K. The other orderings are left out, and so is the scattering by disorder.

### The bands

The cell, in Å, is the one relaxed in r²SCAN+rVV10, with 40 atoms. Tensors below are in its Cartesian frame, directions in square brackets are the nearest short multiples of its vectors, within 8°, and k-points are fractions of its reciprocal vectors.

```
    7.2694     0.0000     0.0000
    0.1359    12.7805     0.0000
    0.5650     4.2091    12.9479
```

The density was found in r²SCAN+U without spin–orbit coupling, in VASP 6.6.1 (patched build r8), with plane waves to 500 eV on a 4×2×2 mesh. rVV10, which serves the forces, is left out. U − J is 2.2 eV on Co d, as fixed by matching HSE06's moment in polymorph F1. The moments were started parallel, though in the cell of this polymorph's magnetic study opposed moments lie lower (by our DFT code's r²SCAN+U), and the cell ended with 12.0 μB. That state is kept at every temperature. That parts the two spins' edges by 58 meV for holes and 2 meV for electrons. Once heat disorders the moments both spins would count alike, which can double a band's effective density of states and add up to (k/e) ln 2 to the size of its Seebeck coefficient.

VASP printed these iterations, with the energy, its change and the residuals:

```
       N       E                     dE             d eps       ncg     rms          rms(c)
DAV:   1     0.523276703742E+04    0.52328E+04   -0.15506E+05 16890   0.164E+03
DAV:   2     0.529509438395E+03   -0.47033E+04   -0.44342E+04 17805   0.714E+02
DAV:   3    -0.582480456205E+03   -0.11120E+04   -0.10402E+04 22335   0.377E+02
DAV:   4    -0.755211452370E+03   -0.17273E+03   -0.16882E+03 23040   0.179E+02
DAV:   5    -0.775894128257E+03   -0.20683E+02   -0.20326E+02 23040   0.784E+01
DAV:   6    -0.779672505007E+03   -0.37784E+01   -0.37275E+01 23040   0.294E+01    0.548E+02
DAV:   7    -0.640350250589E+03    0.13932E+03   -0.30796E+02 20460   0.176E+02    0.514E+01
DAV:   8    -0.651175381105E+03   -0.10825E+02   -0.89306E+01 21870   0.132E+02    0.567E+01
DAV:   9    -0.641081918467E+03    0.10093E+02   -0.25364E+01 20685   0.962E+01    0.849E+01
DAV:  10    -0.640089168369E+03    0.99275E+00   -0.98662E+00 22440   0.343E+01    0.829E+01
DAV:  11    -0.640408784035E+03   -0.31962E+00   -0.36825E+00 21975   0.922E+00    0.912E+01
DAV:  12    -0.640978031718E+03   -0.56925E+00   -0.26598E+00 21780   0.995E+00    0.878E+01
DAV:  13    -0.641660668398E+03   -0.68264E+00   -0.26068E+00 21600   0.128E+01    0.738E+01
DAV:  14    -0.643191060759E+03   -0.15304E+01   -0.29737E+00 22425   0.161E+01    0.531E+01
DAV:  15    -0.643926293688E+03   -0.73523E+00   -0.17503E+00 22410   0.247E+01    0.140E+01
DAV:  16    -0.643720932166E+03    0.20536E+00   -0.58780E-01 21975   0.107E+01    0.127E+01
DAV:  17    -0.643901907903E+03   -0.18098E+00   -0.13612E+00 22155   0.174E+01    0.561E+01
DAV:  18    -0.643938028869E+03   -0.36121E-01   -0.40875E-01 21210   0.253E+00    0.542E+01
DAV:  19    -0.643925051049E+03    0.12978E-01   -0.64291E-02 23010   0.110E+00    0.600E+01
DAV:  20    -0.643895397489E+03    0.29654E-01   -0.20747E-02 21705   0.191E+00    0.592E+01
DAV:  21    -0.643794372734E+03    0.10102E+00   -0.38509E-01 22125   0.978E+00    0.134E+01
DAV:  22    -0.643976366677E+03   -0.18199E+00   -0.40134E-01 22935   0.767E+00    0.157E+01
DAV:  23    -0.644113359244E+03   -0.13699E+00   -0.12683E-01 22860   0.626E+00    0.228E+01
DAV:  24    -0.644169725220E+03   -0.56366E-01   -0.49473E-02 22950   0.363E+00    0.264E+01
DAV:  25    -0.644261215609E+03   -0.91490E-01   -0.40640E-02 22380   0.461E+00    0.207E+01
DAV:  26    -0.644276679600E+03   -0.15464E-01   -0.65778E-02 22335   0.554E+00    0.102E+01
DAV:  27    -0.644283668214E+03   -0.69886E-02   -0.32267E-02 22695   0.191E+00    0.482E+00
DAV:  28    -0.644286025819E+03   -0.23576E-02   -0.77058E-03 19965   0.721E-01    0.397E+00
DAV:  29    -0.644292279679E+03   -0.62539E-02   -0.12122E-02 21720   0.982E-01    0.658E+00
DAV:  30    -0.644296122690E+03   -0.38430E-02   -0.10592E-02 21615   0.570E-01    0.913E+00
DAV:  31    -0.644297277892E+03   -0.11552E-02   -0.38602E-03 16920   0.892E-01    0.989E+00
DAV:  32    -0.644296654835E+03    0.62306E-03   -0.12058E-03 14355   0.216E-01    0.972E+00
DAV:  33    -0.644295440418E+03    0.12144E-02   -0.25953E-03 16020   0.103E+00    0.740E+00
DAV:  34    -0.644295868842E+03   -0.42842E-03   -0.99978E-03 22110   0.149E+00    0.326E+00
DAV:  35    -0.644298935628E+03   -0.30668E-02   -0.70741E-03 20010   0.186E+00    0.338E+00
DAV:  36    -0.644300560328E+03   -0.16247E-02   -0.43530E-03 20130   0.116E+00    0.296E+00
DAV:  37    -0.644300833027E+03   -0.27270E-03   -0.13883E-03 15090   0.478E-01    0.246E+00
DAV:  38    -0.644301941183E+03   -0.11082E-02   -0.51034E-03 20130   0.103E+00    0.212E+00
DAV:  39    -0.644303323518E+03   -0.13823E-02   -0.45692E-03 20430   0.139E+00    0.178E+00
DAV:  40    -0.644304255937E+03   -0.93242E-03   -0.19073E-03 17235   0.663E-01    0.145E+00
DAV:  41    -0.644304510447E+03   -0.25451E-03   -0.11744E-03 13755   0.269E-01    0.131E+00
DAV:  42    -0.644304796502E+03   -0.28606E-03   -0.62171E-04 11340   0.220E-01    0.189E+00
DAV:  43    -0.644305339559E+03   -0.54306E-03   -0.58439E-04 12225   0.363E-01    0.185E+00
DAV:  44    -0.644305580815E+03   -0.24126E-03   -0.31174E-04 11775   0.402E-01    0.121E+00
DAV:  45    -0.644305925845E+03   -0.34503E-03   -0.74522E-04 13455   0.469E-01    0.719E-01
DAV:  46    -0.644306197863E+03   -0.27202E-03   -0.43737E-04 11445   0.289E-01    0.764E-01
DAV:  47    -0.644306560121E+03   -0.36226E-03   -0.67624E-04 12210   0.447E-01    0.104E+00
DAV:  48    -0.644306988310E+03   -0.42819E-03   -0.14303E-03 15960   0.469E-01    0.757E-01
DAV:  49    -0.644307283332E+03   -0.29502E-03   -0.83045E-04 11280   0.200E-01    0.791E-01
DAV:  50    -0.644307515544E+03   -0.23221E-03   -0.12753E-04  9360   0.218E-01    0.469E-01
DAV:  51    -0.644307818646E+03   -0.30310E-03   -0.42994E-04 10995   0.273E-01    0.299E-01
DAV:  52    -0.644307654929E+03    0.16372E-03   -0.73750E-05  8700   0.228E-01    0.455E-01
DAV:  53    -0.644307528905E+03    0.12602E-03   -0.42071E-05  7125   0.147E-01    0.420E-01
DAV:  54    -0.644307813102E+03   -0.28420E-03   -0.15881E-04  8760   0.314E-01    0.604E-01
DAV:  55    -0.644308083484E+03   -0.27038E-03   -0.26644E-04 11115   0.321E-01    0.738E-01
DAV:  56    -0.644308241741E+03   -0.15826E-03   -0.22886E-04  9075   0.173E-01    0.809E-01
DAV:  57    -0.644308842343E+03   -0.60060E-03   -0.45457E-03 18150   0.142E+00    0.140E+00
DAV:  58    -0.644309776605E+03   -0.93426E-03   -0.12931E-03 16800   0.167E-01    0.137E+00
DAV:  59    -0.644309744823E+03    0.31783E-04   -0.47026E-05  9495   0.137E-01    0.123E+00
DAV:  60    -0.644309749808E+03   -0.49853E-05   -0.16370E-04 10845   0.171E-01    0.667E-01
DAV:  61    -0.644309935148E+03   -0.18534E-03   -0.12167E-04  8340   0.216E-01    0.644E-01
DAV:  62    -0.644310024904E+03   -0.89756E-04   -0.11892E-04  7260   0.117E-01    0.554E-01
DAV:  63    -0.644310204266E+03   -0.17936E-03   -0.17591E-04  8160   0.200E-01    0.379E-01
DAV:  64    -0.644310458049E+03   -0.25378E-03   -0.37317E-04  9435   0.232E-01    0.230E-01
DAV:  65    -0.644310323907E+03    0.13414E-03   -0.58509E-05  7605   0.159E-01    0.223E-01
DAV:  66    -0.644310427528E+03   -0.10362E-03   -0.39092E-05  6840   0.120E-01    0.211E-01
DAV:  67    -0.644310767035E+03   -0.33951E-03   -0.26255E-04 10440   0.346E-01    0.212E-01
DAV:  68    -0.644310951089E+03   -0.18405E-03   -0.22726E-04  9105   0.161E-01    0.202E-01
DAV:  69    -0.644311193624E+03   -0.24253E-03   -0.35295E-04 10365   0.211E-01    0.151E-01
DAV:  70    -0.644311453315E+03   -0.25969E-03   -0.73351E-04 10770   0.184E-01    0.124E-01
DAV:  71    -0.644311660779E+03   -0.20746E-03   -0.23410E-04  8805   0.184E-01    0.111E-01
DAV:  72    -0.644312022471E+03   -0.36169E-03   -0.13653E-03 14115   0.697E-01    0.106E-01
DAV:  73    -0.644312378779E+03   -0.35631E-03   -0.53736E-04 12840   0.104E-01    0.964E-02
DAV:  74    -0.644312174723E+03    0.20406E-03   -0.34592E-05  7500   0.144E-01    0.907E-02
DAV:  75    -0.644312314854E+03   -0.14013E-03   -0.23360E-05  6975   0.140E-01    0.100E-01
DAV:  76    -0.644311702523E+03    0.61233E-03   -0.29801E-04 11505   0.413E-01    0.989E-02
DAV:  77    -0.644311814422E+03   -0.11190E-03   -0.80792E-05  8895   0.116E-01    0.109E-01
DAV:  78    -0.644312148092E+03   -0.33367E-03   -0.11273E-04  9255   0.270E-01    0.982E-02
DAV:  79    -0.644312433170E+03   -0.28508E-03   -0.29324E-04 10185   0.323E-01    0.108E-01
DAV:  80    -0.644312513088E+03   -0.79918E-04   -0.26063E-03 16155   0.991E-01    0.238E-01
DAV:  81    -0.644313437799E+03   -0.92471E-03   -0.64705E-04 12495   0.140E-01    0.236E-01
DAV:  82    -0.644312876705E+03    0.56109E-03   -0.43802E-04 12990   0.491E-01    0.174E-01
DAV:  83    -0.644313155714E+03   -0.27901E-03   -0.28350E-05  8490   0.125E-01    0.218E-01
DAV:  84    -0.644313440701E+03   -0.28499E-03   -0.81196E-04 12270   0.659E-01    0.230E-01
DAV:  85    -0.644313769233E+03   -0.32853E-03   -0.19876E-04 10035   0.154E-01    0.236E-01
DAV:  86    -0.644313939502E+03   -0.17027E-03   -0.26203E-04  9690   0.354E-01    0.281E-01
DAV:  87    -0.644313863589E+03    0.75913E-04   -0.23209E-03 14655   0.792E-01    0.202E-01
DAV:  88    -0.644314529297E+03   -0.66571E-03   -0.60563E-04 11970   0.249E-01    0.214E-01
DAV:  89    -0.644314696311E+03   -0.16701E-03   -0.45959E-04 10395   0.324E-01    0.222E-01
DAV:  90    -0.644314761475E+03   -0.65164E-04   -0.82075E-04 13065   0.472E-01    0.233E-01
DAV:  91    -0.644315026303E+03   -0.26483E-03   -0.63020E-04 12375   0.847E-02    0.247E-01
DAV:  92    -0.644315056363E+03   -0.30060E-04   -0.21790E-05  6840   0.151E-01    0.212E-01
DAV:  93    -0.644314642004E+03    0.41436E-03   -0.31450E-04 11295   0.536E-01    0.195E-01
DAV:  94    -0.644315016570E+03   -0.37457E-03   -0.14720E-04  9840   0.335E-01    0.190E-01
DAV:  95    -0.644315088697E+03   -0.72128E-04   -0.17322E-04  9480   0.225E-01    0.185E-01
DAV:  96    -0.644315096764E+03   -0.80668E-05   -0.20169E-05  7065   0.129E-01    0.142E-01
DAV:  97    -0.644315166536E+03   -0.69772E-04   -0.12050E-04  8670   0.316E-01    0.953E-02
DAV:  98    -0.644315222677E+03   -0.56140E-04   -0.15597E-04  9675   0.592E-02    0.911E-02
DAV:  99    -0.644315218138E+03    0.45390E-05   -0.22943E-05  6840   0.585E-02
   1 F= -.64431522E+03 E0= -.64431522E+03  d E =-.419198E-38  mag=    11.9997
```

Transport needs the bands' slopes within a few kT of each edge, which a uniform mesh smooths over where a valley is narrow. So the levels were found on a 6×4×4 mesh. No band bends sharply enough near an edge to need a finer spacing there. The mesh has 52 distinct k-points. 35 valence and 5 conduction levels come within 1.2 eV of the edges, and BoltzTraP2 fitted each by a Fourier series that reaches 96 Å in real space. The density, the levels and the fit took 23266 s on 60 CPUs (Intel Xeon).

These are the levels in eV that VASP returned at those k-points, beginning with the nearest to either edge. V1 is the highest valence level and C1 the lowest conduction level.

| k | V3 | V2 | V1 | C1 | C2 | C3 |
| --- | --- | --- | --- | --- | --- | --- |
| (0, 0, 0.5) | 0.4313 | 0.5452 | 0.5966 | 2.5135 | 2.5157 | 2.6383 |
| (0.5, 0, 0) | 0.5495 | 0.5563 | 0.6146 | 2.6447 | 2.6454 | 2.6627 |
| (0.5, 0, 0.25) | 0.5524 | 0.5526 | 0.6141 | 2.6456 | 2.6473 | 2.6605 |
| (0.5, 0, 0.5) | 0.5490 | 0.5552 | 0.6137 | 2.6457 | 2.6519 | 2.6562 |
| (0.5, 0.25, 0.25) | 0.5509 | 0.5511 | 0.6133 | 2.6411 | 2.6459 | 2.6586 |
| (0.5, 0.25, 0) | 0.5476 | 0.5551 | 0.6130 | 2.6382 | 2.6401 | 2.6634 |
| (0.5, 0.25, 0.5) | 0.5473 | 0.5539 | 0.6129 | 2.6408 | 2.6459 | 2.6589 |
| (0.5, 0.25, −0.25) | 0.5507 | 0.5513 | 0.6126 | 2.6379 | 2.6402 | 2.6637 |
| (0, 0.25, 0.5) | 0.4267 | 0.5488 | 0.5969 | 2.5159 | 2.5178 | 2.6460 |
| (0, 0.5, 0.5) | 0.4221 | 0.5523 | 0.5971 | 2.5161 | 2.5220 | 2.6538 |
| (0.5, 0.5, 0.5) | 0.5456 | 0.5526 | 0.6120 | 2.6365 | 2.6422 | 2.6593 |
| (0.5, 0.5, 0.25) | 0.5491 | 0.5497 | 0.6118 | 2.6340 | 2.6386 | 2.6619 |
| (0.5, 0.5, 0) | 0.5455 | 0.5537 | 0.6114 | 2.6318 | 2.6357 | 2.6639 |
| (0, 0, 0.25) | 0.4232 | 0.5478 | 0.5977 | 2.5177 | 2.5205 | 2.6363 |
| (0.333, 0, 0.25) | 0.5191 | 0.5544 | 0.6103 | 2.6236 | 2.6245 | 2.6453 |
| (0.333, 0, 0) | 0.5194 | 0.5526 | 0.6101 | 2.6228 | 2.6248 | 2.6464 |
| (0.333, 0.25, 0.25) | 0.5168 | 0.5525 | 0.6101 | 2.6223 | 2.6226 | 2.6410 |
| (0.333, 0.25, 0.5) | 0.5136 | 0.5501 | 0.6099 | 2.6242 | 2.6258 | 2.6405 |
| (0.333, 0.25, 0) | 0.5190 | 0.5504 | 0.6098 | 2.6223 | 2.6241 | 2.6404 |
| (0.333, 0.25, −0.25) | 0.5159 | 0.5476 | 0.6096 | 2.6241 | 2.6276 | 2.6395 |
| (0.333, 0, 0.5) | 0.5175 | 0.5525 | 0.6094 | 2.6264 | 2.6286 | 2.6435 |
| (0.333, 0, −0.25) | 0.5178 | 0.5504 | 0.6092 | 2.6253 | 2.6287 | 2.6448 |
| (0, 0.25, 0.25) | 0.4181 | 0.5511 | 0.5980 | 2.5193 | 2.5201 | 2.6453 |
| (0.333, −0.25, 0) | 0.5257 | 0.5543 | 0.6085 | 2.6212 | 2.6216 | 2.6546 |
| (0, 0.5, 0.25) | 0.4257 | 0.5543 | 0.5998 | 2.5197 | 2.5248 | 2.6538 |
| (0.333, 0.5, −0.25) | 0.5207 | 0.5491 | 0.6082 | 2.6255 | 2.6285 | 2.6440 |
| (0.333, 0.5, 0) | 0.5253 | 0.5520 | 0.6081 | 2.6199 | 2.6201 | 2.6496 |
| (0.333, −0.25, 0.25) | 0.5268 | 0.5557 | 0.6080 | 2.6190 | 2.6208 | 2.6556 |
| (0.333, 0.5, 0.5) | 0.5199 | 0.5512 | 0.6079 | 2.6234 | 2.6240 | 2.6481 |
| (0.333, −0.25, −0.25) | 0.5225 | 0.5518 | 0.6079 | 2.6267 | 2.6293 | 2.6497 |
| (0.333, 0.5, 0.25) | 0.5245 | 0.5538 | 0.6078 | 2.6165 | 2.6191 | 2.6519 |
| (0, 0.25, −0.25) | 0.4195 | 0.5511 | 0.5995 | 2.5207 | 2.5224 | 2.6449 |
| (0.333, −0.25, 0.5) | 0.5235 | 0.5536 | 0.6074 | 2.6258 | 2.6261 | 2.6515 |
| (0, 0, 0) | 0.4160 | 0.5502 | 0.5988 | 2.5222 | 2.5254 | 2.6340 |
| (0, 0.5, 0) | 0.4293 | 0.5560 | 0.6025 | 2.5235 | 2.5277 | 2.6537 |
| (0.167, 0.5, 0) | 0.4646 | 0.5562 | 0.6038 | 2.5572 | 2.5630 | 2.6503 |
| (0, 0.25, 0) | 0.4113 | 0.5532 | 0.6006 | 2.5244 | 2.5249 | 2.6440 |
| (0.167, 0.25, 0) | 0.4495 | 0.5519 | 0.6036 | 2.5585 | 2.5608 | 2.6378 |
| (0.167, 0.25, −0.25) | 0.4510 | 0.5492 | 0.6029 | 2.5584 | 2.5598 | 2.6387 |
| (0.167, 0.25, 0.25) | 0.4463 | 0.5504 | 0.6027 | 2.5548 | 2.5570 | 2.6393 |
| (0.167, −0.25, 0) | 0.4547 | 0.5567 | 0.6025 | 2.5575 | 2.5618 | 2.6503 |
| (0.167, 0, 0.25) | 0.4425 | 0.5510 | 0.6024 | 2.5564 | 2.5574 | 2.6382 |
| (0.167, 0, 0) | 0.4389 | 0.5523 | 0.6023 | 2.5587 | 2.5596 | 2.6377 |
| (0.167, 0.5, 0.25) | 0.4644 | 0.5541 | 0.6022 | 2.5533 | 2.5600 | 2.6517 |
| (0.167, 0.25, 0.5) | 0.4478 | 0.5473 | 0.6020 | 2.5548 | 2.5561 | 2.6401 |
| (0.167, 0.5, −0.25) | 0.4611 | 0.5540 | 0.6020 | 2.5586 | 2.5633 | 2.6493 |
| (0.167, −0.25, 0.25) | 0.4609 | 0.5548 | 0.6019 | 2.5548 | 2.5603 | 2.6508 |
| (0.167, 0, 0.5) | 0.4457 | 0.5478 | 0.6008 | 2.5553 | 2.5554 | 2.6395 |
| (0.167, 0, −0.25) | 0.4422 | 0.5493 | 0.6007 | 2.5573 | 2.5577 | 2.6391 |
| (0.167, 0.5, 0.5) | 0.4610 | 0.5516 | 0.6004 | 2.5547 | 2.5603 | 2.6507 |
| (0.167, −0.25, −0.25) | 0.4525 | 0.5541 | 0.5999 | 2.5580 | 2.5608 | 2.6498 |
| (0.167, −0.25, 0.5) | 0.4587 | 0.5520 | 0.5993 | 2.5553 | 2.5594 | 2.6502 |

BoltzTraP2 returned 0.6146 eV for the valence band's top and 2.5135 eV for the conduction band's bottom. Their difference is a gap of 1.899 eV, against 1.182 eV in the run that relaxed the cell, which had rVV10 and other settings, and no Hubbard term. The gap is left as it is, with no hybrid's correction.

A series can swing between its points, so 40 further k-points beside the edges were calculated and kept out of the fit:

| k | V1 calculated | V1 fitted | C1 calculated | C1 fitted |
| --- | --- | --- | --- | --- |
| (0.005, −0.018, 0.239) | 0.5979 | 0.5979 | 2.5182 | 2.5182 |
| (−0.026, −0.013, 0.278) | 0.5975 | 0.5975 | 2.5181 | 2.5181 |
| (−0.016, 0.048, 0.179) | 0.5979 | 0.5980 | 2.5198 | 2.5199 |
| (−0.068, 0.088, 0.307) | 0.5971 | 0.5971 | 2.5241 | 2.5242 |
| (0.005, −0.018, 0.489) | 0.5966 | 0.5966 | 2.5136 | 2.5136 |
| (−0.026, −0.013, −0.472) | 0.5967 | 0.5968 | 2.5147 | 2.5148 |
| (−0.016, 0.048, 0.429) | 0.5965 | 0.5966 | 2.5144 | 2.5146 |
| (−0.068, 0.088, −0.443) | 0.5973 | 0.5974 | 2.5229 | 2.5228 |
| (0.005, 0.232, 0.239) | 0.5980 | 0.5981 | 2.5197 | 2.5196 |
| (−0.026, 0.237, 0.278) | 0.5974 | 0.5974 | 2.5199 | 2.5198 |
| (−0.016, 0.298, 0.179) | 0.5992 | 0.5992 | 2.5216 | 2.5215 |
| (−0.068, 0.338, 0.307) | 0.5978 | 0.5979 | 2.5257 | 2.5251 |
| (0.005, 0.232, 0.489) | 0.5968 | 0.5969 | 2.5159 | 2.5159 |
| (−0.026, 0.237, −0.472) | 0.5969 | 0.5969 | 2.5172 | 2.5171 |
| (−0.016, 0.298, 0.429) | 0.5967 | 0.5967 | 2.5166 | 2.5165 |
| (−0.068, 0.338, −0.443) | 0.5975 | 0.5975 | 2.5234 | 2.5230 |
| (0.005, 0.482, 0.489) | 0.5971 | 0.5971 | 2.5161 | 2.5161 |
| (−0.026, 0.487, −0.472) | 0.5972 | 0.5972 | 2.5171 | 2.5171 |
| (−0.016, −0.452, 0.429) | 0.5975 | 0.5975 | 2.5170 | 2.5169 |
| (−0.068, −0.412, −0.443) | 0.5980 | 0.5981 | 2.5229 | 2.5225 |
| (−0.495, −0.018, −0.011) | 0.6145 | 0.6146 | 2.6447 | 2.6447 |
| (0.474, −0.013, 0.028) | 0.6144 | 0.6144 | 2.6442 | 2.6442 |
| (0.484, 0.048, −0.071) | 0.6144 | 0.6144 | 2.6443 | 2.6443 |
| (0.432, 0.088, 0.057) | 0.6138 | 0.6138 | 2.6419 | 2.6414 |
| (−0.495, −0.018, 0.239) | 0.6141 | 0.6141 | 2.6453 | 2.6455 |
| (0.474, −0.013, 0.278) | 0.6139 | 0.6139 | 2.6450 | 2.6447 |
| (0.484, 0.048, 0.179) | 0.6144 | 0.6144 | 2.6454 | 2.6452 |
| (0.432, 0.088, 0.307) | 0.6136 | 0.6136 | 2.6435 | 2.6424 |
| (−0.495, −0.018, 0.489) | 0.6137 | 0.6137 | 2.6456 | 2.6457 |
| (0.474, −0.013, −0.472) | 0.6136 | 0.6136 | 2.6457 | 2.6456 |
| (0.484, 0.048, 0.429) | 0.6138 | 0.6138 | 2.6454 | 2.6455 |
| (0.432, 0.088, −0.443) | 0.6130 | 0.6130 | 2.6432 | 2.6438 |
| (−0.495, 0.232, −0.011) | 0.6131 | 0.6131 | 2.6389 | 2.6388 |
| (0.474, 0.237, 0.028) | 0.6132 | 0.6132 | 2.6384 | 2.6390 |
| (0.484, 0.298, −0.071) | 0.6124 | 0.6124 | 2.6356 | 2.6362 |
| (0.432, 0.338, 0.057) | 0.6118 | 0.6118 | 2.6329 | 2.6342 |
| (−0.495, 0.232, 0.239) | 0.6134 | 0.6134 | 2.6419 | 2.6418 |
| (0.474, 0.237, 0.278) | 0.6134 | 0.6134 | 2.6406 | 2.6409 |
| (0.484, 0.298, 0.179) | 0.6129 | 0.6129 | 2.6378 | 2.6382 |
| (0.432, 0.338, 0.307) | 0.6122 | 0.6122 | 2.6349 | 2.6357 |

Over all the bands, weighted by how near each level is to its edge, the root mean square miss is 0.3 meV, or under 1% of kT at 300 K. The series doesn't overshoot the calculated edges.

### Valleys and band edges

A valley is a minimum of a band's distance from the gap. Minima with a barrier of under 15 meV between them count as one valley, which is placed at a point of symmetry if it holds one, and its depth is that of its lowest point. These lie within 0.3 eV of their edge. Copies are those that symmetry makes, less any that are joined in that way, and more copies or bands hold more carriers at the same energy. Each band here holds one electron to a cell, since the two spins are counted apart.

| Carriers | k | Depth (eV) | Copies | Bands |
| --- | --- | --- | --- | --- |
| holes | (0.5, 0, 0) | 0.000 | 1 | 1 |
| holes | (0, 0.5, 0) | 0.057 | 1 | 1 |
| holes | (0.5, 0, 0) | 0.058 | 1 | 1 |
| holes | (0.5, 0.5, 0) | 0.157 | 1 | 1 |
| holes | (0.5, 0.5, 0.5) | 0.233 | 1 | 1 |
| holes | (0, 0, 0.5) | 0.268 | 1 | 1 |
| electrons | (0, 0, 0.5) | 0.000 | 1 | 2 |
| electrons | (0, 0, 0) | 0.120 | 1 | 2 |

The highest valence band is 0.02 eV wide among the calculated points, and the lowest conduction band 0.14 eV.

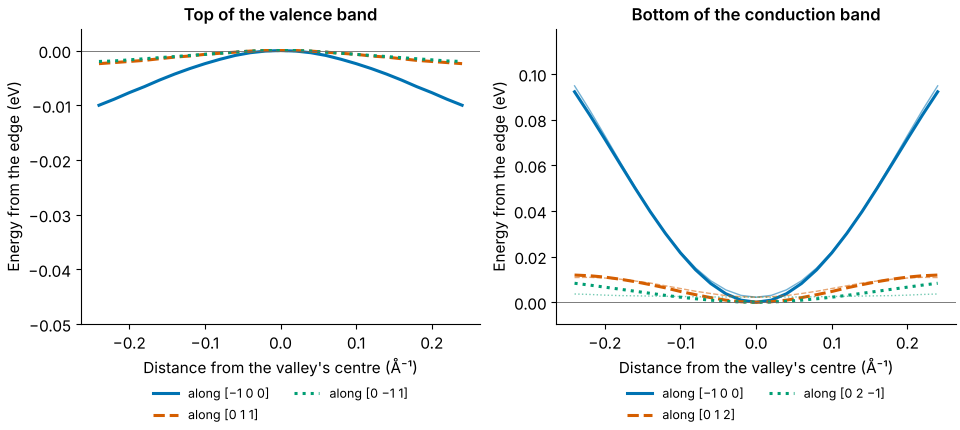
The interpolated bands of CsRbTlCoCl6 (F3) near each edge, in r²SCAN+U, along the three principal axes of that side's conductivity. Thick lines are the band at the edge, and thin ones any of the next three that come into view. The two panels have their own scales.

The band at the holes' edge, in eV from that edge, through k = (0.5, 0, 0):

| Distance (Å⁻¹) | Along [−1 0 0] | Along [0 1 1] | Along [0 −1 1] |
| --- | --- | --- | --- |
| −0.24 | −0.0100 | −0.0024 | −0.0020 |
| −0.22 | −0.0089 | −0.0022 | −0.0019 |
| −0.20 | −0.0077 | −0.0020 | −0.0017 |
| −0.18 | −0.0066 | −0.0018 | −0.0015 |
| −0.16 | −0.0054 | −0.0015 | −0.0013 |
| −0.14 | −0.0043 | −0.0012 | −0.0011 |
| −0.12 | −0.0033 | −0.0010 | −0.0009 |
| −0.10 | −0.0024 | −0.0007 | −0.0007 |
| −0.08 | −0.0016 | −0.0005 | −0.0005 |
| −0.06 | −0.0009 | −0.0003 | −0.0003 |
| −0.04 | −0.0004 | −0.0001 | −0.0001 |
| −0.02 | −0.0001 | 0.0000 | 0.0000 |
| 0.00 | 0.0000 | 0.0000 | 0.0000 |
| 0.02 | −0.0001 | 0.0000 | 0.0000 |
| 0.04 | −0.0004 | −0.0001 | −0.0001 |
| 0.06 | −0.0009 | −0.0003 | −0.0003 |
| 0.08 | −0.0016 | −0.0005 | −0.0005 |
| 0.10 | −0.0024 | −0.0007 | −0.0007 |
| 0.12 | −0.0033 | −0.0010 | −0.0009 |
| 0.14 | −0.0043 | −0.0012 | −0.0011 |
| 0.16 | −0.0054 | −0.0015 | −0.0013 |
| 0.18 | −0.0066 | −0.0018 | −0.0015 |
| 0.20 | −0.0077 | −0.0020 | −0.0017 |
| 0.22 | −0.0089 | −0.0022 | −0.0019 |
| 0.24 | −0.0100 | −0.0024 | −0.0020 |

Its rise is its mean move away from the gap at ±0.04 Å⁻¹, and a parabola has m/mₑ = 3.81 eV Å² × k² over that rise. These masses are the fitted series' at this one point, and the next section's average over all the warm carriers.

| Along | Rise (meV) | Mass (mₑ) |
| --- | --- | --- |
| [−1 0 0] | 0.40 | 15 |
| [0 1 1] | 0.10 | flat |
| [0 −1 1] | 0.10 | flat |

The band at the electrons' edge, in eV from that edge, through k = (0, 0, 0.5):

| Distance (Å⁻¹) | Along [−1 0 0] | Along [0 1 2] | Along [0 2 −1] |
| --- | --- | --- | --- |
| −0.24 | 0.0922 | 0.0119 | 0.0083 |
| −0.22 | 0.0821 | 0.0116 | 0.0075 |
| −0.20 | 0.0715 | 0.0110 | 0.0066 |
| −0.18 | 0.0607 | 0.0101 | 0.0057 |
| −0.16 | 0.0500 | 0.0090 | 0.0048 |
| −0.14 | 0.0397 | 0.0077 | 0.0039 |
| −0.12 | 0.0302 | 0.0063 | 0.0030 |
| −0.10 | 0.0216 | 0.0047 | 0.0022 |
| −0.08 | 0.0142 | 0.0033 | 0.0015 |
| −0.06 | 0.0082 | 0.0020 | 0.0009 |
| −0.04 | 0.0037 | 0.0009 | 0.0004 |
| −0.02 | 0.0009 | 0.0002 | 0.0001 |
| 0.00 | 0.0000 | 0.0000 | 0.0000 |
| 0.02 | 0.0009 | 0.0002 | 0.0001 |
| 0.04 | 0.0037 | 0.0009 | 0.0004 |
| 0.06 | 0.0082 | 0.0020 | 0.0009 |
| 0.08 | 0.0142 | 0.0033 | 0.0015 |
| 0.10 | 0.0216 | 0.0047 | 0.0022 |
| 0.12 | 0.0302 | 0.0063 | 0.0030 |
| 0.14 | 0.0397 | 0.0077 | 0.0039 |
| 0.16 | 0.0500 | 0.0090 | 0.0048 |
| 0.18 | 0.0607 | 0.0101 | 0.0057 |
| 0.20 | 0.0715 | 0.0110 | 0.0066 |
| 0.22 | 0.0821 | 0.0116 | 0.0075 |
| 0.24 | 0.0922 | 0.0119 | 0.0083 |

Its rises and masses are found in the same way.

| Along | Rise (meV) | Mass (mₑ) |
| --- | --- | --- |
| [−1 0 0] | 3.70 | 1.6 |
| [0 1 2] | 0.90 | 6.8 |
| [0 2 −1] | 0.40 | 15 |

### Effective masses

The mass that counts for conduction averages over every valley and band that the carriers occupy. With one time τ between collisions, σ = ne²τ/m, so the calculated σ/τ and n give the tensor 1/m without any knowledge of τ.

For holes at 300 K, BoltzTraP2 returned these densities and conductivities, with σ/τ in 10¹⁶ S/(m s):

| Fermi level into the band (eV) | Holes per cm³ | xx | xy | xz | yy | yz | zz |
| --- | --- | --- | --- | --- | --- | --- | --- |
| −0.280 | 1.37×10¹⁶ | 0.0006 | 0.0000 | 0.0000 | 0.0000 | 0.0000 | 0.0000 |
| −0.260 | 2.96×10¹⁶ | 0.0013 | 0.0000 | 0.0000 | 0.0001 | 0.0000 | 0.0001 |
| −0.240 | 6.42×10¹⁶ | 0.0029 | 0.0000 | 0.0000 | 0.0002 | 0.0000 | 0.0002 |
| −0.220 | 1.39×10¹⁷ | 0.0063 | 0.0000 | 0.0000 | 0.0004 | 0.0001 | 0.0003 |
| −0.200 | 3.02×10¹⁷ | 0.0137 | −0.0001 | −0.0001 | 0.0009 | 0.0001 | 0.0007 |
| −0.180 | 6.54×10¹⁷ | 0.0297 | −0.0001 | −0.0002 | 0.0019 | 0.0003 | 0.0016 |
| −0.160 | 1.42×10¹⁸ | 0.0644 | −0.0003 | −0.0004 | 0.0042 | 0.0007 | 0.0034 |
| −0.140 | 3.06×10¹⁸ | 0.1395 | −0.0006 | −0.0009 | 0.0090 | 0.0015 | 0.0074 |
| −0.120 | 6.62×10¹⁸ | 0.3014 | −0.0012 | −0.0019 | 0.0194 | 0.0033 | 0.0160 |
| −0.100 | 1.42×10¹⁹ | 0.6490 | −0.0028 | −0.0041 | 0.0417 | 0.0071 | 0.0345 |
| −0.080 | 3.04×10¹⁹ | 1.3872 | −0.0066 | −0.0089 | 0.0886 | 0.0152 | 0.0735 |
| −0.060 | 6.38×10¹⁹ | 2.9219 | −0.0166 | −0.0192 | 0.1842 | 0.0323 | 0.1540 |

Between those rows, the 1.0×10¹⁷ holes per cm³ of a net doping of 10¹⁷ have this σ/τ, in the same unit:

```
    0.004549    -0.000018    -0.000029
   -0.000018     0.000294     0.000049
   -0.000029     0.000049     0.000242
```

Dividing by ne²/mₑ = 0.2818, also in that unit, gives 1/m in 1/mₑ:

```
    0.01614    -0.00006    -0.00010
   -0.00006     0.00104     0.00018
   -0.00010     0.00018     0.00086
```

Its principal masses are over 30 along [1 0 0], over 30 along [0 1 1] and over 30 along [0 −1 1]. The conductivity mass of grains side by side is their harmonic mean, 166 mₑ, which says only that the band is flat and its carriers are localised. The Fermi level lies 0.229 eV from the edge, inside the gap, where one parabolic band of free electrons would hold 3.63×10¹⁵ per cm³. The density-of-states mass is therefore (1.00×10¹⁷/3.63×10¹⁵)^(2/3) = 9.12 mₑ.

With four different tenths of the k-points left out of the fit, though never the two at the edges, the conductivity mass is 166.7, 166.6, 166.4 and 166.9. Its largest change, 0.65 mₑ, is taken as the error from the sampling.

For electrons at 300 K, BoltzTraP2 returned these densities and conductivities, with σ/τ in 10¹⁶ S/(m s):

| Fermi level into the band (eV) | Electrons per cm³ | xx | xy | xz | yy | yz | zz |
| --- | --- | --- | --- | --- | --- | --- | --- |
| −0.259 | 1.46×10¹⁶ | 0.0161 | 0.0000 | 0.0001 | 0.0001 | 0.0001 | 0.0002 |
| −0.239 | 3.17×10¹⁶ | 0.0349 | 0.0000 | 0.0001 | 0.0003 | 0.0002 | 0.0004 |
| −0.219 | 6.88×10¹⁶ | 0.0757 | −0.0001 | 0.0002 | 0.0007 | 0.0003 | 0.0009 |
| −0.199 | 1.49×10¹⁷ | 0.1641 | −0.0001 | 0.0005 | 0.0014 | 0.0008 | 0.0020 |
| −0.179 | 3.23×10¹⁷ | 0.3556 | −0.0003 | 0.0011 | 0.0031 | 0.0016 | 0.0044 |
| −0.159 | 7.00×10¹⁷ | 0.7702 | −0.0007 | 0.0024 | 0.0068 | 0.0035 | 0.0096 |
| −0.139 | 1.52×10¹⁸ | 1.6670 | −0.0014 | 0.0052 | 0.0147 | 0.0076 | 0.0207 |
| −0.119 | 3.28×10¹⁸ | 3.6014 | −0.0031 | 0.0112 | 0.0317 | 0.0165 | 0.0446 |
| −0.099 | 7.06×10¹⁸ | 7.7505 | −0.0067 | 0.0241 | 0.0680 | 0.0352 | 0.0954 |
| −0.079 | 1.51×10¹⁹ | 16.5430 | −0.0142 | 0.0511 | 0.1439 | 0.0742 | 0.2008 |
| −0.059 | 3.19×10¹⁹ | 34.7106 | −0.0294 | 0.1057 | 0.2971 | 0.1512 | 0.4096 |
| −0.039 | 6.54×10¹⁹ | 70.3834 | −0.0584 | 0.2080 | 0.5843 | 0.2896 | 0.7848 |

Between those rows, the 1.0×10¹⁷ electrons per cm³ of a net doping of 10¹⁷ have this σ/τ, in the same unit:

```
    0.110062    -0.000096     0.000345
   -0.000096     0.000972     0.000506
    0.000345     0.000506     0.001370
```

Dividing by ne²/mₑ = 0.2818, also in that unit, gives 1/m in 1/mₑ:

```
    0.39058    -0.00034     0.00122
   -0.00034     0.00345     0.00180
    0.00122     0.00180     0.00486
```

Its principal masses are 2.6 along [1 0 0], over 30 along [0 1 2] and over 30 along [0 2 −1]. The conductivity mass of grains side by side is their harmonic mean, 7.52 mₑ. The Fermi level lies 0.209 eV from the edge, inside the gap, where one parabolic band of free electrons would hold 7.66×10¹⁵ per cm³. The density-of-states mass is therefore (1.00×10¹⁷/7.66×10¹⁵)^(2/3) = 5.54 mₑ.

With four different tenths of the k-points left out of the fit, though never the two at the edges, the conductivity mass is 7.500, 7.525, 7.508 and 7.524. Its largest change, 0.020 mₑ, is taken as the error from the sampling. BoltzTraP2's four fits and sums, for both carriers, took 17 s on 4 CPUs (AMD EPYC).

Hotter carriers reach further from the edge, where a band is no longer a parabola and other valleys begin:

| Carriers | T (K) | Lightest | Middle | Heaviest | Conductivity mass | Density-of-states mass |
| --- | --- | --- | --- | --- | --- | --- |
| holes | 300 | over 30 | over 30 | over 30 | over 30 | 9.12 |
| holes | 600 | over 30 | over 30 | over 30 | over 30 | 6.17 |
| holes | 900 | over 30 | over 30 | over 30 | over 30 | 4.99 |
| electrons | 300 | 2.56 | over 30 | over 30 | 7.52 | 5.54 |
| electrons | 600 | 4.55 | over 30 | over 30 | 13.3 | 4.52 |
| electrons | 900 | 7.31 | over 30 | over 30 | 21.3 | 3.98 |

### The undoped crystal

A band holds carriers as N = 2(m kT/2πħ²)^(3/2) levels at its edge would, with m the density-of-states mass above. Heat then excites nᵢ = √(N_c N_v) exp(−E_g/2kT) of each kind. The gap is 1.899 eV, as these bands have it, and is kept at its value for atoms at rest.

| T (K) | N_c (per cm³) | N_v (per cm³) | E_g/2kT | nᵢ (per cm³) | Fermi level above the valence top (eV) |
| --- | --- | --- | --- | --- | --- |
| 300 | 3.28×10²⁰ | 6.91×10²⁰ | 36.73 | 53400 | 0.959 |
| 600 | 6.83×10²⁰ | 1.09×10²¹ | 18.36 | 9.12×10¹² | 0.961 |
| 900 | 1.04×10²¹ | 1.45×10²¹ | 12.24 | 5.91×10¹⁵ | 0.963 |

### Limits

A mass's error bar is its largest change when a tenth of the k-points is left out of the fit. That covers the sampling alone, and not the functional or the model. Any open shell's filling is the one in which the run settled, and wasn't compared with others. Ordering F3-1 was tried too, and gave no values. The calculation did not end in the time allowed. No Boltzmann mobility is given. Moments that heat has disordered would scatter the carriers and change their bands, which this calculation leaves out. Whether the crystal can be doped is a question for its defects.

## Thermoelectric transport in CsRbTlCoCl6 (F3)

The bands are VASP's, in r²SCAN, with a Hubbard U where the polymorph has one.

The values are those of one ordering, F3-6, which stands for 27% of the polymorph at 300 K. The other orderings are left out, and so is the scattering by disorder. The bands, and any rates of scattering, are those of the calculation of the carriers.

### From the bands alone

The Seebeck coefficient S is the mean entropy that a carrier takes with it, over its charge. It depends on how the time between collisions changes with energy, and not on its size, so with few carriers, all of one kind, the bands nearly settle it. Rigid bands are filled to each doping. Two simple models show how much it hangs on the scattering: one time for all carriers, and a rate in proportion to the density of states, as sound waves give. σ/τ is the conductivity for each second of that one time. A mean S is tr(σS)/tr σ, in which each direction counts by its conductivity, so off-diagonal terms can put it outside the three entries shown. The second model's rate can turn the sign of S, which is that model's doing and no prediction. Where heat excites about as many carriers as the doping gives, electrons and holes cancel in S, which then hangs on the gap and on the ratio of their times.

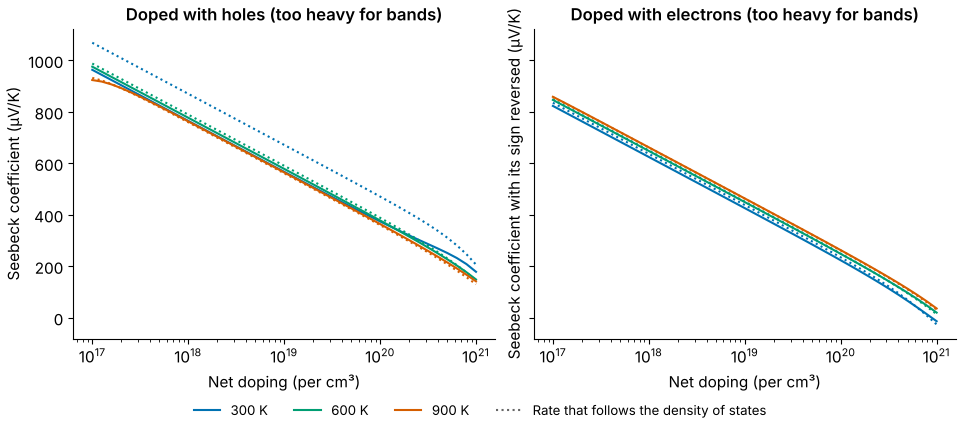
The Seebeck coefficient of CsRbTlCoCl6 (F3) from its bands alone, for grains side by side. Solid lines give every carrier the same time between collisions, and dotted ones a rate of scattering in proportion to the density of states. Where the carriers are too heavy for bands, the values are only formal.

With holes, which are too heavy for band transport, so that these are formal values, BoltzTraP2's sums give the following, with S in μV/K:

| T (K) | Net doping per cm³ | Fermi level into the band (eV) | S xx | S yy | S zz | Mean S | Mean S in the second model | σ/τ (S/(m s)) |
| --- | --- | --- | --- | --- | --- | --- | --- | --- |
| 300 | 10¹⁷ | −0.229 | +971 | +903 | +905 | +964 | +1069 | 1.70×10¹³ |
| 300 | 3×10¹⁷ | −0.200 | +876 | +808 | +810 | +869 | +974 | 5.09×10¹³ |
| 300 | 10¹⁸ | −0.169 | +772 | +704 | +706 | +765 | +871 | 1.70×10¹⁴ |
| 300 | 3×10¹⁸ | −0.141 | +678 | +610 | +612 | +671 | +776 | 5.09×10¹⁴ |
| 300 | 10¹⁹ | −0.109 | +574 | +506 | +508 | +568 | +672 | 1.70×10¹⁵ |
| 300 | 3×10¹⁹ | −0.080 | +481 | +412 | +413 | +474 | +577 | 5.09×10¹⁵ |
| 300 | 10²⁰ | −0.047 | +381 | +312 | +310 | +375 | +471 | 1.71×10¹⁶ |
| 300 | 3×10²⁰ | −0.013 | +297 | +229 | +217 | +290 | +368 | 5.39×10¹⁶ |
| 300 | 10²¹ | +0.043 | +183 | +147 | +112 | +179 | +207 | 2.80×10¹⁷ |
| 600 | 10¹⁷ | −0.481 | +976 | +983 | +969 | +976 | +988 | 2.67×10¹³ |
| 600 | 3×10¹⁷ | −0.424 | +881 | +889 | +874 | +881 | +893 | 8.02×10¹³ |
| 600 | 10¹⁸ | −0.361 | +777 | +785 | +771 | +778 | +790 | 2.67×10¹⁴ |
| 600 | 3×10¹⁸ | −0.305 | +683 | +690 | +676 | +683 | +695 | 8.02×10¹⁴ |
| 600 | 10¹⁹ | −0.242 | +579 | +586 | +572 | +579 | +591 | 2.68×10¹⁵ |
| 600 | 3×10¹⁹ | −0.185 | +483 | +492 | +478 | +484 | +495 | 8.07×10¹⁵ |
| 600 | 10²⁰ | −0.120 | +378 | +388 | +374 | +378 | +389 | 2.73×10¹⁶ |
| 600 | 3×10²⁰ | −0.057 | +277 | +293 | +279 | +278 | +285 | 8.57×10¹⁶ |
| 600 | 10²¹ | +0.031 | +146 | +183 | +174 | +149 | +145 | 3.30×10¹⁷ |
| 900 | 10¹⁷ | −0.743 | +918 | +974 | +989 | +924 | +932 | 2.83×10¹³ |
| 900 | 3×10¹⁷ | −0.658 | +860 | +893 | +903 | +863 | +861 | 8.33×10¹³ |
| 900 | 10¹⁸ | −0.565 | +760 | +790 | +800 | +763 | +760 | 2.77×10¹⁴ |
| 900 | 3×10¹⁸ | −0.479 | +666 | +696 | +705 | +669 | +666 | 8.31×10¹⁴ |
| 900 | 10¹⁹ | −0.386 | +562 | +592 | +602 | +565 | +562 | 2.77×10¹⁵ |
| 900 | 3×10¹⁹ | −0.300 | +467 | +497 | +507 | +470 | +466 | 8.32×10¹⁵ |
| 900 | 10²⁰ | −0.204 | +361 | +393 | +403 | +365 | +360 | 2.79×10¹⁶ |
| 900 | 3×10²⁰ | −0.112 | +261 | +295 | +307 | +265 | +259 | 8.46×10¹⁶ |
| 900 | 10²¹ | +0.008 | +137 | +179 | +200 | +142 | +130 | 2.84×10¹⁷ |

With four different tenths of the k-points left out of the fit, the mean S at 300 K and 10¹⁹ holes per cm³ is +567.6, +568.1, +567.7 and +567.5.

With electrons, which are too heavy for band transport, so that these are formal values, BoltzTraP2's sums give the following, with S in μV/K:

| T (K) | Net doping per cm³ | Fermi level into the band (eV) | S xx | S yy | S zz | Mean S | Mean S in the second model | σ/τ (S/(m s)) |
| --- | --- | --- | --- | --- | --- | --- | --- | --- |
| 300 | 10¹⁷ | −0.209 | −824 | −841 | −761 | −823 | −836 | 3.75×10¹⁴ |
| 300 | 3×10¹⁷ | −0.181 | −730 | −746 | −667 | −729 | −741 | 1.12×10¹⁵ |
| 300 | 10¹⁸ | −0.150 | −626 | −642 | −563 | −625 | −637 | 3.75×10¹⁵ |
| 300 | 3×10¹⁸ | −0.121 | −531 | −548 | −468 | −530 | −542 | 1.12×10¹⁶ |
| 300 | 10¹⁹ | −0.090 | −427 | −445 | −364 | −426 | −438 | 3.73×10¹⁶ |
| 300 | 3×10¹⁹ | −0.061 | −331 | −354 | −269 | −331 | −343 | 1.11×10¹⁷ |
| 300 | 10²⁰ | −0.026 | −224 | −262 | −163 | −223 | −235 | 3.60×10¹⁷ |
| 300 | 3×10²⁰ | +0.011 | −119 | −214 | −72 | −119 | −128 | 9.78×10¹⁷ |
| 300 | 10²¹ | +0.078 | +18 | −161 | −61 | +14 | +26 | 1.69×10¹⁸ |
| 600 | 10¹⁷ | −0.456 | −846 | −931 | −834 | −847 | −849 | 2.11×10¹⁴ |
| 600 | 3×10¹⁷ | −0.400 | −751 | −836 | −739 | −752 | −754 | 6.33×10¹⁴ |
| 600 | 10¹⁸ | −0.337 | −647 | −732 | −636 | −648 | −650 | 2.11×10¹⁵ |
| 600 | 3×10¹⁸ | −0.281 | −553 | −637 | −541 | −554 | −555 | 6.32×10¹⁵ |
| 600 | 10¹⁹ | −0.218 | −449 | −534 | −437 | −450 | −451 | 2.10×10¹⁶ |
| 600 | 3×10¹⁹ | −0.160 | −353 | −439 | −343 | −354 | −356 | 6.23×10¹⁶ |
| 600 | 10²⁰ | −0.096 | −247 | −336 | −240 | −248 | −250 | 2.00×10¹⁷ |
| 600 | 3×10²⁰ | −0.031 | −146 | −240 | −148 | −147 | −147 | 5.30×10¹⁷ |
| 600 | 10²¹ | +0.057 | −17 | −115 | −52 | −20 | −14 | 1.05×10¹⁸ |
| 900 | 10¹⁷ | −0.717 | −858 | −920 | −856 | −859 | −857 | 1.33×10¹⁴ |
| 900 | 3×10¹⁷ | −0.632 | −765 | −830 | −768 | −766 | −765 | 3.96×10¹⁴ |
| 900 | 10¹⁸ | −0.538 | −661 | −727 | −665 | −662 | −662 | 1.32×10¹⁵ |
| 900 | 3×10¹⁸ | −0.453 | −566 | −632 | −570 | −568 | −567 | 3.95×10¹⁵ |
| 900 | 10¹⁹ | −0.359 | −463 | −528 | −467 | −464 | −463 | 1.31×10¹⁶ |
| 900 | 3×10¹⁹ | −0.274 | −367 | −433 | −372 | −369 | −368 | 3.90×10¹⁶ |
| 900 | 10²⁰ | −0.178 | −262 | −328 | −268 | −263 | −262 | 1.25×10¹⁷ |
| 900 | 3×10²⁰ | −0.085 | −161 | −228 | −171 | −162 | −161 | 3.36×10¹⁷ |
| 900 | 10²¹ | +0.036 | −34 | −100 | −58 | −36 | −32 | 7.17×10¹⁷ |

With four different tenths of the k-points left out of the fit, the mean S at 300 K and 10¹⁹ electrons per cm³ is −425.9, −425.9, −425.9 and −426.1.

### Limits

The error bar on a Seebeck coefficient from the bands alone is its largest change when a tenth of the k-points is left out of the fit. That covers the sampling alone, and not the functional or the model. U − J is 2.2 eV on Co d, as fixed by matching HSE06's moment in polymorph F1. The moments were started parallel, though in the cell of this polymorph's magnetic study opposed moments lie lower (by our DFT code's r²SCAN+U), and the cell ended with 12.0 μB. That state is kept at every temperature. That parts the two spins' edges by 58 meV for holes and 2 meV for electrons. Once heat disorders the moments both spins would count alike, which can double a band's effective density of states and add up to (k/e) ln 2 to the size of its Seebeck coefficient. Any open shell's filling is the one in which the run settled, and wasn't compared with others. Ordering F3-1 was tried too, and gave no values. The calculation did not end in the time allowed. No power factor is given. Moments that heat has disordered would scatter the carriers and change their bands, which this calculation leaves out. The holes are so heavy that they may hop, and the Seebeck coefficient of a band then doesn't apply. The electrons are so heavy that they may hop, and the Seebeck coefficient of a band then doesn't apply. The bands are taken as rigid, and as they are at 0 K. Whether the crystal can be doped so far, or survives these temperatures, isn't decided here.
